# Simulated properties of TaBi6SbF40, polymorph F1 (part 4 of 4)

The nominal charges in TaBi6SbF40 are Ta +5, Bi +5, Sb +5 and F -1. A structure search gave the polymorphs and their orderings their names. “The learned potential” is the interatomic potential of that search. PET-MAD and PET-OMat are open learned potentials, and are named wherever they're used. These logs supplement a report on the compound, whose other calculations supply the inputs that aren't derived here.

F1-3, an ordering of polymorph F1, as relaxed in r²SCAN+rVV10 with no U, in fractional coordinates:
Cm; a 9.491, b 14.256, c 9.855, α 90.0, β 100.3, γ 90.0
Ta 2a 0.987 0.000 0.628
Bi 2a 0.518 0.000 0.875
Bi 2a 0.517 0.000 0.374
Bi 4b 0.750 0.713 0.001
Bi 4b 0.747 0.289 0.501
Sb 2a 0.994 0.000 0.124
F 4b 0.871 0.404 0.942
F 4b 0.870 0.595 0.442
F 4b 0.618 0.799 0.571
F 4b 0.117 0.702 0.071
F 4b 0.369 0.806 0.183
F 4b 0.867 0.694 0.683
F 4b 0.629 0.893 0.324
F 4b 0.630 0.106 0.825
F 4b 0.628 0.692 0.821
F 4b 0.883 0.798 0.930
F 4b 0.884 0.901 0.173
F 2a 0.880 0.500 0.199
F 2a 0.616 0.000 0.068
F 2a 0.626 0.500 0.789
F 4b 0.881 0.902 0.678
F 4b 0.628 0.593 0.061
F 4b 0.881 0.797 0.434
F 4b 0.626 0.595 0.561
F 2a 0.898 0.000 0.442
F 2a 0.897 0.000 0.941
F 4b 0.628 0.693 0.319
F 2a 0.881 0.500 0.700
F 2a 0.621 0.500 0.291
F 2a 0.618 0.000 0.567
Ta has 6 F at 1.84–2.07 Å; Bi has 6 F at 1.96–2.21 Å; Sb has 6 F at 1.86–2.01 Å.
By those neighbours, no two Ta share an anion; the Bi polyhedra share corners with one another and form isolated groups; no two Sb share an anion. All the bonds between cations and anions together form isolated groups.

A calculation below may use another cell or other axes, or relax the structure again.

## Native point defects in polymorph F1 of TaBi₆SbF₄₀

### The set-up

The host is state F1-3, which belongs to polymorph F1. Its space group is Cm, with 48 atoms in its smallest cell. Only one of the polymorph's orderings was used, and it stands for orderings with 36% of the weight at 300 K.

Each defect is put in a supercell of 96 atoms, whose edges are 9.49, 12.40 and 12.40 Å and whose angles are 109.8°, 103.9° and 76.1°. A defect lies 9.49 Å from its nearest image. The supercell's vectors are the rows (1, 1, 0), (1, 0, 1) and (0, −1, −1) in the small cell's. The cell is held at the perfect crystal's size and shape, as suits a dilute defect, and all the atoms move, with no symmetry imposed.

The energies are from VASP in r²SCAN+rVV10, with plane waves to 420 eV and lighter PAW datasets than the crystal's own relaxation had, as is usual for supercells. The supercell has one k-point, (0.230, 0.270, 0.208), chosen so that the waves of the shortest lattice vectors are small there, which is meant to average a defect level's dispersion. A second point, (0.147, −0.438, 0.458), is used to measure the error of that choice. VASP's output for the small cell, with these settings, ended as follows.

```
       N       E                     dE             d eps       ncg     rms          rms(c)
DAV:   1    -0.640389656775E+03   -0.64039E+03   -0.50169E+00  5832   0.740E+00    0.368E+00
DAV:   2    -0.640153267587E+03    0.23639E+00   -0.68530E-01  6597   0.240E+00    0.168E+00
DAV:   3    -0.640156523675E+03   -0.32561E-02   -0.79997E-02  6552   0.758E-01    0.110E+00
DAV:   4    -0.640157672553E+03   -0.11489E-02   -0.15033E-02  6318   0.349E-01    0.381E-01
DAV:   5    -0.640157784367E+03   -0.11181E-03   -0.90942E-04  6552   0.154E-01    0.868E-02
DAV:   6    -0.640157783216E+03    0.11510E-05   -0.41203E-04  6192   0.598E-02    0.466E-02
DAV:   7    -0.640157783309E+03   -0.93300E-07   -0.45860E-05  4167   0.299E-02
   1 F= -.64015778E+03 E0= -.64015778E+03  d E =-.321705E-38

  free  energy   TOTEN  =      -640.15778331 eV
  energy  without entropy=     -640.15778331  energy(sigma->0) =     -640.15778331
```

The perfect supercell's runs took 4 min of wall time on 16 CPU cores. VASP's last iterations for it, and its energy in eV, were these.

```
       N       E                     dE             d eps       ncg     rms          rms(c)
...
DAV:   2    -0.128027931971E+04    0.42094E+00   -0.21256E+00   688   0.283E+00    0.235E+00
DAV:   3    -0.128028211089E+04   -0.27912E-02   -0.32360E-01   720   0.118E+00    0.138E+00
DAV:   4    -0.128028643900E+04   -0.43281E-02   -0.63655E-02   696   0.572E-01    0.660E-01
DAV:   5    -0.128028474314E+04    0.16959E-02   -0.14090E-02   704   0.246E-01    0.135E-01
DAV:   6    -0.128028498435E+04   -0.24121E-03   -0.19729E-03   640   0.105E-01    0.605E-02
DAV:   7    -0.128028490198E+04    0.82369E-04   -0.12717E-04   360   0.328E-02
   1 F= -.12802849E+04 E0= -.12802849E+04  d E =-.203920E-33

  free  energy   TOTEN  =     -1280.28490198 eV
  energy  without entropy=    -1280.28490198  energy(sigma->0) =    -1280.28490198
```

With the second sampling of k, which measures the error of the first, it gave this.

```
   1 F= -.12802689E+04 E0= -.12802689E+04  d E =-.409541E-48
```

Its levels round the gap, in eV, were these.

```
 k-point     1 :       0.2300    0.2700    0.2080
  band No.  band energies     occupation
    321      -2.4062      2.00000
    322      -2.3988      2.00000
    323      -2.3808      2.00000
    324      -2.3631      2.00000
    325      -2.3561      2.00000
    326      -2.3395      2.00000
    327       0.1366      0.00000
    328       0.2411      0.00000
    329       0.4288      0.00000
    330       0.4778      0.00000
    331       0.8377      0.00000
    332       0.8414      0.00000
```

It printed this electrostatic potential at each atom, as an electron's energy in eV. Its atoms are F 1 to 80, Sb 81 to 82, Ta 83 to 84 and Bi 85 to 96.

```
       1 -83.6294       2 -83.5665       3 -82.5057       4 -82.6532       5 -82.8450
       6 -82.6866       7 -82.5664       8 -82.6131       9 -82.8460      10 -82.8502
      11 -82.6047      12 -82.6523      13 -82.4190      14 -82.7945      15 -82.8133
      16 -82.4880      17 -83.0980      18 -83.6295      19 -82.5667      20 -83.7529
      21 -82.4854      22 -82.6052      23 -83.7537      24 -83.4928      25 -82.4652
      26 -82.5994      27 -82.8516      28 -82.7142      29 -82.6868      30 -82.7150
      31 -82.4859      32 -82.5068      33 -82.8459      34 -83.0981      35 -82.5853
      36 -82.7861      37 -83.5657      38 -82.4200      39 -83.4936      40 -82.6130
      41 -83.6294      42 -83.5665      43 -82.5057      44 -82.6532      45 -82.8452
      46 -82.6867      47 -82.5664      48 -82.6131      49 -82.8462      50 -82.8504
      51 -82.6048      52 -82.6523      53 -82.4190      54 -82.7945      55 -82.8134
      56 -82.4882      57 -83.0980      58 -83.6295      59 -82.5666      60 -83.7530
      61 -82.4855      62 -82.6052      63 -83.7537      64 -83.4928      65 -82.4655
      66 -82.5992      67 -82.8516      68 -82.7143      69 -82.6867      70 -82.7151
      71 -82.4859      72 -82.5068      73 -82.8460      74 -83.0979      75 -82.5853
      76 -82.7861      77 -83.5657      78 -82.4200      79 -83.4935      80 -82.6130
      81 -98.4430      82 -98.4430      83 -49.3090      84 -49.3089      85 -71.8774
      86 -71.8311      87 -71.9145      88 -71.9148      89 -71.7616      90 -71.7611
      91 -71.8774      92 -71.8311      93 -71.9145      94 -71.9148      95 -71.7616
      96 -71.7611
```

With these settings the largest force in the small cell was 0.526 eV/Å, so its atoms were relaxed again, which left 0.013 eV/Å on a 3×3×3 mesh. All the work on the small cell took 40 min of wall time on 60 CPU cores. The perfect supercell's energy is −1280.2849 eV, or −13.3363 eV per atom, against −640.1578/48 = −13.3366 from the small cell on that mesh. Defects are compared with the perfect supercell, and the second sampling shows how much of that difference cancels.

A defect's formation energy is

E_f = E_defect − E_perfect + E_corr − Σ n_i μ_i + q (E_v + E_F),

where n_i atoms of element i are added from a reservoir at the chemical potential μ_i, q is the defect's charge, E_v is the top of the valence band, E_F is the Fermi level above it, and E_corr removes what the charge owes to the cell's finite size. The sections that follow find each term.

### The band edges and the screening

These are the small cell's levels, in eV, at the k-points that hold the valence band's top and the conduction band's bottom.

```
 k-point     1 :      -0.3333    0.3333    0.3333
  band No.  band energies     occupation
    160      -2.4165      2.00000
    161      -2.3950      2.00000
    162      -2.3708      2.00000
    163      -2.3316      2.00000
    164       0.2511      0.00000
    165       0.4701      0.00000
    166       0.8070      0.00000

 k-point     1 :       0.0000    0.0000    0.0000
  band No.  band energies     occupation
    161      -2.3954      2.00000
    162      -2.3590      2.00000
    163      -2.3552      2.00000
    164      -0.0606      0.00000
    165       0.4433      0.00000
    166       0.9317      0.00000
    167       1.0940      0.00000
```

In the small cell the valence band's top is at −2.332 eV and the conduction band's bottom at −0.061 eV, from the cell's mean electrostatic potential. That is a gap of 2.27 eV, against 2.61 eV with the fuller PAW datasets and cutoff of the crystal's own relaxation.

A semilocal gap is too narrow, and it's mostly the edges that are wrong, while a localised level stays nearly put against the mean potential. So the edges were also calculated in HSE06, at the same geometry, and both functionals were given the same 2×2×1 mesh. Together the two took 15 min of wall time on 60 CPU cores.

r²SCAN+rVV10 gave these levels at the two edges.

```
 k-point     4 :       0.5000    0.5000    0.0000
  band No.  band energies     occupation
    160      -2.4094      2.00000
    161      -2.3655      2.00000
    162      -2.3556      2.00000
    163      -2.3345      2.00000
    164       0.2981      0.00000
    165       0.5300      0.00000
    166       0.7089      0.00000

 k-point     1 :       0.0000    0.0000    0.0000
  band No.  band energies     occupation
    161      -2.3934      2.00000
    162      -2.3576      2.00000
    163      -2.3529      2.00000
    164      -0.0627      0.00000
    165       0.4422      0.00000
    166       0.9286      0.00000
    167       1.0933      0.00000
```

HSE06 gave these levels at the two edges.

```
 k-point     4 :       0.5000    0.5000    0.0000
  band No.  band energies     occupation
    160      -3.5165      2.00000
    161      -3.4928      2.00000
    162      -3.4678      2.00000
    163      -3.4622      2.00000
    164       0.6032      0.00000
    165       0.8544      0.00000
    166       1.0698      0.00000

 k-point     1 :       0.0000    0.0000    0.0000
  band No.  band energies     occupation
    161      -3.5299      2.00000
    162      -3.4959      2.00000
    163      -3.4776      2.00000
    164       0.2275      0.00000
    165       0.7555      0.00000
    166       1.3266      0.00000
    167       1.4864      0.00000
```

| Edge on that mesh | r²SCAN+rVV10 (eV) | HSE06 (eV) | Shift (eV) |
|---|---|---|---|
| Valence top | −2.334 | −3.462 | −1.128 |
| Conduction bottom | −0.063 | 0.228 | +0.290 |

With those shifts E_v = −2.332 + (−1.128) = −3.459 eV, and the gap is −0.061 + (0.290) − (−3.459) = 3.69 eV. All Fermi levels and transition levels below are measured from this E_v. The defects' own energies stay those of r²SCAN+rVV10. Spin–orbit coupling is left out.

A charged defect is screened by both the electrons and the relaxed ions, so its correction needs the static permittivity.

The tensor is the one that DFT gave for this polymorph's dielectric response, and its principal values are 4.5, 7.0 and 8.4.

| Static permittivity | x | y | z |
|---|---|---|---|
| x | 7.89 | −0.78 | −0.47 |
| y | −0.78 | 7.25 | −0.69 |
| z | −0.47 | −0.69 | 4.80 |

### The chemical potentials

The potentials must add up to the crystal's energy, and mustn't be so high that another phase would grow instead. From the competing phases that the structure search had relaxed in its learned potential, those that bound this region were picked, with the pure elements, and calculated with the supercells' settings. Each takes the form that that potential puts lowest at 0 K, or a nearly equal one, so molecular elements are solids or lone molecules with no thermal energy. A phase whose cell had already been relaxed in DFT, for the crystal's stability, keeps that cell, and only its atoms move.

VASP's last line for each phase is this, with the cell that it's for.

```
F4              1 F= -.11426469E+02 E0= -.11426469E+02  d E =-.148604E-58
F12Bi4          1 F= -.30975558E+03 E0= -.30975558E+03  d E =-.149552E-14
Bi1F5           1 F= -.83814158E+02 E0= -.83814158E+02  d E =-.163808E-37
Ta4F20          1 F= -.33250163E+03 E0= -.33250163E+03  d E =-.169011E-20
Bi2             1 F= -.11643359E+03 E0= -.11643335E+03  d E =-.492700E-03
Ta1             1 F= -.48417290E+02 E0= -.48415180E+02  d E =-.422018E-02
Sb2             1 F= -.51086616E+02 E0= -.51086277E+02  d E =-.677286E-03
F5Sb1           1 F= -.54235499E+02 E0= -.54235499E+02  d E =-.978817E-12
Sb3Bi1F20       1 F= -.24651433E+03 E0= -.24651433E+03  d E =-.469952E-29
F16Sb2Bi2       1 F= -.26379512E+03 E0= -.26379512E+03  d E =-.353704E-45
F20Sb2Ta2       1 F= -.27469081E+03 E0= -.27469081E+03  d E =-.302293E-14
Sb3Ta1F20       1 F= -.24588353E+03 E0= -.24588353E+03  d E =-.460598E-21
Ta2Bi2F16       1 F= -.32086124E+03 E0= -.32086124E+03  d E =-.173764E-20
Bi8F28          1 F= -.63133051E+03 E0= -.63133051E+03  d E =-.149172E-35
```

A phase's energy is its E0 over its atoms, and its formation energy is that less the pure elements' in the same proportions. For the crystal that is −13.3366 − (0.0208 × (−48.4152) + 0.1250 × (−58.2167) + 0.0208 × (−25.5431) + 0.8333 × (−2.8566)) = −2.138 eV per atom.

| Phase | Space group | Energy (eV/atom) | Formation energy (eV/atom) | In the learned potential | Source | Wall time |
|---|---|---|---|---|---|---|
| F | C2/c | −2.8566 | 0.000 | 0.000 | DFT | 4 min on 16 CPU cores, with the cell's relaxation |
| BiF₃ | Pnma | −19.3597 | −2.663 | −2.344 | DFT | 2 min on 60 CPU cores, with the cell held |
| BiF₅ | I4/m | −13.9690 | −1.886 | −1.709 | DFT | 8 min on 16 CPU cores, with the cell's relaxation |
| TaF₅ | C2/m | −13.8542 | −3.405 | −3.299 | DFT | 8 min on 60 CPU cores, with the cell's relaxation |
| Bi | R-3m | −58.2167 | 0.000 | 0.000 | DFT | 6 min on 16 CPU cores, with the cell's relaxation |
| Ta | Im-3m | −48.4152 | 0.000 | 0.000 | DFT | 51 s on 16 CPU cores, with the cell's relaxation |
| Sb | R-3m | −25.5431 | 0.000 | 0.000 | DFT | 4 min on 16 CPU cores, with the cell's relaxation |
| SbF₅ | I4/m | −9.0392 | −2.402 | −2.298 | DFT | 2 min on 16 CPU cores, with the cell held |
| BiSb₃F₂₀ | C2 | −10.2714 | −2.272 | −2.156 | DFT | 16 min on 60 CPU cores, with the cell's relaxation |
| BiSbF₈ | P-1 | −13.1898 | −2.528 | −2.355 | DFT | 3 min on 60 CPU cores, with the cell held |
| TaSbF₁₀ | P-1 | −11.4455 | −2.902 | −2.805 | DFT | 7 min on 60 CPU cores, with the cell held |
| TaSb₃F₂₀ | C2 | −10.2451 | −2.654 | −2.555 | DFT | 13 min on 60 CPU cores, with the cell's relaxation |
| TaBiF₈ | P2_1/m | −16.0431 | −3.095 | −2.917 | DFT | 9 min on 60 CPU cores, with the cell's relaxation |
| Bi₂F₇ | P2_1/m | −17.5370 | −2.378 | −2.135 | DFT | 15 min on 60 CPU cores, with the cell's relaxation |
| TaBi₆SbF₄₀ | Cm | −13.3366 | −2.138 |  | DFT |  |

With these settings the crystal lies 2 meV per atom above a mixture of BiF₅, TaF₅ and TaSb₃F₂₀, so no chemical potentials make it stable. A choice has to be made, and the one made here is to raise every other phase by those 2 meV per atom. The crystal then just touches that mixture, and the potentials can move only as far as the mixture's own can. This describes a metastable crystal that is kept from splitting, and a potential can exceed its pure element's by that much.

Writing Δμ for a potential less the pure element's, the crystal requires 0.0208 Δμ(Ta) + 0.1250 Δμ(Bi) + 0.0208 Δμ(Sb) + 0.8333 Δμ(F) = −2.138 eV. The region's corners are these, in eV.

| Δμ(Ta) | Δμ(Bi) | Δμ(Sb) | Δμ(F) | Phases that it touches |
|---|---|---|---|---|
| −20.43 | −11.31 | −14.42 | 0.00 | F, BiF₅, TaF₅, TaSb₃F₂₀ |
| −19.28 | −10.17 | −13.28 | −0.23 | BiF₅, TaF₅, BiSbF₈, TaSb₃F₂₀ |

Two conditions are followed in full, each the mean of the corners at one extreme. F-rich, where the crystal touches F, BiF₅, TaF₅ and TaSb₃F₂₀, has Δμ = −20.43 eV for Ta, −11.31 eV for Bi, −14.42 eV for Sb and 0.00 eV for F. F-poor, where the crystal touches BiF₅, TaF₅, BiSbF₈ and TaSb₃F₂₀, has Δμ = −19.28 eV for Ta, −10.17 eV for Bi, −13.28 eV for Sb and −0.23 eV for F.

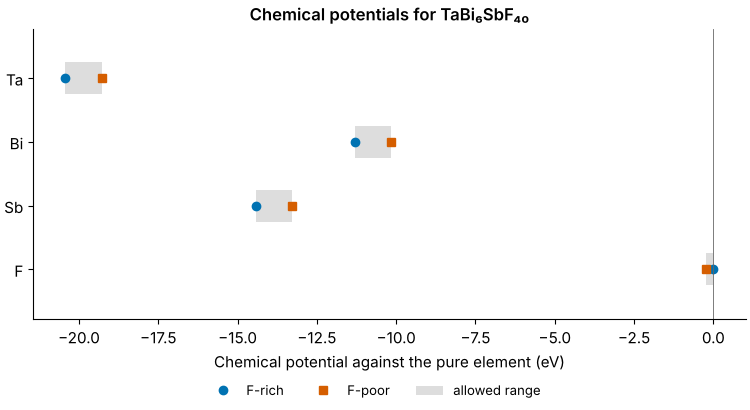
The range over which each element's chemical potential can vary, and its values under the two conditions that are used. The ranges aren't independent, since the potentials must add up to the crystal's own energy.

### Choosing each defect's site

The small cell has 30 distinct sites, and the widest corners of the atoms' Voronoi cells give 8 distinct voids. Its vectors are (8.563, −0.018, −0.053), (−3.288, 7.906, −0.049) and (−0.922, −1.382, 9.714) Å.

| Site | Fractional coordinates | In the small cell | Nearest atom (Å) |
|---|---|---|---|
| Ta1 | 0.013 0.512 0.372 | 1 |  |
| Bi1 | 0.482 0.981 0.125 | 1 |  |
| Bi2 | 0.483 0.982 0.626 | 1 |  |
| Bi3 | 0.537 0.461 0.999 | 2 |  |
| Bi4 | 0.964 0.042 0.499 | 2 |  |
| Sb1 | 0.006 0.505 0.876 | 1 |  |
| F1 | 0.726 0.032 0.058 | 2 |  |
| F2 | 0.535 0.224 0.558 | 2 |  |
| F3 | 0.583 0.681 0.429 | 2 |  |
| F4 | 0.181 0.084 0.929 | 2 |  |
| F5 | 0.825 0.937 0.817 | 2 |  |
| F6 | 0.439 0.326 0.317 | 2 |  |
| F7 | 0.478 0.764 0.676 | 2 |  |
| F8 | 0.263 0.975 0.175 | 2 |  |
| F9 | 0.680 0.563 0.179 | 2 |  |
| F10 | 0.319 0.414 0.070 | 2 |  |
| F11 | 0.215 0.516 0.827 | 2 |  |
| F12 | 0.620 0.120 0.801 | 1 |  |
| F13 | 0.384 0.883 0.932 | 1 |  |
| F14 | 0.875 0.374 0.211 | 1 |  |
| F15 | 0.217 0.521 0.322 | 2 |  |
| F16 | 0.780 0.464 0.939 | 2 |  |
| F17 | 0.322 0.415 0.566 | 2 |  |
| F18 | 0.779 0.469 0.439 | 2 |  |
| F19 | 0.102 0.601 0.558 | 1 |  |
| F20 | 0.103 0.602 0.059 | 1 |  |
| F21 | 0.680 0.564 0.681 | 2 |  |
| F22 | 0.619 0.118 0.300 | 1 |  |
| F23 | 0.879 0.378 0.709 | 1 |  |
| F24 | 0.382 0.881 0.433 | 1 |  |
| void 1 | 0.249 0.738 0.744 | 1 | 2.08 |
| void 2 | 0.250 0.749 0.242 | 1 | 2.07 |
| void 3 | 0.432 0.539 0.756 | 2 | 2.0 |
| void 4 | 0.040 0.933 0.257 | 2 | 1.99 |
| void 5 | 0.593 0.893 0.360 | 2 | 1.98 |
| void 6 | 0.392 0.093 0.860 | 2 | 1.97 |
| void 7 | 0.797 0.708 0.357 | 2 | 1.97 |
| void 8 | 0.767 0.266 0.521 | 1 | 1.96 |

Every vacancy, interstitial and antisite was first relaxed, shaken and neutral, in the potential PET-MAD, with the far atoms held, and the lowest site of each kind went on to DFT. Cations and anions were put on one another's sites only where their electronegativities are close. Such a potential knows no charge states, so a charged defect may prefer another site. The table gives the energy that it returned for each, in eV, with a star where the relaxation hadn't ended. The perfect supercell's was −463.149.

| Defect | Sites | Chosen |
|---|---|---|
| Ta vacancy | Ta1 −425.415* | Ta1 |
| Ta interstitial | void 1 −486.560*; void 2 −487.108*; void 3 −488.057*; void 4 −487.497*; void 5 −486.640*; void 6 −488.036*; void 7 −487.635*; void 8 −486.650* | void 3 |
| Ta-on-Bi antisite | Bi1 −478.754; Bi2 −478.778; Bi3 −478.740; Bi4 −478.746 | Bi2 |
| Ta-on-Sb antisite | Sb1 −475.743 | Sb1 |
| Bi vacancy | Bi1 −443.738*; Bi2 −444.412*; Bi3 −447.109; Bi4 −440.417* | Bi3 |
| Bi interstitial | void 1 −473.718*; void 2 −472.927*; void 3 −473.732*; void 4 −472.681*; void 5 −472.604; void 6 −472.945*; void 7 −473.163*; void 8 −471.677 | void 3 |
| Bi-on-Ta antisite | Ta1 −447.524 | Ta1 |
| Bi-on-Sb antisite | Sb1 −460.125 | Sb1 |
| Sb vacancy | Sb1 −443.863* | Sb1 |
| Sb interstitial | void 1 −472.420*; void 2 −472.900*; void 3 −475.517; void 4 −474.974*; void 5 −474.150; void 6 −475.669*; void 7 −474.136; void 8 −471.098 | void 6 |
| Sb-on-Ta antisite | Ta1 −450.549 | Ta1 |
| Sb-on-Bi antisite | Bi1 −466.165; Bi2 −466.194; Bi3 −466.091; Bi4 −466.130 | Bi2 |
| F vacancy | F1 −458.788; F2 −458.805; F3 −459.264; F4 −459.221; F5 −459.226; F6 −459.310; F7 −459.045; F8 −459.028; F9 −459.263; F10 −459.148; F11 −458.616; F12 −459.247; F13 −459.225; F14 −459.084; F15 −458.925*; F16 −458.680; F17 −459.125; F18 −458.847; F19 −459.019; F20 −458.815; F21 −459.241; F22 −459.251; F23 −458.817; F24 −459.180 | F6 |
| F interstitial | void 1 −464.443; void 2 −464.500; void 3 −463.969; void 4 −464.024; void 5 −464.193*; void 6 −464.134*; void 7 −464.691; void 8 −464.684 | void 7 |

Together these 74 relaxations took 4 min of wall time on 60 CPU cores.

### How a charged supercell is read

A charged supercell has a neutralising background, and its charge meets its own images. The correction is that of Kumagai and Oba: the energy of a point charge's lattice in the permittivity above is taken away, and so is q times the constant by which the potential at the far atoms differs from that point charge's. The scatter about that constant, to which strain, shifted layers and any carrier held far from the defect also add, goes into the error bar. One thing is added to their method. A host atom whose potential misses the far atoms' median by over 1.5 V, and five times their median miss, has usually changed its charge or its bonds. So it and its nearest neighbours aren't counted among the far atoms.

Each defect's orbitals are measured from the perfect supercell's highest filled level, −2.340 eV, after aligning the two cells' mean potentials. Those well inside its gap, which ends at 2.48 eV on this scale, are listed, with the last filled and first empty ones. That highest level isn't E_v, since the supercell's one k-point misses the true band edges. In the same functional those lie at 0.01 and 2.28 eV on this scale. Atoms are numbered as in each supercell.

An orbital spans 1/Σw² atoms, where w are its shares in the atoms' spheres. The perfect supercell's highest filled and lowest empty orbitals span 28.7 and 45.4. A carrier counts as gone to a band if its orbital spans over 40% as many atoms as that band's, and lies no more than 0.35 eV into the gap from it. If the orbital closely resembles the band's own, twice that depth is allowed. An orbital that spans at most 12 atoms, and is centred within 3.2 Å of the defect, always counts as the defect's own. So does one that is mostly on a single ion, or whose band's edge is itself a level of single ions.

### The defects, one by one

Each energy's error bar adds these in quadrature, in this order: its change with the second sampling of k, the charge times the scatter of the far atoms' potentials, and the energy that the optimiser still expected to gain, or that of the last three steps where a large force was left. The sum goes up to the next 0.01 eV, unless it's within 0.003 eV of the one below, and is never under 0.01 eV. In VASP's lines F is the free energy and E0 the energy without smearing, which is the one used, and the count of steps starts again whenever the program did. Each defect's first charges were guessed from its ions' nominal charges or valence electrons, and go up to three steps towards neutral or just past it. The cheaper defects at least got a further charge where the last had a half-filled level or lost a carrier to a band, and some a second start where two charges had relaxed to different structures. Where a cation can lose or gain a lone pair, a charge two away from the nominal one was also started that way, though its carriers may have ended elsewhere, as its orbitals show. A transition level's error bar is found in the same way, from the difference of its two states' changes with k and from their other parts, over the change of charge.

The nominal charges, +5 for Ta, +5 for Bi, +5 for Sb and −1 for F, balance the formula and choose the charges and dopants that are tried. They needn't be the ions' real ones.

#### The Ta vacancy, on site Ta1

##### Charge −1

VASP printed this energy after each step of the relaxation, in eV, and then these last iterations.

```
   1 F= -.12059233E+04 E0= -.12059233E+04  d E =-.134084E-10  mag=     4.0000
   1 F= -.12089985E+04 E0= -.12089985E+04  d E =-.120900E+04  mag=     4.0000
   2 F= -.12093301E+04 E0= -.12093301E+04  d E =-.120933E+04  mag=     4.0000
   3 F= -.12093552E+04 E0= -.12093552E+04  d E =-.120936E+04  mag=     4.0000
   4 F= -.12096231E+04 E0= -.12096231E+04  d E =-.120962E+04  mag=     4.0000
   5 F= -.12097472E+04 E0= -.12097472E+04  d E =-.120975E+04  mag=     4.0000
   6 F= -.12099350E+04 E0= -.12099350E+04  d E =-.120993E+04  mag=     4.0000
   7 F= -.12101896E+04 E0= -.12101896E+04  d E =-.121019E+04  mag=     4.0000
   8 F= -.12101106E+04 E0= -.12101106E+04  d E =-.121011E+04  mag=     4.0000
   9 F= -.12103642E+04 E0= -.12103642E+04  d E =-.121036E+04  mag=     4.0000
  10 F= -.12104167E+04 E0= -.12104167E+04  d E =-.121042E+04  mag=     4.0000
  11 F= -.12105082E+04 E0= -.12105082E+04  d E =-.121051E+04  mag=     4.0000
  12 F= -.12105437E+04 E0= -.12105437E+04  d E =-.121054E+04  mag=     4.0000
  13 F= -.12105563E+04 E0= -.12105563E+04  d E =-.121056E+04  mag=     4.0000
  14 F= -.12105603E+04 E0= -.12105603E+04  d E =-.121056E+04  mag=     4.0000
  15 F= -.12098008E+04 E0= -.12098008E+04  d E =-.120980E+04  mag=     4.0000
  16 F= -.12105570E+04 E0= -.12105570E+04  d E =-.121056E+04  mag=     4.0000
  17 F= -.12105628E+04 E0= -.12105628E+04  d E =-.121056E+04  mag=     4.0000
  18 F= -.12105594E+04 E0= -.12105594E+04  d E =-.121056E+04  mag=     4.0000
  19 F= -.12105671E+04 E0= -.12105671E+04  d E =-.121057E+04  mag=     4.0000
  20 F= -.12105687E+04 E0= -.12105687E+04  d E =-.121057E+04  mag=     4.0000
  21 F= -.12105700E+04 E0= -.12105700E+04  d E =-.121057E+04  mag=     4.0000
   1 F= -.12105714E+04 E0= -.12105714E+04  d E =-.403618E-17  mag=     4.0000

       N       E                     dE             d eps       ncg     rms          rms(c)
DAV:   1    -0.121057138193E+04   -0.12106E+04   -0.17133E-04   672   0.276E-02    0.438E-02
DAV:   2    -0.121057138260E+04   -0.66890E-06   -0.36019E-05   672   0.112E-02    0.442E-02
DAV:   3    -0.121057138192E+04    0.67201E-06   -0.93916E-06   672   0.471E-03
   1 F= -.12105714E+04 E0= -.12105714E+04  d E =-.403618E-17  mag=     4.0000

  free  energy   TOTEN  =     -1210.57138192 eV
  energy  without entropy=    -1210.57138192  energy(sigma->0) =    -1210.57138192
```

It has 4 holes more than the nominal charges would give. It started from the perfect crystal's positions, with the bonds round one or two ions bent to hold the extra charge, slightly shaken. In 23 steps F fell by 4.65 eV, E0 ended at −1210.5714 eV, and the largest force ended at 0.067 eV/Å. The cell's moment is 4.00 μB. The relaxation and the second sampling of k took 151 min of wall time on 16 CPU cores.

Its atoms are F 1 to 80, Sb 81 to 82, Ta 83 and Bi 84 to 95. These are the relaxed atoms nearest to the defect, and any others that moved far or hold much spin, with the moments that VASP found in their spheres.

| Atom | From the defect (Å) | Offset x, y, z (Å) | Moved (Å) | Moment (μB) |
|---|---|---|---|---|
| F56 | 1.24 | −0.17 −0.21 −1.21 | 0.86 | 0.93 |
| F25 | 1.37 | 0.67 0.73 0.95 | 0.98 | 0.92 |
| F34 | 1.61 | −0.41 1.50 −0.42 | 0.24 | 0.92 |
| F17 | 1.70 | 1.60 0.03 −0.56 | 0.19 | 0.93 |
| F64 | 2.17 | −1.99 −0.43 0.76 | 0.11 | 0.00 |
| F79 | 2.19 | 0.33 −2.02 0.76 | 0.12 | 0.00 |
| F50 | 3.38 | −2.77 0.67 −1.81 | 0.08 | 0.01 |
| F27 | 3.39 | 1.68 −2.32 −1.81 | 0.07 | 0.01 |
| F73 | 3.46 | −1.89 −2.83 −0.68 | 0.23 | 0.00 |
| F26 | 3.47 | 0.85 1.28 −3.11 | 0.18 | 0.00 |
| F21 | 3.51 | 2.74 −1.10 1.89 | 0.05 | 0.01 |
| F71 | 3.54 | −2.09 2.12 1.91 | 0.07 | 0.00 |
| F36 | 3.61 | 1.99 2.99 0.35 | 0.28 | 0.00 |
| F75 | 3.76 | −1.04 −1.56 3.25 | 0.05 | 0.00 |

These pairs are much closer than any of their kind in the perfect crystal: F–F at 1.90 Å, F–F at 1.90 Å, F–F at 1.90 Å and F–F at 1.91 Å.

VASP's levels round the last filled one were these, in eV.

```
 spin component 1
 k-point     1 :       0.2300    0.2700    0.2080
  band No.  band energies     occupation
    318      -2.2785      1.00000
    319      -2.2646      1.00000
    320      -2.2514      1.00000
    321      -2.1811      1.00000
    322      -2.0366      1.00000
    323      -2.0247      1.00000
    324      -0.1411      0.00000
    325      -0.0560      0.00000
    326       0.1932      0.00000
    327       0.5104      0.00000
    328       0.5335      0.00000
    329       0.6698      0.00000
 spin component 2
 k-point     1 :       0.2300    0.2700    0.2080
  band No.  band energies     occupation
    314      -2.2515      1.00000
    315      -2.2454      1.00000
    316      -2.1222      1.00000
    317      -2.0502      1.00000
    318      -2.0150      1.00000
    319      -1.9914      1.00000
    320      -0.1619      0.00000
    321      -0.0915      0.00000
    322       0.0751      0.00000
    323       0.0898      0.00000
    324       0.2059      0.00000
    325       0.3840      0.00000
```

The mean potential at the atoms differs from the perfect cell's so that +0.191 eV is added to each, and the perfect cell's highest filled level, −2.340 eV, is taken away. The shares are from VASP's projections on the atoms.

| Spin | Band | Level (eV) | Filling | Atoms spanned | Largest shares |
|---|---|---|---|---|---|
| up | 318 | 0.25 | 1.00 | 9.3 | F46 18%, F43 16%, F29 13% |
| up | 319 | 0.27 | 1.00 | 7.8 | F43 25%, F32 21%, F61 8% |
| up | 320 | 0.28 | 1.00 | 8.1 | F29 22%, F32 17%, F46 14% |
| up | 321 | 0.35 | 1.00 | 3.8 | F79 37%, F64 34%, F32 6% |
| up | 322 | 0.49 | 1.00 | 6.9 | F64 24%, F68 19%, F46 15% |
| up | 323 | 0.51 | 1.00 | 6.6 | F79 25%, F30 19%, F29 16% |
| up | 324 | 2.39 | 0.00 | 29.2 | Bi90 9%, Bi92 7%, Bi93 6% |
| down | 314 | 0.28 | 1.00 | 8.2 | F29 22%, F32 15%, F46 14% |
| down | 315 | 0.29 | 1.00 | 13.1 | F56 17%, F25 12%, F31 8% |
| down | 316 | 0.41 | 1.00 | 4.6 | F79 33%, F64 28%, F17 13% |
| down | 317 | 0.48 | 1.00 | 8.9 | F25 19%, F34 16%, F56 12% |
| down | 318 | 0.52 | 1.00 | 9.4 | F79 21%, F30 14%, F29 13% |
| down | 319 | 0.54 | 1.00 | 9 | F56 18%, F64 18%, F79 14% |
| down | 320 | 2.37 | 0.00 | 35.7 | Bi90 7%, Bi92 6%, Bi93 5% |

VASP's potentials at the atoms were these, in eV.

```
       1 -83.9507       2 -83.8652       3 -82.7798       4 -82.9763       5 -83.1890
       6 -82.9453       7 -82.6864       8 -82.9310       9 -83.1256      10 -83.1484
      11 -82.9361      12 -82.9874      13 -82.7075      14 -82.9871      15 -83.1326
      16 -82.7838      17 -83.8081      18 -83.9588      19 -82.6948      20 -84.0606
      21 -82.7226      22 -82.9166      23 -84.0528      24 -83.7712      25 -83.7928
      26 -82.8113      27 -83.1967      28 -83.0047      29 -82.1140      30 -82.1342
      31 -82.2098      32 -82.1532      33 -83.1860      34 -83.7934      35 -82.9300
      36 -82.8104      37 -83.8604      38 -82.7147      39 -83.7738      40 -82.9220
      41 -83.9161      42 -83.4064      43 -82.1543      44 -82.9813      45 -83.1359
      46 -82.1207      47 -82.7737      48 -82.9414      49 -83.1903      50 -83.1933
      51 -82.9235      52 -82.9744      53 -82.7382      54 -82.7475      55 -83.0186
      56 -83.8385      57 -83.3656      58 -83.9161      59 -82.7650      60 -84.1318
      61 -82.2046      62 -82.9382      63 -84.1287      64 -82.0816      65 -82.8042
      66 -82.9480      67 -83.1568      68 -82.1361      69 -82.9416      70 -83.0076
      71 -82.7157      72 -82.7798      73 -83.1623      74 -83.3649      75 -82.8239
      76 -83.0481      77 -83.4121      78 -82.7413      79 -82.0675      80 -82.9463
      81 -98.7558      82 -98.7573      83 -49.5915      84 -72.1893      85 -71.8508
      86 -72.2497      87 -72.2429      88 -72.0509      89 -72.0497      90 -72.2347
      91 -72.0791      92 -72.2671      93 -72.2681      94 -71.1938      95 -71.1973
```

The point-charge model gives +0.288 eV for the images. Beyond 4.75 Å the 53 far atoms' potentials differ from the model's by +0.175 V, with a scatter of 0.124 V. So E_corr = 0.288 − (−1)(0.175) = +0.462 eV.

E_defect − E_perfect = −1210.5714 − (−1280.2849) = 69.714 eV.

With the second sampling of k the same atoms gave this.

```
   1 F= -.12105542E+04 E0= -.12105542E+04  d E =-.302337E-13  mag=     4.0000
```

There the difference is −1210.5542 − (−1280.2689) = 69.715 eV. The error bar is √(0.001² + 0.124² + 0.001²), which is rounded to 0.13 eV.

Against the pure elements, with E_F = 0, E_f = 69.714 + (0.462) + (−48.415) + (−1)(−3.459) = 25.22 ± 0.13 eV. It becomes 25.22 + (−20.43) = 4.79 eV when F-rich and 25.22 + (−19.28) = 5.94 eV when F-poor.

##### Charge −2

VASP printed this energy after each step of the relaxation, in eV, and then these last iterations.

```
   1 F= -.12075321E+04 E0= -.12075321E+04  d E =-.177025E-03  mag=     4.9963
   1 F= -.12095729E+04 E0= -.12095674E+04  d E =-.120957E+04  mag=     3.8261
   2 F= -.12094531E+04 E0= -.12094479E+04  d E =-.120945E+04  mag=     3.7073
   3 F= -.12099277E+04 E0= -.12099222E+04  d E =-.120993E+04  mag=     3.8372
   4 F= -.12102453E+04 E0= -.12102405E+04  d E =-.121025E+04  mag=     3.5808
   5 F= -.12102409E+04 E0= -.12102362E+04  d E =-.121024E+04  mag=     3.5488
   6 F= -.12103317E+04 E0= -.12103281E+04  d E =-.121033E+04  mag=     3.3466
   7 F= -.12093962E+04 E0= -.12093943E+04  d E =-.120940E+04  mag=     3.0329
   8 F= -.12104840E+04 E0= -.12104824E+04  d E =-.121048E+04  mag=     3.0002
   9 F= -.12106186E+04 E0= -.12106165E+04  d E =-.121062E+04  mag=     3.0032
  10 F= -.12108220E+04 E0= -.12108213E+04  d E =-.121082E+04  mag=     3.0072
  11 F= -.12111276E+04 E0= -.12111276E+04  d E =-.121113E+04  mag=     3.0000
  12 F= -.12112531E+04 E0= -.12112531E+04  d E =-.121125E+04  mag=     3.0000
  13 F= -.12114290E+04 E0= -.12114290E+04  d E =-.121143E+04  mag=     3.0000
  14 F= -.12115140E+04 E0= -.12115140E+04  d E =-.121151E+04  mag=     3.0000
  15 F= -.12115210E+04 E0= -.12115210E+04  d E =-.121152E+04  mag=     3.0000
  16 F= -.12115657E+04 E0= -.12115657E+04  d E =-.121157E+04  mag=     3.0000
  17 F= -.12115773E+04 E0= -.12115773E+04  d E =-.121158E+04  mag=     3.0000
  18 F= -.12115872E+04 E0= -.12115872E+04  d E =-.121159E+04  mag=     3.0000
  19 F= -.12115840E+04 E0= -.12115840E+04  d E =-.121158E+04  mag=     3.0000
  20 F= -.12115963E+04 E0= -.12115963E+04  d E =-.121160E+04  mag=     3.0000
  21 F= -.12115997E+04 E0= -.12115997E+04  d E =-.121160E+04  mag=     3.0000
  22 F= -.12116014E+04 E0= -.12116014E+04  d E =-.121160E+04  mag=     3.0000
  23 F= -.12116021E+04 E0= -.12116021E+04  d E =-.121160E+04  mag=     3.0000
   1 F= -.12116029E+04 E0= -.12116029E+04  d E =-.278841E-45  mag=     3.0000

       N       E                     dE             d eps       ncg     rms          rms(c)
DAV:   1    -0.121160286110E+04   -0.12116E+04   -0.19144E-04   672   0.328E-02    0.397E-02
DAV:   2    -0.121160286256E+04   -0.14561E-05   -0.39191E-05   672   0.117E-02    0.404E-02
DAV:   3    -0.121160286391E+04   -0.13501E-05   -0.99081E-06   672   0.496E-03
   1 F= -.12116029E+04 E0= -.12116029E+04  d E =-.278841E-45  mag=     3.0000

  free  energy   TOTEN  =     -1211.60286391 eV
  energy  without entropy=    -1211.60286391  energy(sigma->0) =    -1211.60286391
```

It has 3 holes more than the nominal charges would give. It started from the perfect crystal's positions, with the bonds round one or two ions bent to hold the extra charge, slightly shaken. In 25 steps F fell by 4.07 eV, E0 ended at −1211.6029 eV, and the largest force ended at 0.115 eV/Å. The cell's moment is 3.00 μB. The relaxation and the second sampling of k took 168 min of wall time on 16 CPU cores.

Its atoms are F 1 to 80, Sb 81 to 82, Ta 83 and Bi 84 to 95. These are the relaxed atoms nearest to the defect, and any others that moved far or hold much spin, with the moments that VASP found in their spheres.

| Atom | From the defect (Å) | Offset x, y, z (Å) | Moved (Å) | Moment (μB) |
|---|---|---|---|---|
| F17 | 1.35 | 1.16 0.30 −0.61 | 0.65 | 0.88 |
| F25 | 1.38 | 0.31 0.86 1.02 | 0.88 | 0.89 |
| F56 | 1.65 | −0.35 −0.57 −1.51 | 0.39 | 0.71 |
| F64 | 2.16 | −1.97 −0.43 0.80 | 0.15 | 0.00 |
| F79 | 2.18 | 0.33 −2.00 0.79 | 0.14 | 0.00 |
| F34 | 2.34 | −0.83 2.18 0.12 | 0.86 | 0.29 |
| F50 | 3.40 | −2.80 0.73 −1.79 | 0.09 | 0.00 |
| F27 | 3.41 | 1.79 −2.34 −1.73 | 0.15 | 0.00 |
| F26 | 3.47 | 0.87 1.29 −3.09 | 0.21 | 0.00 |
| F73 | 3.49 | −1.93 −2.85 −0.60 | 0.20 | 0.00 |
| F21 | 3.49 | 2.77 −1.09 1.83 | 0.04 | 0.00 |
| F36 | 3.57 | 1.98 2.96 0.28 | 0.30 | 0.00 |
| F75 | 3.77 | −1.05 −1.59 3.25 | 0.07 | 0.00 |
| F71 | 3.83 | −2.38 2.02 2.21 | 0.53 | 0.00 |
| F7 | 4.09 | 2.63 1.47 2.77 | 0.30 | 0.00 |
| F19 | 4.09 | 0.21 3.16 2.59 | 0.35 | 0.00 |
| Bi88 | 4.30 | −1.99 3.64 1.12 | 0.45 | 0.00 |
| F72 | 4.80 | −0.49 4.76 0.41 | 0.36 | 0.00 |

These pairs are much closer than any of their kind in the perfect crystal: F–F at 1.93 Å, F–F at 1.97 Å and F–F at 1.97 Å.

VASP's levels round the last filled one were these, in eV.

```
 spin component 1
 k-point     1 :       0.2300    0.2700    0.2080
  band No.  band energies     occupation
    318      -2.1619      1.00000
    319      -2.1159      1.00000
    320      -2.0403      1.00000
    321      -1.9717      1.00000
    322      -1.7577      1.00000
    323      -1.6585      1.00000
    324      -0.2410      0.00000
    325      -0.1202      0.00000
    326       0.3686      0.00000
    327       0.4355      0.00000
    328       0.4612      0.00000
    329       0.5230      0.00000
 spin component 2
 k-point     1 :       0.2300    0.2700    0.2080
  band No.  band energies     occupation
    315      -2.0990      1.00000
    316      -2.0285      1.00000
    317      -1.9386      1.00000
    318      -1.7447      1.00000
    319      -1.1229      1.00000
    320      -0.9654      1.00000
    321      -0.2425      0.00000
    322      -0.1226      0.00000
    323       0.2352      0.00000
    324       0.3743      0.00000
    325       0.4621      0.00000
    326       0.4965      0.00000
```

The mean potential at the atoms differs from the perfect cell's so that +0.151 eV is added to each, and the perfect cell's highest filled level, −2.340 eV, is taken away. The shares are from VASP's projections on the atoms.

| Spin | Band | Level (eV) | Filling | Atoms spanned | Largest shares |
|---|---|---|---|---|---|
| up | 318 | 0.33 | 1.00 | 5.6 | F79 29%, F30 22%, F29 16% |
| up | 319 | 0.38 | 1.00 | 8 | F46 23%, F64 18%, F72 14% |
| up | 320 | 0.45 | 1.00 | 7.4 | F61 26%, F72 16%, F17 12% |
| up | 321 | 0.52 | 1.00 | 4.2 | F17 35%, F56 32%, F72 7% |
| up | 322 | 0.73 | 1.00 | 1.9 | F56 72%, F64 9%, F17 8% |
| up | 323 | 0.83 | 1.00 | 1.5 | F56 82%, F17 7%, F79 4% |
| up | 324 | 2.25 | 0.00 | 17.9 | Bi90 12%, Bi92 9%, Bi93 9% |
| up | 325 | 2.37 | 0.00 | 18.2 | Bi84 12%, Bi86 8%, Bi87 8% |
| down | 315 | 0.39 | 1.00 | 10 | F46 17%, F64 16%, F68 12% |
| down | 316 | 0.46 | 1.00 | 8 | F61 22%, F72 18%, F64 12% |
| down | 317 | 0.55 | 1.00 | 4.2 | F17 45%, F34 14%, F79 8% |
| down | 318 | 0.75 | 1.00 | 4.8 | F25 35%, F17 24%, F34 15% |
| down | 319 | 1.37 | 1.00 | 1.3 | F56 89%, F25 4% |
| down | 320 | 1.53 | 1.00 | 1.5 | F56 82%, F17 13% |
| down | 321 | 2.25 | 0.00 | 18.4 | Bi90 12%, Bi92 9%, Bi93 9% |
| down | 322 | 2.37 | 0.00 | 18.5 | Bi84 12%, Bi86 8%, Bi87 8% |

VASP's potentials at the atoms were these, in eV.

```
       1 -84.0883       2 -83.7824       3 -82.7903       4 -83.0964       5 -83.3653
       6 -82.9606       7 -82.9520       8 -83.0292       9 -83.1812      10 -83.2636
      11 -83.0611      12 -83.0647      13 -82.8678      14 -82.7101      15 -83.2678
      16 -82.4864      17 -82.7202      18 -84.0991      19 -83.1403      20 -84.1373
      21 -82.7191      22 -82.9300      23 -84.1043      24 -83.6082      25 -83.2821
      26 -82.8557      27 -83.2638      28 -82.9706      29 -82.2831      30 -82.2857
      31 -82.3228      32 -82.2569      33 -83.3170      34 -82.5734      35 -82.9191
      36 -83.1007      37 -83.1606      38 -82.9032      39 -82.8057      40 -83.0239
      41 -83.9880      42 -83.5720      43 -82.2738      44 -83.0249      45 -83.1299
      46 -82.1396      47 -82.6280      48 -83.0678      49 -83.3304      50 -83.2357
      51 -82.9842      52 -83.0984      53 -82.8065      54 -83.0055      55 -83.0832
      56 -81.4656      57 -83.1847      58 -83.9950      59 -82.5216      60 -84.2892
      61 -82.2593      62 -83.0996      63 -84.2994      64 -82.1497      65 -82.4652
      66 -83.0659      67 -83.2898      68 -82.2214      69 -82.6459      70 -82.4441
      71 -82.5171      72 -82.4129      73 -83.2566      74 -82.6269      75 -83.0024
      76 -82.7941      77 -83.5624      78 -82.8007      79 -82.1872      80 -83.0931
      81 -98.9309      82 -98.8275      83 -49.2203      84 -72.3101      85 -72.1600
      86 -72.3358      87 -72.3006      88 -71.7352      89 -72.0470      90 -72.3886
      91 -71.8459      92 -72.4198      93 -72.4306      94 -71.3521      95 -71.3103
```

The point-charge model gives +1.150 eV for the images. Beyond 4.75 Å the 54 far atoms' potentials differ from the model's by +0.039 V, with a scatter of 0.286 V. So E_corr = 1.150 − (−2)(0.039) = +1.228 eV.

E_defect − E_perfect = −1211.6029 − (−1280.2849) = 68.682 eV.

With the second sampling of k the same atoms gave this.

```
   1 F= -.12115846E+04 E0= -.12115846E+04  d E =-.412764E-21  mag=     3.0000
```

There the difference is −1211.5846 − (−1280.2689) = 68.684 eV. The error bar is √(0.002² + 0.572² + 0.003²), which is rounded to 0.57 eV.

Against the pure elements, with E_F = 0, E_f = 68.682 + (1.228) + (−48.415) + (−2)(−3.459) = 28.41 ± 0.57 eV. It becomes 28.41 + (−20.43) = 7.99 eV when F-rich and 28.41 + (−19.28) = 9.13 eV when F-poor.

##### Charge −3

VASP printed this energy after each step of the relaxation, in eV, and then these last iterations.

```
   1 F= -.12091746E+04 E0= -.12091729E+04  d E =-.332923E-02  mag=     3.9995
   1 F= -.12090471E+04 E0= -.12090440E+04  d E =-.120905E+04  mag=     3.9879
   2 F= -.12101035E+04 E0= -.12101011E+04  d E =-.121010E+04  mag=     4.0000
   3 F= -.12105979E+04 E0= -.12105970E+04  d E =-.121060E+04  mag=     4.0000
   4 F= -.12105040E+04 E0= -.12105033E+04  d E =-.121050E+04  mag=     4.0000
   5 F= -.12107452E+04 E0= -.12107443E+04  d E =-.121075E+04  mag=     4.0000
   6 F= -.12108000E+04 E0= -.12107990E+04  d E =-.121080E+04  mag=     4.0004
   7 F= -.12109228E+04 E0= -.12109218E+04  d E =-.121092E+04  mag=     4.0003
   8 F= -.12109793E+04 E0= -.12109784E+04  d E =-.121098E+04  mag=     4.0005
   9 F= -.12110280E+04 E0= -.12110267E+04  d E =-.121103E+04  mag=     4.0017
  10 F= -.12110737E+04 E0= -.12110725E+04  d E =-.121107E+04  mag=     4.0035
  11 F= -.12110782E+04 E0= -.12110782E+04  d E =-.121108E+04  mag=     4.0000
  12 F= -.12111608E+04 E0= -.12111608E+04  d E =-.121116E+04  mag=     4.0000
  13 F= -.12113575E+04 E0= -.12113575E+04  d E =-.121136E+04  mag=     3.9999
  14 F= -.12112339E+04 E0= -.12112339E+04  d E =-.121123E+04  mag=     4.0000
  15 F= -.12115158E+04 E0= -.12115158E+04  d E =-.121152E+04  mag=     4.0000
  16 F= -.12115756E+04 E0= -.12115756E+04  d E =-.121158E+04  mag=     4.0000
  17 F= -.12116083E+04 E0= -.12116083E+04  d E =-.121161E+04  mag=     4.0000
  18 F= -.12116277E+04 E0= -.12116277E+04  d E =-.121163E+04  mag=     4.0000
  19 F= -.12116413E+04 E0= -.12116413E+04  d E =-.121164E+04  mag=     4.0000
  20 F= -.12116551E+04 E0= -.12116551E+04  d E =-.121166E+04  mag=     4.0000
  21 F= -.12116640E+04 E0= -.12116640E+04  d E =-.121166E+04  mag=     4.0000
  22 F= -.12108946E+04 E0= -.12108946E+04  d E =-.121089E+04  mag=     4.0000
  23 F= -.12116643E+04 E0= -.12116643E+04  d E =-.121166E+04  mag=     4.0000
  24 F= -.12116715E+04 E0= -.12116715E+04  d E =-.121167E+04  mag=     4.0000
  25 F= -.12116712E+04 E0= -.12116712E+04  d E =-.121167E+04  mag=     4.0000
  26 F= -.12116790E+04 E0= -.12116790E+04  d E =-.121168E+04  mag=     4.0000
  27 F= -.12116801E+04 E0= -.12116801E+04  d E =-.121168E+04  mag=     4.0000
  28 F= -.12108097E+04 E0= -.12108097E+04  d E =-.121081E+04  mag=     4.0000
  29 F= -.12116759E+04 E0= -.12116759E+04  d E =-.121168E+04  mag=     4.0000
  30 F= -.12116820E+04 E0= -.12116820E+04  d E =-.121168E+04  mag=     4.0000
  31 F= -.12114451E+04 E0= -.12114450E+04  d E =-.121145E+04  mag=     4.0000
  32 F= -.12116764E+04 E0= -.12116764E+04  d E =-.121168E+04  mag=     4.0000
  33 F= -.12116854E+04 E0= -.12116854E+04  d E =-.121169E+04  mag=     4.0000
  34 F= -.12116807E+04 E0= -.12116807E+04  d E =-.121168E+04  mag=     4.0000
   1 F= -.12116818E+04 E0= -.12116818E+04  d E =-.176564E-04  mag=     4.0000

       N       E                     dE             d eps       ncg     rms          rms(c)
DAV:   1    -0.121168184486E+04   -0.12117E+04   -0.43411E-04   672   0.194E-02    0.117E-01
DAV:   2    -0.121168184357E+04    0.12880E-05   -0.18458E-05   672   0.810E-03    0.120E-01
DAV:   3    -0.121168184018E+04    0.33897E-05   -0.47797E-06   672   0.387E-03
   1 F= -.12116818E+04 E0= -.12116818E+04  d E =-.176564E-04  mag=     4.0000

  free  energy   TOTEN  =     -1211.68184018 eV
  energy  without entropy=    -1211.68182253  energy(sigma->0) =    -1211.68183136
```

It started from the perfect crystal's positions, with the bonds round one or two ions bent to hold the extra charge, slightly shaken. In 36 steps F fell by 2.51 eV, E0 ended at −1211.6818 eV, and the largest force ended at 0.351 eV/Å. The cell's moment is 4.00 μB. The relaxation and the second sampling of k took 155 min of wall time on 16 CPU cores.

Its atoms are F 1 to 80, Sb 81 to 82, Ta 83 and Bi 84 to 95. These are the relaxed atoms nearest to the defect, and any others that moved far or hold much spin, with the moments that VASP found in their spheres.

| Atom | From the defect (Å) | Offset x, y, z (Å) | Moved (Å) | Moment (μB) |
|---|---|---|---|---|
| F17 | 1.25 | 1.01 0.17 −0.71 | 0.78 | 0.88 |
| F34 | 1.55 | −0.09 1.55 0.02 | 0.71 | 0.88 |
| F56 | 1.90 | −0.43 −0.64 −1.74 | 0.35 | 0.69 |
| F64 | 2.12 | −1.95 −0.41 0.74 | 0.10 | 0.00 |
| F79 | 2.15 | 0.33 −1.98 0.78 | 0.12 | 0.00 |
| F25 | 2.38 | 0.93 1.40 1.68 | 1.16 | 0.33 |
| F73 | 3.38 | −1.85 −2.74 −0.68 | 0.33 | 0.03 |
| F27 | 3.42 | 1.76 −2.35 −1.75 | 0.12 | 0.01 |
| F50 | 3.43 | −2.84 0.73 −1.77 | 0.10 | 0.02 |
| F21 | 3.48 | 2.73 −1.08 1.87 | 0.03 | 0.01 |
| F26 | 3.48 | 0.84 1.31 −3.12 | 0.22 | 0.00 |
| F71 | 3.55 | −2.05 2.12 1.97 | 0.11 | 0.01 |
| F75 | 3.74 | −1.04 −1.56 3.24 | 0.05 | 0.00 |
| F36 | 3.78 | 2.13 3.12 0.20 | 0.52 | −0.01 |
| Bi85 | 4.37 | 2.08 3.14 2.22 | 0.31 | 0.00 |
| F19 | 4.55 | 0.19 3.57 2.82 | 0.37 | 0.00 |

These pairs are much closer than any of their kind in the perfect crystal: F–F at 1.92 Å, F–F at 1.95 Å and F–F at 1.96 Å.

VASP's levels round the last filled one were these, in eV.

```
 spin component 1
 k-point     1 :       0.2300    0.2700    0.2080
  band No.  band energies     occupation
    319      -2.0891      1.00000
    320      -2.0605      1.00000
    321      -1.9666      1.00000
    322      -1.8201      1.00000
    323      -1.6634      1.00000
    324      -0.2842      0.99984
    325      -0.1825      0.00016
    326       0.0011      0.00000
    327       0.4035      0.00000
    328       0.4342      0.00000
    329       0.4979      0.00000
    330       0.6651      0.00000
 spin component 2
 k-point     1 :       0.2300    0.2700    0.2080
  band No.  band energies     occupation
    315      -2.0780      1.00000
    316      -2.0372      1.00000
    317      -1.9612      1.00000
    318      -1.6300      1.00000
    319      -1.1784      1.00000
    320      -0.9716      1.00000
    321      -0.1619      0.00000
    322      -0.0328      0.00000
    323       0.0740      0.00000
    324       0.3745      0.00000
    325       0.4843      0.00000
    326       0.5283      0.00000
```

The mean potential at the atoms differs from the perfect cell's so that +0.103 eV is added to each, and the perfect cell's highest filled level, −2.340 eV, is taken away. The shares are from VASP's projections on the atoms.

| Spin | Band | Level (eV) | Filling | Atoms spanned | Largest shares |
|---|---|---|---|---|---|
| up | 319 | 0.35 | 1.00 | 8.3 | F64 21%, F79 21%, F68 12% |
| up | 320 | 0.38 | 1.00 | 10.4 | F79 17%, F7 16%, F25 13% |
| up | 321 | 0.48 | 1.00 | 3.1 | F17 41%, F56 39%, F25 6% |
| up | 322 | 0.62 | 1.00 | 1.8 | F56 75%, F17 10%, F64 4% |
| up | 323 | 0.78 | 1.00 | 1.6 | F56 78%, F17 10% |
| up | 324 | 2.16 | 1.00 | 27.5 | Bi90 10%, Bi92 6%, F15 6% |
| up | 325 | 2.26 | 0.00 | 25.4 | Bi84 10%, F73 7%, Bi87 6% |
| down | 315 | 0.36 | 1.00 | 7.4 | F79 24%, F64 16%, F30 16% |
| down | 316 | 0.41 | 1.00 | 7 | F17 27%, F34 21%, F7 12% |
| down | 317 | 0.48 | 1.00 | 4.1 | F25 42%, F19 23%, F7 10% |
| down | 318 | 0.81 | 1.00 | 4.1 | F17 36%, F34 30%, F56 14% |
| down | 319 | 1.26 | 1.00 | 1.3 | F56 87%, F34 5% |
| down | 320 | 1.47 | 1.00 | 1.8 | F56 72%, F17 20% |
| down | 321 | 2.28 | 0.00 | 31.5 | Bi84 8%, F73 6%, Bi86 6% |

The defect, or an ion beside it, has given up one or more of the electrons that its nominal charge would keep. The orbital that holds the electron, or part of it, spans 27.5 atoms and lies near the conduction band's edge, so the electron has gone to the band. From this start the defect doesn't localise that carrier, so this isn't counted as a charge state of its own. The carrier is taken as free, which leaves out any weaker binding.

##### Charge −4

VASP printed this energy after each step of the relaxation, in eV, and then these last iterations.

```
   1 F= -.12090839E+04 E0= -.12090826E+04  d E =-.269724E-02  mag=     3.0000
   1 F= -.12092079E+04 E0= -.12092065E+04  d E =-.120921E+04  mag=     3.0000
   2 F= -.12103770E+04 E0= -.12103730E+04  d E =-.121038E+04  mag=     3.0000
   3 F= -.12104651E+04 E0= -.12104616E+04  d E =-.121047E+04  mag=     3.0000
   4 F= -.12046664E+04 E0= -.12046664E+04  d E =-.120467E+04  mag=     3.0000
   5 F= -.12103997E+04 E0= -.12103995E+04  d E =-.121040E+04  mag=     3.0001
   6 F= -.12106096E+04 E0= -.12106081E+04  d E =-.121061E+04  mag=     3.0001
   7 F= -.12108013E+04 E0= -.12108013E+04  d E =-.121080E+04  mag=     3.0000
   8 F= -.12110627E+04 E0= -.12110627E+04  d E =-.121106E+04  mag=     3.0000
   9 F= -.12112831E+04 E0= -.12112831E+04  d E =-.121128E+04  mag=     3.0000
  10 F= -.12114085E+04 E0= -.12114085E+04  d E =-.121141E+04  mag=     3.0000
  11 F= -.12116770E+04 E0= -.12116770E+04  d E =-.121168E+04  mag=     3.0000
  12 F= -.12118228E+04 E0= -.12118228E+04  d E =-.121182E+04  mag=     3.0000
  13 F= -.12119185E+04 E0= -.12119185E+04  d E =-.121192E+04  mag=     3.0000
  14 F= -.12119616E+04 E0= -.12119616E+04  d E =-.121196E+04  mag=     3.0000
  15 F= -.12119860E+04 E0= -.12119860E+04  d E =-.121199E+04  mag=     3.0000
  16 F= -.12120001E+04 E0= -.12120001E+04  d E =-.121200E+04  mag=     3.0000
  17 F= -.12120116E+04 E0= -.12120116E+04  d E =-.121201E+04  mag=     3.0000
  18 F= -.12120188E+04 E0= -.12120188E+04  d E =-.121202E+04  mag=     3.0000
  19 F= -.12120209E+04 E0= -.12120209E+04  d E =-.121202E+04  mag=     3.0000
  20 F= -.12120272E+04 E0= -.12120272E+04  d E =-.121203E+04  mag=     3.0000
  21 F= -.12120326E+04 E0= -.12120326E+04  d E =-.121203E+04  mag=     3.0000
  22 F= -.12120350E+04 E0= -.12120350E+04  d E =-.121203E+04  mag=     3.0000
  23 F= -.12120400E+04 E0= -.12120400E+04  d E =-.121204E+04  mag=     3.0000
  24 F= -.12120443E+04 E0= -.12120443E+04  d E =-.121204E+04  mag=     3.0000
  25 F= -.12119251E+04 E0= -.12119244E+04  d E =-.121193E+04  mag=     3.0000
  26 F= -.12120588E+04 E0= -.12120586E+04  d E =-.121206E+04  mag=     3.0000
  27 F= -.12116903E+04 E0= -.12116894E+04  d E =-.121169E+04  mag=     3.0000
  28 F= -.12120208E+04 E0= -.12120200E+04  d E =-.121202E+04  mag=     3.0000
  29 F= -.12120715E+04 E0= -.12120710E+04  d E =-.121207E+04  mag=     3.0000
  30 F= -.12120885E+04 E0= -.12120876E+04  d E =-.121209E+04  mag=     3.0000
  31 F= -.12121032E+04 E0= -.12121023E+04  d E =-.121210E+04  mag=     3.0000
  32 F= -.12118107E+04 E0= -.12118101E+04  d E =-.121181E+04  mag=     3.0000
  33 F= -.12121115E+04 E0= -.12121105E+04  d E =-.121211E+04  mag=     3.0000
  34 F= -.12121096E+04 E0= -.12121084E+04  d E =-.121211E+04  mag=     3.0000
  35 F= -.12121357E+04 E0= -.12121344E+04  d E =-.121214E+04  mag=     3.0000
  36 F= -.12115995E+04 E0= -.12115972E+04  d E =-.121160E+04  mag=     2.8496
  37 F= -.12121271E+04 E0= -.12121258E+04  d E =-.121213E+04  mag=     3.0000
  38 F= -.12120149E+04 E0= -.12120133E+04  d E =-.121201E+04  mag=     2.9880
  39 F= -.12121219E+04 E0= -.12121203E+04  d E =-.121212E+04  mag=     3.0000
  40 F= -.12121384E+04 E0= -.12121367E+04  d E =-.121214E+04  mag=     3.0000
  41 F= -.12121135E+04 E0= -.12121118E+04  d E =-.121211E+04  mag=     3.0000
  42 F= -.12121723E+04 E0= -.12121704E+04  d E =-.121217E+04  mag=     3.0000
  43 F= -.12121834E+04 E0= -.12121812E+04  d E =-.121218E+04  mag=     3.0000
  44 F= -.12121964E+04 E0= -.12121942E+04  d E =-.121220E+04  mag=     3.0000
  45 F= -.12119083E+04 E0= -.12119064E+04  d E =-.121191E+04  mag=     2.9989
  46 F= -.12121690E+04 E0= -.12121666E+04  d E =-.121217E+04  mag=     3.0000
  47 F= -.12119430E+04 E0= -.12119407E+04  d E =-.121194E+04  mag=     2.8963
  48 F= -.12121579E+04 E0= -.12121559E+04  d E =-.121216E+04  mag=     3.0000
  49 F= -.12121135E+04 E0= -.12121119E+04  d E =-.121211E+04  mag=     3.0000
  50 F= -.12121645E+04 E0= -.12121625E+04  d E =-.121216E+04  mag=     3.0000
  51 F= -.12121660E+04 E0= -.12121641E+04  d E =-.121217E+04  mag=     3.0000
   1 F= -.12121673E+04 E0= -.12121654E+04  d E =-.380545E-02  mag=     3.0000
   1 F= -.12121998E+04 E0= -.12121976E+04  d E =-.448051E-02  mag=     3.0000

       N       E                     dE             d eps       ncg     rms          rms(c)
DAV:   1    -0.121220051106E+04   -0.12122E+04   -0.86358E-03   792   0.107E-01    0.983E-01
DAV:   2    -0.121220029654E+04    0.21452E-03   -0.11449E-03   744   0.652E-02    0.106E+00
DAV:   3    -0.121219979061E+04    0.50593E-03   -0.12479E-03   696   0.289E-02
   1 F= -.12121998E+04 E0= -.12121976E+04  d E =-.448051E-02  mag=     3.0000

  free  energy   TOTEN  =     -1212.19979061 eV
  energy  without entropy=    -1212.19531009  energy(sigma->0) =    -1212.19755035
```

It has 1 hole more than the nominal charges would give. It started from the perfect crystal's positions, with the bonds round one or two ions bent to hold the extra charge, slightly shaken. In 54 steps F fell by 3.12 eV, E0 ended at −1212.1976 eV, and the largest force ended at 0.247 eV/Å. The cell's moment is 3.00 μB. The relaxation and the second sampling of k took 381 min of wall time on 16 CPU cores.

Its atoms are F 1 to 80, Sb 81 to 82, Ta 83 and Bi 84 to 95. These are the relaxed atoms nearest to the defect, and any others that moved far or hold much spin, with the moments that VASP found in their spheres.

| Atom | From the defect (Å) | Offset x, y, z (Å) | Moved (Å) | Moment (μB) |
|---|---|---|---|---|
| F25 | 1.38 | 0.35 0.83 1.05 | 0.84 | 0.69 |
| F34 | 1.48 | −0.30 1.30 −0.64 | 0.48 | 0.82 |
| F56 | 1.63 | −0.42 −0.44 −1.51 | 0.47 | 0.67 |
| F79 | 2.13 | 0.37 −1.93 0.82 | 0.16 | 0.00 |
| F64 | 2.22 | −2.02 −0.47 0.79 | 0.16 | 0.00 |
| F17 | 2.44 | 2.44 0.04 0.02 | 0.86 | 0.02 |
| F27 | 3.36 | 1.71 −2.27 −1.78 | 0.12 | −0.03 |
| F50 | 3.44 | −2.88 0.76 −1.72 | 0.16 | −0.02 |
| F73 | 3.52 | −1.93 −2.88 −0.61 | 0.17 | −0.03 |
| F26 | 3.53 | 0.86 1.33 −3.15 | 0.25 | 0.00 |
| F71 | 3.54 | −2.08 2.15 1.90 | 0.06 | 0.00 |
| F36 | 3.57 | 1.98 2.95 0.29 | 0.29 | 0.00 |
| F75 | 3.76 | −1.07 −1.55 3.25 | 0.05 | 0.00 |
| F21 | 3.85 | 2.80 −1.46 2.19 | 0.53 | 0.00 |
| F7 | 4.06 | 2.83 1.38 2.56 | 0.38 | 0.00 |
| Bi89 | 4.26 | 4.10 −0.43 1.05 | 0.51 | 0.00 |
| F3 | 4.91 | 4.69 1.39 0.44 | 0.45 | 0.00 |
| F15 | 5.86 | 1.37 2.03 5.33 | 0.13 | 0.12 |
| F33 | 7.09 | −5.22 4.75 −0.64 | 0.18 | 0.13 |
| Bi90 | 7.51 | 5.93 −3.93 −2.40 | 0.07 | 0.11 |

These pairs are much closer than any of their kind in the perfect crystal: F–F at 1.87 Å and F–F at 1.95 Å.

VASP's levels round the last filled one were these, in eV.

```
 spin component 1
 k-point     1 :       0.2300    0.2700    0.2080
  band No.  band energies     occupation
    319      -1.6829      1.00000
    320      -1.6265      1.00000
    321      -1.4629      1.00000
    322      -1.4110      1.00000
    323      -1.0971      1.00000
    324      -0.4049      1.00000
    325      -0.1323      0.00000
    326       0.2933      0.00000
    327       0.3497      0.00000
    328       0.3859      0.00000
    329       0.4356      0.00000
    330       0.6453      0.00000
 spin component 2
 k-point     1 :       0.2300    0.2700    0.2080
  band No.  band energies     occupation
    316      -1.8124      1.00000
    317      -1.5876      1.00000
    318      -0.9329      1.00000
    319      -0.7949      1.00000
    320      -0.6862      1.00000
    321      -0.2812      0.91295
    322      -0.2427      0.08705
    323      -0.0395      0.00000
    324       0.3058      0.00000
    325       0.3488      0.00000
    326       0.3829      0.00000
    327       0.5433      0.00000
```

The mean potential at the atoms differs from the perfect cell's so that +0.058 eV is added to each, and the perfect cell's highest filled level, −2.340 eV, is taken away. The shares are from VASP's projections on the atoms.

| Spin | Band | Level (eV) | Filling | Atoms spanned | Largest shares |
|---|---|---|---|---|---|
| up | 319 | 0.72 | 1.00 | 4.1 | F17 39%, F25 26%, F56 15% |
| up | 320 | 0.77 | 1.00 | 2.6 | F56 54%, F25 27%, F34 11% |
| up | 321 | 0.94 | 1.00 | 2.1 | F56 67%, F34 18%, F25 9% |
| up | 322 | 0.99 | 1.00 | 3.3 | F34 36%, F56 31%, F25 27% |
| up | 323 | 1.30 | 1.00 | 3 | F34 40%, F25 32%, F56 26% |
| up | 324 | 1.99 | 1.00 | 13.5 | Bi90 17%, F33 10%, F15 10% |
| up | 325 | 2.27 | 0.00 | 17.4 | Bi84 11%, Bi87 10%, Bi86 8% |
| down | 316 | 0.59 | 1.00 | 3.1 | F17 50%, F3 23%, F21 9% |
| down | 317 | 0.81 | 1.00 | 2.9 | F34 56%, F56 12%, F17 9% |
| down | 318 | 1.47 | 1.00 | 2.2 | F25 64%, F56 18%, F34 11% |
| down | 319 | 1.60 | 1.00 | 1.5 | F56 82%, F25 13% |
| down | 320 | 1.71 | 1.00 | 2.2 | F56 62%, F25 26%, F34 4% |
| down | 321 | 2.12 | 0.91 | 5.9 | F25 34%, F34 20%, F56 10% |
| down | 322 | 2.16 | 0.09 | 15.6 | F25 16%, Bi84 9%, F34 7% |
| down | 323 | 2.36 | 0.00 | 19.7 | Bi90 11%, F33 8%, Bi92 8% |

VASP's potentials at the atoms were these, in eV.

```
       1 -83.7739       2 -83.1113       3 -82.2397       4 -82.8716       5 -82.8896
       6 -82.4567       7 -83.3242       8 -82.8927       9 -82.9890      10 -82.8477
      11 -82.7778      12 -83.0263      13 -82.9270      14 -82.8073      15 -82.4051
      16 -82.6266      17 -81.7932      18 -83.7437      19 -83.0381      20 -84.0787
      21 -82.3499      22 -82.9327      23 -84.0927      24 -82.8443      25 -81.6597
      26 -82.8622      27 -83.1224      28 -82.4248      29 -82.3049      30 -82.3781
      31 -82.4120      32 -82.3870      33 -82.4484      34 -82.2037      35 -82.9532
      36 -83.1937      37 -83.9294      38 -82.8787      39 -83.7258      40 -82.8986
      41 -83.9449      42 -83.6581      43 -82.4393      44 -83.0219      45 -83.0164
      46 -82.4449      47 -82.6957      48 -82.5154      49 -82.8756      50 -83.1844
      51 -82.8755      52 -82.8086      53 -82.8197      54 -83.1202      55 -82.9573
      56 -81.1834      57 -82.7497      58 -83.9321      59 -82.7099      60 -84.1150
      61 -82.5525      62 -82.7739      63 -84.1154      64 -82.3374      65 -82.6307
      66 -83.0446      67 -82.8585      68 -82.4334      69 -83.0951      70 -83.0939
      71 -82.8328      72 -82.9424      73 -83.0092      74 -83.3979      75 -82.9508
      76 -82.8520      77 -83.6424      78 -82.8442      79 -82.3213      80 -82.4542
      81 -98.9027      82 -98.8636      83 -49.3471      84 -72.1645      85 -72.3338
      86 -72.2574      87 -72.2598      88 -72.2238      89 -71.5643      90 -71.6239
      91 -71.9650      92 -72.0322      93 -72.0684      94 -71.5223      95 -71.5625
```

The point-charge model gives +4.601 eV for the images. Beyond 4.75 Å the 55 far atoms' potentials differ from the model's by −0.280 V, with a scatter of 0.270 V. So E_corr = 4.601 − (−4)(−0.280) = +3.482 eV.

E_defect − E_perfect = −1212.1976 − (−1280.2849) = 68.087 eV.

With the second sampling of k the same atoms gave this.

```
   1 F= -.12121975E+04 E0= -.12121963E+04  d E =-.245423E-02  mag=     3.0000
```

There the difference is −1212.1963 − (−1280.2689) = 68.073 eV. The error bar is √(0.015² + 1.078² + 0.006²), which is rounded to 1.08 eV.

Against the pure elements, with E_F = 0, E_f = 68.087 + (3.482) + (−48.415) + (−4)(−3.459) = 36.99 ± 1.08 eV. It becomes 36.99 + (−20.43) = 16.57 eV when F-rich and 36.99 + (−19.28) = 17.71 eV when F-poor.

##### Charge −5

VASP printed this energy after each step of the relaxation, in eV, and then these last iterations.

```
   1 F= -.12064707E+04 E0= -.12064566E+04  d E =-.281955E-01
   1 F= -.12070331E+04 E0= -.12070206E+04  d E =-.120703E+04
   2 F= -.12079846E+04 E0= -.12079711E+04  d E =-.120798E+04
   3 F= -.12083896E+04 E0= -.12083763E+04  d E =-.120839E+04
   4 F= -.12089735E+04 E0= -.12089624E+04  d E =-.120897E+04
   5 F= -.12097280E+04 E0= -.12097195E+04  d E =-.120973E+04
   6 F= -.12107662E+04 E0= -.12107593E+04  d E =-.121077E+04
   7 F= -.12117152E+04 E0= -.12117100E+04  d E =-.121172E+04
   8 F= -.12098422E+04 E0= -.12098376E+04  d E =-.120984E+04
   9 F= -.12122164E+04 E0= -.12122114E+04  d E =-.121222E+04
  10 F= -.12126822E+04 E0= -.12126769E+04  d E =-.121268E+04
  11 F= -.12128677E+04 E0= -.12128627E+04  d E =-.121287E+04
  12 F= -.12124222E+04 E0= -.12124182E+04  d E =-.121242E+04
  13 F= -.12134143E+04 E0= -.12134093E+04  d E =-.121341E+04
  14 F= -.12134849E+04 E0= -.12134816E+04  d E =-.121348E+04
  15 F= -.12115153E+04 E0= -.12115126E+04  d E =-.121152E+04
  16 F= -.12134957E+04 E0= -.12134921E+04  d E =-.121350E+04
  17 F= -.12136118E+04 E0= -.12136085E+04  d E =-.121361E+04
  18 F= -.12129163E+04 E0= -.12129132E+04  d E =-.121292E+04
  19 F= -.12137012E+04 E0= -.12136979E+04  d E =-.121370E+04
  20 F= -.12137155E+04 E0= -.12137126E+04  d E =-.121372E+04
  21 F= -.12137519E+04 E0= -.12137486E+04  d E =-.121375E+04
  22 F= -.12138366E+04 E0= -.12138338E+04  d E =-.121384E+04
  23 F= -.12136411E+04 E0= -.12136379E+04  d E =-.121364E+04
  24 F= -.12139047E+04 E0= -.12139014E+04  d E =-.121390E+04
  25 F= -.12138967E+04 E0= -.12138933E+04  d E =-.121390E+04
  26 F= -.12138242E+04 E0= -.12138226E+04  d E =-.121382E+04
  27 F= -.12140778E+04 E0= -.12140763E+04  d E =-.121408E+04
  28 F= -.12143875E+04 E0= -.12143871E+04  d E =-.121439E+04
  29 F= -.12149769E+04 E0= -.12149769E+04  d E =-.121498E+04
  30 F= -.12152040E+04 E0= -.12152040E+04  d E =-.121520E+04
  31 F= -.12154956E+04 E0= -.12154956E+04  d E =-.121550E+04
  32 F= -.12156334E+04 E0= -.12156334E+04  d E =-.121563E+04
  33 F= -.12156759E+04 E0= -.12156759E+04  d E =-.121568E+04
  34 F= -.12157323E+04 E0= -.12157323E+04  d E =-.121573E+04
  35 F= -.12157423E+04 E0= -.12157423E+04  d E =-.121574E+04
  36 F= -.12157753E+04 E0= -.12157753E+04  d E =-.121578E+04
  37 F= -.12157852E+04 E0= -.12157852E+04  d E =-.121579E+04
  38 F= -.12157973E+04 E0= -.12157973E+04  d E =-.121580E+04
  39 F= -.12158052E+04 E0= -.12158052E+04  d E =-.121581E+04
  40 F= -.12158108E+04 E0= -.12158108E+04  d E =-.121581E+04
  41 F= -.12158142E+04 E0= -.12158142E+04  d E =-.121581E+04
  42 F= -.12158189E+04 E0= -.12158189E+04  d E =-.121582E+04
  43 F= -.12157627E+04 E0= -.12157627E+04  d E =-.121576E+04
  44 F= -.12158247E+04 E0= -.12158247E+04  d E =-.121582E+04
  45 F= -.12158230E+04 E0= -.12158230E+04  d E =-.121582E+04
  46 F= -.12158274E+04 E0= -.12158274E+04  d E =-.121583E+04
  47 F= -.12158234E+04 E0= -.12158234E+04  d E =-.121582E+04
  48 F= -.12158343E+04 E0= -.12158343E+04  d E =-.121583E+04
  49 F= -.12158276E+04 E0= -.12158276E+04  d E =-.121583E+04
  50 F= -.12158388E+04 E0= -.12158388E+04  d E =-.121584E+04
  51 F= -.12158345E+04 E0= -.12158345E+04  d E =-.121583E+04
  52 F= -.12158393E+04 E0= -.12158393E+04  d E =-.121584E+04
  53 F= -.12156493E+04 E0= -.12156493E+04  d E =-.121565E+04
  54 F= -.12158384E+04 E0= -.12158384E+04  d E =-.121584E+04
  55 F= -.12158225E+04 E0= -.12158225E+04  d E =-.121582E+04
   1 F= -.12158231E+04 E0= -.12158231E+04  d E =-.898158E-24
   1 F= -.12158395E+04 E0= -.12158395E+04  d E =-.300858E-27

       N       E                     dE             d eps       ncg     rms          rms(c)
DAV:   1    -0.121583951987E+04   -0.12158E+04   -0.37113E-04   336   0.401E-02    0.106E-02
DAV:   2    -0.121583952274E+04   -0.28713E-05   -0.72521E-05   336   0.160E-02    0.139E-02
DAV:   3    -0.121583952663E+04   -0.38884E-05   -0.23453E-05   336   0.736E-03
   1 F= -.12158395E+04 E0= -.12158395E+04  d E =-.300858E-27

  free  energy   TOTEN  =     -1215.83952663 eV
  energy  without entropy=    -1215.83952663  energy(sigma->0) =    -1215.83952663
```

At this charge every ion could keep its nominal one. It started from the perfect crystal's positions, slightly shaken. In 58 steps F fell by 9.37 eV, E0 ended at −1215.8395 eV, and the largest force ended at 0.095 eV/Å. Its electrons are even in number, and this run had no unpaired spins. The relaxation and the second sampling of k took 297 min of wall time on 16 CPU cores.

Its atoms are F 1 to 80, Sb 81 to 82, Ta 83 and Bi 84 to 95. These are the relaxed atoms nearest to the defect, and any others that moved far.

| Atom | From the defect (Å) | Offset x, y, z (Å) | Moved (Å) |
|---|---|---|---|
| F79 | 2.08 | 0.30 −1.91 0.78 | 0.16 |
| F64 | 2.11 | −1.91 −0.35 0.82 | 0.22 |
| F17 | 2.45 | 2.43 0.14 0.26 | 1.04 |
| F34 | 2.45 | −0.64 2.35 0.24 | 1.05 |
| F56 | 3.04 | −1.48 −0.72 −2.56 | 1.33 |
| F25 | 3.11 | 0.95 1.46 2.58 | 1.47 |
| F27 | 3.23 | 1.52 −2.17 −1.85 | 0.29 |
| F26 | 3.49 | 0.86 1.15 −3.19 | 0.15 |
| F36 | 3.55 | 2.04 2.90 0.14 | 0.40 |
| F73 | 3.56 | −1.92 −2.92 −0.70 | 0.15 |
| F50 | 3.56 | −3.07 1.03 −1.49 | 0.58 |
| F75 | 3.77 | −1.06 −1.58 3.26 | 0.04 |
| F71 | 3.88 | −2.37 2.14 2.20 | 0.51 |
| F21 | 4.00 | 2.92 −1.37 2.36 | 0.63 |
| F8 | 4.12 | 0.69 3.59 −1.91 | 0.34 |
| Bi85 | 4.27 | 2.08 3.07 2.14 | 0.39 |
| Bi88 | 4.31 | −1.84 3.73 1.09 | 0.51 |
| Bi89 | 4.35 | 4.18 −0.39 1.13 | 0.44 |
| F7 | 4.45 | 3.43 1.52 2.41 | 0.72 |
| F19 | 4.49 | 0.14 3.79 2.41 | 0.76 |
| Bi86 | 4.57 | −3.24 0.04 −3.22 | 0.53 |
| F20 | 4.82 | −1.34 0.64 −4.59 | 0.58 |
| F58 | 5.02 | −3.40 −2.22 −2.95 | 0.65 |
| F3 | 5.02 | 4.85 1.27 0.24 | 0.63 |

VASP's levels round the last filled one were these, in eV.

```
 k-point     1 :       0.2300    0.2700    0.2080
  band No.  band energies     occupation
    318      -2.0201      2.00000
    319      -1.9631      2.00000
    320      -1.9175      2.00000
    321      -1.8626      2.00000
    322      -1.6758      2.00000
    323      -1.6419      2.00000
    324      -0.4338      0.00000
    325      -0.0580      0.00000
    326       0.1910      0.00000
    327       0.2879      0.00000
    328       0.5789      0.00000
    329       0.7134      0.00000
```

The mean potential at the atoms differs from the perfect cell's so that +0.046 eV is added to each, and the perfect cell's highest filled level, −2.340 eV, is taken away. The shares are from VASP's projections on the atoms.

| Band | Level (eV) | Filling | Atoms spanned | Largest shares |
|---|---|---|---|---|
| 318 | 0.37 | 1.00 | 11.3 | F3 17%, F21 15%, F31 13% |
| 319 | 0.42 | 1.00 | 10.8 | F25 17%, F34 16%, F7 11% |
| 320 | 0.47 | 1.00 | 5.8 | F34 35%, F25 17%, F69 9% |
| 321 | 0.52 | 1.00 | 2.8 | F17 56%, F6 17%, F34 5% |
| 322 | 0.71 | 1.00 | 2.9 | F34 54%, F71 16%, F72 16% |
| 323 | 0.74 | 1.00 | 3.2 | F17 49%, F3 20%, F21 16% |
| 324 | 1.95 | 0.00 | 15.2 | Bi90 13%, Bi92 11%, Bi93 8% |
| 325 | 2.33 | 0.00 | 16 | Bi87 16%, Bi84 9%, F27 8% |

VASP's potentials at the atoms were these, in eV.

```
       1 -84.3509       2 -82.7619       3 -82.0064       4 -83.1378       5 -83.6278
       6 -82.2434       7 -82.8548       8 -83.0073       9 -82.3648      10 -83.5673
      11 -83.4474      12 -82.2228      13 -83.0769      14 -82.3448      15 -83.4756
      16 -82.1529      17 -81.5936      18 -84.3622      19 -82.9926      20 -83.4959
      21 -82.0941      22 -83.2105      23 -84.2877      24 -82.4232      25 -82.2266
      26 -82.9956      27 -83.5676      28 -82.1737      29 -82.4031      30 -82.3963
      31 -82.3801      32 -82.2549      33 -83.5658      34 -81.6422      35 -82.8916
      36 -83.3502      37 -82.5949      38 -83.1640      39 -82.5537      40 -83.2061
      41 -84.1124      42 -83.1138      43 -82.1711      44 -83.3116      45 -83.3674
      46 -82.4561      47 -82.2396      48 -83.3402      49 -83.6856      50 -82.3450
      51 -82.1618      52 -83.4229      53 -83.0544      54 -83.1263      55 -82.9435
      56 -82.3874      57 -82.3054      58 -83.5149      59 -82.2788      60 -84.5622
      61 -82.3588      62 -83.2858      63 -84.5208      64 -82.2772      65 -82.2192
      66 -83.3106      67 -83.4990      68 -82.3687      69 -82.3098      70 -82.3791
      71 -82.1656      72 -82.2000      73 -83.2900      74 -82.3969      75 -83.2793
      76 -82.4594      77 -83.1784      78 -82.8160      79 -82.3131      80 -83.2480
      81 -99.2240      82 -98.8572      83 -48.8297      84 -72.3553      85 -72.1956
      86 -71.6552      87 -72.6216      88 -71.4669      89 -71.3642      90 -72.6784
      91 -71.4746      92 -72.7850      93 -72.6562      94 -71.4985      95 -71.4910
```

The point-charge model gives +7.190 eV for the images. Beyond 4.75 Å the 55 far atoms' potentials differ from the model's by −0.364 V, with a scatter of 0.586 V. So E_corr = 7.190 − (−5)(−0.364) = +5.369 eV.

E_defect − E_perfect = −1215.8395 − (−1280.2849) = 64.445 eV.

With the second sampling of k the same atoms gave this.

```
   1 F= -.12158223E+04 E0= -.12158223E+04  d E =-.315184E-26
```

There the difference is −1215.8222 − (−1280.2689) = 64.447 eV. The error bar is √(0.001² + 2.929² + 0.002²), which is rounded to 2.93 eV.

Against the pure elements, with E_F = 0, E_f = 64.445 + (5.369) + (−48.415) + (−5)(−3.459) = 38.70 ± 2.93 eV. It becomes 38.70 + (−20.43) = 18.27 eV when F-rich and 38.70 + (−19.28) = 19.41 eV when F-poor.

##### Its transition levels

Its lowest states cross where E_F = (28.41 − (25.22))/1 = 3.19 eV, from −1 to −2 and E_F = (38.70 − (28.41))/3 = 3.43 eV, from −2 to −5.

#### The Ta interstitial, from void 3

##### Charge +5

VASP printed this energy after each step of the relaxation, in eV, and then these last iterations.

```
   1 F= -.13361607E+04 E0= -.13361467E+04  d E =-.279359E-01
   1 F= -.13375635E+04 E0= -.13375540E+04  d E =-.133756E+04
   2 F= -.13383316E+04 E0= -.13383281E+04  d E =-.133833E+04
   3 F= -.13385844E+04 E0= -.13385830E+04  d E =-.133858E+04
   4 F= -.13389961E+04 E0= -.13389961E+04  d E =-.133900E+04
   5 F= -.13395160E+04 E0= -.13395160E+04  d E =-.133952E+04
   6 F= -.13395404E+04 E0= -.13395404E+04  d E =-.133954E+04
   7 F= -.13399503E+04 E0= -.13399503E+04  d E =-.133995E+04
   8 F= -.13400690E+04 E0= -.13400690E+04  d E =-.134007E+04
   9 F= -.13402276E+04 E0= -.13402276E+04  d E =-.134023E+04
  10 F= -.13402847E+04 E0= -.13402847E+04  d E =-.134028E+04
  11 F= -.13404104E+04 E0= -.13404104E+04  d E =-.134041E+04
  12 F= -.13404384E+04 E0= -.13404384E+04  d E =-.134044E+04
  13 F= -.13405120E+04 E0= -.13405120E+04  d E =-.134051E+04
  14 F= -.13405380E+04 E0= -.13405380E+04  d E =-.134054E+04
  15 F= -.13405781E+04 E0= -.13405781E+04  d E =-.134058E+04
  16 F= -.13405615E+04 E0= -.13405615E+04  d E =-.134056E+04
  17 F= -.13406524E+04 E0= -.13406524E+04  d E =-.134065E+04
  18 F= -.13406631E+04 E0= -.13406631E+04  d E =-.134066E+04
  19 F= -.13406882E+04 E0= -.13406882E+04  d E =-.134069E+04
  20 F= -.13406995E+04 E0= -.13406995E+04  d E =-.134070E+04
  21 F= -.13407108E+04 E0= -.13407108E+04  d E =-.134071E+04
  22 F= -.13407164E+04 E0= -.13407164E+04  d E =-.134072E+04
  23 F= -.13407280E+04 E0= -.13407280E+04  d E =-.134073E+04
  24 F= -.13407383E+04 E0= -.13407383E+04  d E =-.134074E+04
  25 F= -.13407425E+04 E0= -.13407425E+04  d E =-.134074E+04
  26 F= -.13407482E+04 E0= -.13407482E+04  d E =-.134075E+04
  27 F= -.13406419E+04 E0= -.13406419E+04  d E =-.134064E+04
  28 F= -.13407569E+04 E0= -.13407569E+04  d E =-.134076E+04
  29 F= -.13406985E+04 E0= -.13406985E+04  d E =-.134070E+04
  30 F= -.13407661E+04 E0= -.13407661E+04  d E =-.134077E+04
  31 F= -.13407162E+04 E0= -.13407162E+04  d E =-.134072E+04
  32 F= -.13407731E+04 E0= -.13407731E+04  d E =-.134077E+04
  33 F= -.13407134E+04 E0= -.13407134E+04  d E =-.134071E+04
  34 F= -.13407789E+04 E0= -.13407789E+04  d E =-.134078E+04
  35 F= -.13407334E+04 E0= -.13407334E+04  d E =-.134073E+04
  36 F= -.13407832E+04 E0= -.13407832E+04  d E =-.134078E+04
  37 F= -.13407656E+04 E0= -.13407656E+04  d E =-.134077E+04
  38 F= -.13407876E+04 E0= -.13407876E+04  d E =-.134079E+04
  39 F= -.13407904E+04 E0= -.13407904E+04  d E =-.134079E+04
  40 F= -.13407196E+04 E0= -.13407196E+04  d E =-.134072E+04
  41 F= -.13408018E+04 E0= -.13408018E+04  d E =-.134080E+04
  42 F= -.13407942E+04 E0= -.13407942E+04  d E =-.134079E+04
  43 F= -.13408085E+04 E0= -.13408085E+04  d E =-.134081E+04
  44 F= -.13408101E+04 E0= -.13408101E+04  d E =-.134081E+04
  45 F= -.13408033E+04 E0= -.13408033E+04  d E =-.134080E+04
  46 F= -.13408136E+04 E0= -.13408136E+04  d E =-.134081E+04
  47 F= -.13406403E+04 E0= -.13406403E+04  d E =-.134064E+04
  48 F= -.13408148E+04 E0= -.13408148E+04  d E =-.134081E+04
  49 F= -.13407310E+04 E0= -.13407310E+04  d E =-.134073E+04
  50 F= -.13408115E+04 E0= -.13408115E+04  d E =-.134081E+04
  51 F= -.13408083E+04 E0= -.13408083E+04  d E =-.134081E+04
   1 F= -.13408136E+04 E0= -.13408136E+04  d E =-.484877E-33

       N       E                     dE             d eps       ncg     rms          rms(c)
DAV:   1    -0.134081359881E+04   -0.13408E+04   -0.21221E-04   368   0.315E-02    0.127E-02
DAV:   2    -0.134081360424E+04   -0.54379E-05   -0.47682E-05   368   0.129E-02    0.156E-02
DAV:   3    -0.134081360657E+04   -0.23302E-05   -0.15668E-05   344   0.605E-03
   1 F= -.13408136E+04 E0= -.13408136E+04  d E =-.484877E-33

  free  energy   TOTEN  =     -1340.81360657 eV
  energy  without entropy=    -1340.81360657  energy(sigma->0) =    -1340.81360657
```

At this charge every ion could keep its nominal one. It started from PET-MAD's structure, slightly shaken. In 53 steps F fell by 4.65 eV, E0 ended at −1340.8136 eV, and the largest force ended at 0.128 eV/Å. Its electrons are even in number, and this run had no unpaired spins. The relaxation and the second sampling of k took 230 min of wall time on 16 CPU cores.

Its atoms are F 1 to 80, Sb 81 to 82, Ta 83 to 85 and Bi 86 to 97. These are the relaxed atoms nearest to the defect, and any others that moved far.

| Atom | From the defect (Å) | Offset x, y, z (Å) | Moved (Å) |
|---|---|---|---|
| Ta85 (the defect's) | 0.00 | 0.00 0.00 0.00 |  |
| F9 | 1.83 | 0.30 −1.74 0.51 | 0.27 |
| F28 | 1.84 | 1.72 0.33 −0.57 | 0.22 |
| F12 | 1.86 | 0.42 0.69 1.68 | 0.19 |
| F21 | 2.00 | −0.22 −0.61 −1.89 | 0.42 |
| F7 | 2.02 | −0.60 1.81 −0.66 | 0.15 |
| F13 | 2.08 | −1.98 −0.28 0.60 | 0.22 |
| F25 | 3.35 | −2.77 0.64 −1.77 | 0.29 |
| F51 | 3.36 | −0.54 −1.30 3.05 | 0.56 |
| F15 | 3.36 | −1.76 2.30 1.70 | 0.20 |
| F2 | 3.43 | 1.85 −2.15 −1.93 | 0.16 |
| F20 | 3.46 | 2.62 −0.94 2.07 | 0.33 |
| F30 | 3.49 | −2.11 −2.68 −0.73 | 0.19 |
| F3 | 3.51 | 1.12 1.20 −3.11 | 0.39 |
| Bi91 | 3.81 | 1.61 −0.70 −3.38 | 1.12 |
| Bi88 | 4.14 | 1.33 −1.38 3.67 | 1.42 |
| F58 | 4.61 | 1.39 −3.27 2.94 | 0.33 |
| F6 | 4.88 | 0.31 −1.42 −4.66 | 0.87 |
| F50 | 4.96 | 1.57 0.27 4.70 | 0.87 |
| F33 | 5.72 | 2.84 −2.28 −4.41 | 0.60 |
| F10 | 5.82 | 2.22 0.39 −5.36 | 0.59 |
| F64 | 5.85 | −5.19 −0.01 −2.69 | 0.31 |
| F18 | 5.87 | −1.92 4.84 2.69 | 0.31 |
| F40 | 5.87 | 0.07 2.16 −5.46 | 0.37 |

VASP's levels round the last filled one were these, in eV.

```
 k-point     1 :       0.2300    0.2700    0.2080
  band No.  band energies     occupation
    324      -2.0304      2.00000
    325      -2.0137      2.00000
    326      -2.0075      2.00000
    327      -1.9656      2.00000
    328      -1.9452      2.00000
    329      -1.8747      2.00000
    330      -0.3756      0.00000
    331      -0.2296      0.00000
    332       0.1484      0.00000
    333       0.3176      0.00000
    334       0.6357      0.00000
    335       0.7927      0.00000
```

The mean potential at the atoms differs from the perfect cell's so that −0.054 eV is added to each, and the perfect cell's highest filled level, −2.340 eV, is taken away. The shares are from VASP's projections on the atoms.

| Band | Level (eV) | Filling | Atoms spanned | Largest shares |
|---|---|---|---|---|
| 324 | 0.26 | 1.00 | 13 | F72 16%, F8 12%, F44 12% |
| 325 | 0.27 | 1.00 | 13.1 | F44 21%, F22 10%, F11 9% |
| 326 | 0.28 | 1.00 | 13.9 | F53 18%, F78 13%, F22 7% |
| 327 | 0.32 | 1.00 | 13.3 | F53 17%, F59 13%, F70 9% |
| 328 | 0.34 | 1.00 | 12.6 | F59 19%, F70 11%, F53 11% |
| 329 | 0.41 | 1.00 | 6.3 | F78 32%, F62 18%, F35 12% |
| 330 | 1.91 | 0.00 | 17.2 | Bi91 16%, F6 10%, F3 8% |
| 331 | 2.06 | 0.00 | 16.2 | Bi88 16%, F50 9%, F51 9% |

VASP's potentials at the atoms were these, in eV.

```
       1 -83.2678       2 -83.5144       3 -82.8352       4 -82.0734       5 -82.4115
       6 -83.1635       7 -83.8773       8 -82.1619       9 -83.2068      10 -83.4549
      11 -82.5590      12 -83.2053      13 -84.0158      14 -82.4143      15 -82.4483
      16 -82.0472      17 -83.2413      18 -83.7395      19 -82.6624      20 -83.6772
      21 -83.2968      22 -81.9763      23 -83.1404      24 -83.6156      25 -83.3204
      26 -82.3167      27 -82.3592      28 -83.2131      29 -82.3568      30 -82.4077
      31 -82.0512      32 -82.1311      33 -83.5195      34 -82.9943      35 -82.1756
      36 -83.0180      37 -83.0420      38 -82.3902      39 -82.9975      40 -82.4645
      41 -83.0847      42 -83.7224      43 -82.8848      44 -82.0520      45 -82.3296
      46 -83.7358      47 -82.3617      48 -82.4628      49 -82.7360      50 -83.2707
      51 -83.0489      52 -82.8843      53 -81.9657      54 -82.9147      55 -82.4131
      56 -83.9669      57 -82.8449      58 -84.0352      59 -82.0964      60 -83.7284
      61 -82.9019      62 -82.2017      63 -83.5353      64 -83.7505      65 -82.0339
      66 -82.6578      67 -82.3888      68 -82.9514      69 -82.2657      70 -82.2358
      71 -82.0758      72 -81.9870      73 -82.4447      74 -82.4637      75 -82.6649
      76 -82.4860      77 -83.3913      78 -81.9583      79 -83.3857      80 -82.5543
      81 -98.6513      82 -97.9411      83 -49.6480      84 -48.7782      85 -49.8711
      86 -71.4108      87 -72.0278      88 -72.4455      89 -71.2236      90 -71.1645
      91 -72.3271      92 -71.7307      93 -71.3954      94 -71.9605      95 -71.3449
      96 -71.3050      97 -72.1114
```

F56, 5.9 Å away, lies 1.8 V from the far atoms' median. So the alignment leaves out Ta83, F56 and F64.

The point-charge model gives +7.190 eV for the images. Beyond 4.75 Å the 53 remaining far atoms' potentials differ from the model's by +0.290 V, with a scatter of 0.459 V. So E_corr = 7.190 − (+5)(0.290) = +5.737 eV.

E_defect − E_perfect = −1340.8136 − (−1280.2849) = −60.529 eV.

With the second sampling of k the same atoms gave this.

```
   1 F= -.13407932E+04 E0= -.13407932E+04  d E =-.131109E-37
```

There the difference is −1340.7932 − (−1280.2689) = −60.524 eV. The error bar is √(0.004² + 2.294² + 0.007²), which is rounded to 2.30 eV.

Against the pure elements, with E_F = 0, E_f = −60.529 + (5.737) − (−48.415) + (+5)(−3.459) = −23.67 ± 2.30 eV. It becomes −23.67 − (−20.43) = −3.25 eV when F-rich and −23.67 − (−19.28) = −4.39 eV when F-poor.

##### Charge +4

VASP printed this energy after each step of the relaxation, in eV, and then these last iterations.

```
   1 F= -.13370354E+04 E0= -.13370304E+04  d E =-.987884E-02  mag=     1.0000
   1 F= -.13386014E+04 E0= -.13385957E+04  d E =-.133860E+04  mag=     1.0000
   2 F= -.13396822E+04 E0= -.13396788E+04  d E =-.133968E+04  mag=     1.0000
   3 F= -.13400043E+04 E0= -.13400043E+04  d E =-.134000E+04  mag=     1.0000
   4 F= -.13406579E+04 E0= -.13406579E+04  d E =-.134066E+04  mag=     1.0000
   5 F= -.13408294E+04 E0= -.13408294E+04  d E =-.134083E+04  mag=     1.0000
   6 F= -.13409499E+04 E0= -.13409499E+04  d E =-.134095E+04  mag=     1.0000
   7 F= -.13410939E+04 E0= -.13410939E+04  d E =-.134109E+04  mag=     1.0000
   8 F= -.13411588E+04 E0= -.13411588E+04  d E =-.134116E+04  mag=     1.0000
   9 F= -.13412211E+04 E0= -.13412211E+04  d E =-.134122E+04  mag=     1.0000
  10 F= -.13412687E+04 E0= -.13412687E+04  d E =-.134127E+04  mag=     1.0000
  11 F= -.13413005E+04 E0= -.13413005E+04  d E =-.134130E+04  mag=     1.0000
  12 F= -.13413373E+04 E0= -.13413373E+04  d E =-.134134E+04  mag=     1.0000
  13 F= -.13413652E+04 E0= -.13413652E+04  d E =-.134137E+04  mag=     1.0000
  14 F= -.13413981E+04 E0= -.13413981E+04  d E =-.134140E+04  mag=     1.0000
  15 F= -.13414232E+04 E0= -.13414232E+04  d E =-.134142E+04  mag=     1.0000
  16 F= -.13414519E+04 E0= -.13414519E+04  d E =-.134145E+04  mag=     1.0000
  17 F= -.13414748E+04 E0= -.13414748E+04  d E =-.134147E+04  mag=     1.0000
  18 F= -.13415101E+04 E0= -.13415101E+04  d E =-.134151E+04  mag=     1.0000
  19 F= -.13415448E+04 E0= -.13415448E+04  d E =-.134154E+04  mag=     1.0000
  20 F= -.13415656E+04 E0= -.13415656E+04  d E =-.134157E+04  mag=     1.0000
  21 F= -.13415791E+04 E0= -.13415791E+04  d E =-.134158E+04  mag=     1.0000
  22 F= -.13415861E+04 E0= -.13415861E+04  d E =-.134159E+04  mag=     1.0000
  23 F= -.13415965E+04 E0= -.13415965E+04  d E =-.134160E+04  mag=     1.0000
  24 F= -.13416077E+04 E0= -.13416077E+04  d E =-.134161E+04  mag=     1.0000
  25 F= -.13416113E+04 E0= -.13416113E+04  d E =-.134161E+04  mag=     1.0000
  26 F= -.13416184E+04 E0= -.13416184E+04  d E =-.134162E+04  mag=     1.0000
  27 F= -.13416184E+04 E0= -.13416184E+04  d E =-.134162E+04  mag=     1.0000
  28 F= -.13416199E+04 E0= -.13416199E+04  d E =-.134162E+04  mag=     1.0000
  29 F= -.13406167E+04 E0= -.13406167E+04  d E =-.134062E+04  mag=     1.0000
  30 F= -.13415802E+04 E0= -.13415802E+04  d E =-.134158E+04  mag=     1.0000
  31 F= -.13416142E+04 E0= -.13416142E+04  d E =-.134161E+04  mag=     1.0000
  32 F= -.13416162E+04 E0= -.13416162E+04  d E =-.134162E+04  mag=     1.0000
  33 F= -.13416194E+04 E0= -.13416194E+04  d E =-.134162E+04  mag=     1.0000
   1 F= -.13416197E+04 E0= -.13416197E+04  d E =-.166568E-11  mag=     1.0000

       N       E                     dE             d eps       ncg     rms          rms(c)
DAV:   1    -0.134161965944E+04   -0.13416E+04   -0.78438E-06   688   0.427E-03    0.248E-03
DAV:   2    -0.134161965973E+04   -0.28715E-06   -0.17898E-06   688   0.222E-03    0.281E-03
DAV:   3    -0.134161965973E+04   -0.79817E-08   -0.59213E-07   688   0.109E-03
   1 F= -.13416197E+04 E0= -.13416197E+04  d E =-.166568E-11  mag=     1.0000

  free  energy   TOTEN  =     -1341.61965973 eV
  energy  without entropy=    -1341.61965973  energy(sigma->0) =    -1341.61965973
```

It has 1 electron more than the nominal charges would give. It started from PET-MAD's structure, with the bonds round one or two ions bent to hold the extra charge, slightly shaken. In 35 steps F fell by 4.58 eV, E0 ended at −1341.6197 eV, and the largest force ended at 0.135 eV/Å. The cell's moment is 1.00 μB. The relaxation and the second sampling of k took 177 min of wall time on 16 CPU cores.

Its atoms are F 1 to 80, Sb 81 to 82, Ta 83 to 85 and Bi 86 to 97. These are the relaxed atoms nearest to the defect, and any others that moved far or hold much spin, with the moments that VASP found in their spheres.

| Atom | From the defect (Å) | Offset x, y, z (Å) | Moved (Å) | Moment (μB) |
|---|---|---|---|---|
| Ta85 (the defect's) | 0.00 | 0.00 0.00 0.00 |  | 0.00 |
| F9 | 1.82 | 0.53 −1.69 0.43 | 0.44 | 0.00 |
| F12 | 1.86 | 0.84 0.71 1.50 | 0.50 | 0.00 |
| F13 | 1.95 | −1.82 −0.20 0.68 | 0.27 | 0.00 |
| F21 | 1.98 | −0.25 −0.53 −1.89 | 0.32 | 0.00 |
| F28 | 1.99 | 1.74 0.34 −0.91 | 0.58 | 0.00 |
| F7 | 2.00 | −0.44 1.87 −0.54 | 0.22 | 0.00 |
| F51 | 3.18 | −0.43 −1.10 2.96 | 0.58 | 0.35 |
| F30 | 3.19 | −1.86 −2.49 −0.71 | 0.32 | 0.00 |
| F15 | 3.26 | −1.34 2.25 1.94 | 0.46 | 0.00 |
| F25 | 3.35 | −2.74 0.79 −1.75 | 0.13 | 0.00 |
| F2 | 3.48 | 2.04 −2.03 −1.95 | 0.30 | 0.00 |
| Bi91 | 3.53 | 1.71 −0.32 −3.07 | 0.86 | 0.00 |
| F3 | 3.63 | 0.96 1.50 −3.16 | 0.34 | 0.00 |
| F4 | 4.05 | −0.75 −3.63 1.63 | 0.34 | 0.00 |
| Bi88 | 4.14 | 1.44 −0.71 3.82 | 1.32 | 0.16 |
| F35 | 4.30 | 4.22 −0.82 −0.22 | 0.38 | 0.01 |
| F80 | 4.43 | −0.09 1.15 4.28 | 0.63 | 0.01 |
| F17 | 4.46 | −1.64 0.22 −4.14 | 0.46 | 0.00 |
| F62 | 4.51 | 2.57 1.50 3.39 | 0.53 | 0.01 |
| F79 | 4.54 | −3.04 −1.54 −2.99 | 0.32 | 0.00 |
| F78 | 4.64 | 4.21 1.44 1.31 | 0.47 | 0.00 |
| F6 | 4.74 | 0.85 −1.45 −4.43 | 0.69 | 0.00 |
| Bi92 | 4.89 | −1.00 2.93 3.78 | 0.37 | 0.00 |
| F50 | 6.04 | 2.36 0.14 5.56 | 1.45 | 0.18 |

These pairs are much closer than any of their kind in the perfect crystal: Bi–Ta at 3.53 Å.

VASP's levels round the last filled one were these, in eV.

```
 spin component 1
 k-point     1 :       0.2300    0.2700    0.2080
  band No.  band energies     occupation
    325      -2.0444      1.00000
    326      -2.0258      1.00000
    327      -2.0079      1.00000
    328      -1.9825      1.00000
    329      -1.8868      1.00000
    330      -1.7750      1.00000
    331      -0.3036      0.00000
    332       0.2177      0.00000
    333       0.3609      0.00000
    334       0.6089      0.00000
    335       0.8190      0.00000
    336       0.9053      0.00000
 spin component 2
 k-point     1 :       0.2300    0.2700    0.2080
  band No.  band energies     occupation
    324      -2.0462      1.00000
    325      -2.0300      1.00000
    326      -2.0196      1.00000
    327      -2.0019      1.00000
    328      -1.9788      1.00000
    329      -1.8835      1.00000
    330      -0.9222      0.00000
    331      -0.3012      0.00000
    332       0.2282      0.00000
    333       0.3695      0.00000
    334       0.6333      0.00000
    335       0.8256      0.00000
```

The mean potential at the atoms differs from the perfect cell's so that −0.096 eV is added to each, and the perfect cell's highest filled level, −2.340 eV, is taken away. The shares are from VASP's projections on the atoms.

| Spin | Band | Level (eV) | Filling | Atoms spanned | Largest shares |
|---|---|---|---|---|---|
| up | 325 | 0.20 | 1.00 | 8 | F22 31%, F31 12%, F38 6% |
| up | 326 | 0.22 | 1.00 | 11.4 | F31 22%, F32 12%, F22 7% |
| up | 327 | 0.24 | 1.00 | 16.5 | F22 13%, F31 12%, F48 10% |
| up | 328 | 0.26 | 1.00 | 6.2 | F31 32%, F29 17%, F30 14% |
| up | 329 | 0.36 | 1.00 | 3.4 | F32 47%, F59 25%, F27 8% |
| up | 330 | 0.47 | 1.00 | 10.1 | Bi88 22%, F51 14%, F50 13% |
| up | 331 | 1.94 | 0.00 | 8.2 | Bi91 26%, F6 14%, F3 14% |
| down | 324 | 0.20 | 1.00 | 12.5 | F22 24%, F32 6%, F65 6% |
| down | 325 | 0.21 | 1.00 | 17.2 | F31 14%, F34 10%, F50 7% |
| down | 326 | 0.22 | 1.00 | 18 | F31 12%, F32 11%, F22 10% |
| down | 327 | 0.24 | 1.00 | 18.7 | F31 13%, F22 9%, F59 9% |
| down | 328 | 0.26 | 1.00 | 6.5 | F31 31%, F29 16%, F30 15% |
| down | 329 | 0.36 | 1.00 | 3.4 | F32 47%, F59 26%, F27 9% |
| down | 330 | 1.32 | 0.00 | 5.5 | F51 31%, Bi88 23%, F50 16% |
| down | 331 | 1.94 | 0.00 | 8.2 | Bi91 26%, F6 14%, F3 14% |

VASP's potentials at the atoms were these, in eV.

```
       1 -82.8782       2 -83.4687       3 -83.1268       4 -82.2203       5 -82.3710
       6 -83.1790       7 -83.9989       8 -82.9664       9 -83.6230      10 -83.4526
      11 -82.6075      12 -83.8426      13 -84.6676      14 -82.4644      15 -82.4140
      16 -82.1216      17 -82.6283      18 -83.4538      19 -82.6656      20 -83.2803
      21 -83.9600      22 -81.9995      23 -83.2060      24 -83.7952      25 -82.5452
      26 -82.3018      27 -82.3420      28 -83.8296      29 -82.1630      30 -82.1680
      31 -81.8866      32 -81.9297      33 -82.6570      34 -82.6093      35 -82.2648
      36 -82.8610      37 -83.1446      38 -82.3020      39 -83.0571      40 -82.2460
      41 -83.1742      42 -83.6227      43 -82.6553      44 -82.1044      45 -82.4354
      46 -83.3706      47 -82.2657      48 -82.2780      49 -82.7549      50 -83.0331
      51 -82.6194      52 -82.6651      53 -82.0352      54 -82.9753      55 -82.4503
      56 -82.8607      57 -83.0020      58 -83.0872      59 -82.1045      60 -83.8702
      61 -82.6887      62 -82.9556      63 -82.7146      64 -83.4718      65 -82.0910
      66 -82.5522      67 -82.3572      68 -82.6721      69 -82.3455      70 -82.3825
      71 -82.2062      72 -82.0765      73 -82.4892      74 -82.5701      75 -82.4782
      76 -82.5348      77 -83.3348      78 -82.8081      79 -82.6403      80 -82.8502
      81 -98.4821      82 -98.1100      83 -49.3041      84 -48.8763      85 -50.4517
      86 -71.5118      87 -71.9806      88 -71.9239      89 -71.2895      90 -71.3072
      91 -72.4730      92 -71.5878      93 -71.4300      94 -71.9286      95 -71.6303
      96 -71.0974      97 -71.8783
```

The point-charge model gives +4.601 eV for the images. Beyond 4.75 Å the 56 far atoms' potentials differ from the model's by +0.163 V, with a scatter of 0.354 V. So E_corr = 4.601 − (+4)(0.163) = +3.951 eV.

E_defect − E_perfect = −1341.6197 − (−1280.2849) = −61.335 eV.

With the second sampling of k the same atoms gave this.

```
   1 F= -.13416044E+04 E0= -.13416044E+04  d E =-.482457E-11  mag=     1.0000
```

There the difference is −1341.6044 − (−1280.2689) = −61.335 eV. The error bar is √(0.001² + 1.415² + 0.006²), which is rounded to 1.42 eV.

Against the pure elements, with E_F = 0, E_f = −61.335 + (3.951) − (−48.415) + (+4)(−3.459) = −22.81 ± 1.42 eV. It becomes −22.81 − (−20.43) = −2.38 eV when F-rich and −22.81 − (−19.28) = −3.52 eV when F-poor.

##### Charge +3

VASP printed this energy after each step of the relaxation, in eV, and then these last iterations.

```
   1 F= -.13401524E+04 E0= -.13401452E+04  d E =-.143107E-01
   1 F= -.13411029E+04 E0= -.13411001E+04  d E =-.134110E+04
   2 F= -.13416532E+04 E0= -.13416524E+04  d E =-.134165E+04
   3 F= -.13419103E+04 E0= -.13419103E+04  d E =-.134191E+04
   4 F= -.13422445E+04 E0= -.13422445E+04  d E =-.134224E+04
   5 F= -.13426657E+04 E0= -.13426657E+04  d E =-.134267E+04
   6 F= -.13428740E+04 E0= -.13428740E+04  d E =-.134287E+04
   7 F= -.13430450E+04 E0= -.13430450E+04  d E =-.134304E+04
   8 F= -.13433286E+04 E0= -.13433286E+04  d E =-.134333E+04
   9 F= -.13434238E+04 E0= -.13434238E+04  d E =-.134342E+04
  10 F= -.13435041E+04 E0= -.13435041E+04  d E =-.134350E+04
  11 F= -.13434539E+04 E0= -.13434539E+04  d E =-.134345E+04
  12 F= -.13436129E+04 E0= -.13436129E+04  d E =-.134361E+04
  13 F= -.13436626E+04 E0= -.13436626E+04  d E =-.134366E+04
  14 F= -.13436997E+04 E0= -.13436997E+04  d E =-.134370E+04
  15 F= -.13437198E+04 E0= -.13437198E+04  d E =-.134372E+04
  16 F= -.13437384E+04 E0= -.13437384E+04  d E =-.134374E+04
  17 F= -.13437463E+04 E0= -.13437463E+04  d E =-.134375E+04
  18 F= -.13437541E+04 E0= -.13437541E+04  d E =-.134375E+04
  19 F= -.13437573E+04 E0= -.13437573E+04  d E =-.134376E+04
  20 F= -.13437628E+04 E0= -.13437628E+04  d E =-.134376E+04
  21 F= -.13437663E+04 E0= -.13437663E+04  d E =-.134377E+04
  22 F= -.13437701E+04 E0= -.13437701E+04  d E =-.134377E+04
  23 F= -.13437730E+04 E0= -.13437730E+04  d E =-.134377E+04
  24 F= -.13437765E+04 E0= -.13437765E+04  d E =-.134378E+04
  25 F= -.13437788E+04 E0= -.13437788E+04  d E =-.134378E+04
   1 F= -.13437804E+04 E0= -.13437804E+04  d E =-.191809E-13
   1 F= -.13435504E+04 E0= -.13435504E+04  d E =-.176997E-11
   1 F= -.13437753E+04 E0= -.13437753E+04  d E =-.118400E-14
   1 F= -.13437813E+04 E0= -.13437813E+04  d E =-.241744E-14

       N       E                     dE             d eps       ncg     rms          rms(c)
...
DAV:   4    -0.134378979806E+04   -0.17326E-01   -0.48806E-01   712   0.161E+00    0.810E-01
DAV:   5    -0.134378286845E+04    0.69296E-02   -0.68608E-02   720   0.800E-01    0.284E-01
DAV:   6    -0.134378229770E+04    0.57075E-03   -0.72582E-03   728   0.222E-01    0.215E-01
DAV:   7    -0.134378149212E+04    0.80557E-03   -0.26082E-03   840   0.239E-01    0.784E-02
DAV:   8    -0.134378140888E+04    0.83238E-04   -0.30463E-03   864   0.248E-01    0.984E-02
DAV:   9    -0.134378133016E+04    0.78721E-04   -0.97827E-04   608   0.924E-02
   1 F= -.13437813E+04 E0= -.13437813E+04  d E =-.241744E-14

  free  energy   TOTEN  =     -1343.78133016 eV
  energy  without entropy=    -1343.78133016  energy(sigma->0) =    -1343.78133016
```

It has 2 electrons more than the nominal charges would give. It started from PET-MAD's structure, slightly shaken. In 30 steps F fell by 3.63 eV, E0 ended at −1343.7813 eV, and the largest force ended at 0.090 eV/Å. Its electrons are even in number, and this run had no unpaired spins. The relaxation and the second sampling of k took 64 min of wall time on 16 CPU cores.

Its atoms are F 1 to 80, Sb 81 to 82, Ta 83 to 85 and Bi 86 to 97. These are the relaxed atoms nearest to the defect, and any others that moved far.

| Atom | From the defect (Å) | Offset x, y, z (Å) | Moved (Å) |
|---|---|---|---|
| Ta85 (the defect's) | 0.00 | 0.00 0.00 0.00 |  |
| F9 | 1.83 | 0.78 −1.66 −0.11 | 0.43 |
| F12 | 1.87 | 1.19 0.93 1.11 | 0.56 |
| F51 | 1.92 | −0.47 −0.66 1.74 | 1.32 |
| F13 | 1.99 | −1.98 −0.11 −0.04 | 0.53 |
| F7 | 2.05 | −0.34 1.81 −0.88 | 0.22 |
| F21 | 2.12 | −0.30 −0.48 −2.05 | 0.19 |
| F28 | 2.17 | 1.78 0.38 −1.18 | 0.41 |
| F15 | 2.89 | −1.27 2.15 1.46 | 0.56 |
| F30 | 3.35 | −1.85 −2.58 −1.08 | 0.19 |
| Bi91 | 3.53 | 1.55 −0.30 −3.15 | 0.43 |
| F20 | 3.56 | 3.08 −0.83 1.60 | 0.10 |
| Bi88 | 3.77 | 1.55 −0.59 3.38 | 1.44 |
| F2 | 3.78 | 2.10 −2.11 −2.34 | 0.17 |
| F4 | 3.81 | −0.67 −3.55 1.22 | 0.32 |
| F80 | 3.96 | −0.14 1.13 3.79 | 0.57 |
| F62 | 4.36 | 2.74 1.54 3.02 | 0.45 |
| F35 | 4.41 | 4.27 −0.81 −0.72 | 0.38 |
| Bi92 | 4.52 | −0.98 2.95 3.28 | 0.36 |
| F78 | 4.59 | 4.27 1.46 0.84 | 0.48 |
| F17 | 4.76 | −1.55 0.19 −4.49 | 0.40 |
| Bi95 | 5.03 | 3.21 3.28 2.05 | 0.61 |
| F6 | 5.06 | 1.04 −1.25 −4.80 | 0.39 |
| F48 | 5.38 | −2.88 2.58 3.74 | 0.53 |

These pairs are much closer than any of their kind in the perfect crystal: Bi–Ta at 3.53 Å and Sb–Ta at 3.90 Å.

VASP's levels round the last filled one were these, in eV.

```
 k-point     1 :       0.2300    0.2700    0.2080
  band No.  band energies     occupation
    325      -2.0577      2.00000
    326      -2.0393      2.00000
    327      -2.0210      2.00000
    328      -2.0015      2.00000
    329      -1.9856      2.00000
    330      -1.8766      2.00000
    331       0.0716      0.00000
    332       0.2713      0.00000
    333       0.3705      0.00000
    334       0.6761      0.00000
    335       0.9029      0.00000
    336       0.9430      0.00000
```

The mean potential at the atoms differs from the perfect cell's so that −0.145 eV is added to each, and the perfect cell's highest filled level, −2.340 eV, is taken away. The shares are from VASP's projections on the atoms.

| Band | Level (eV) | Filling | Atoms spanned | Largest shares |
|---|---|---|---|---|
| 325 | 0.14 | 1.00 | 17.1 | F31 15%, F30 10%, F29 8% |
| 326 | 0.16 | 1.00 | 20.1 | F71 13%, F72 11%, F47 7% |
| 327 | 0.17 | 1.00 | 13.9 | F59 17%, F32 14%, F53 7% |
| 328 | 0.19 | 1.00 | 13.6 | F22 19%, F52 12%, F59 9% |
| 329 | 0.21 | 1.00 | 12.6 | F38 19%, F66 11%, F22 10% |
| 330 | 0.32 | 1.00 | 5.7 | F34 33%, F17 18%, F50 17% |
| 331 | 2.27 | 0.00 | 9.1 | Bi91 25%, F6 13%, F3 12% |

VASP's potentials at the atoms were these, in eV.

```
       1 -82.9438       2 -83.5561       3 -82.9792       4 -82.2903       5 -82.5428
       6 -83.1207       7 -83.7277       8 -83.1162       9 -83.3203      10 -82.6379
      11 -82.3308      12 -83.5593      13 -84.3728      14 -82.4840      15 -82.6729
      16 -82.1190      17 -82.4003      18 -83.2123      19 -82.6334      20 -83.0996
      21 -83.7408      22 -82.0245      23 -83.2227      24 -83.5560      25 -82.5753
      26 -82.2254      27 -82.3538      28 -83.7316      29 -82.2848      30 -82.2697
      31 -82.0117      32 -82.0982      33 -82.5210      34 -82.3627      35 -82.2670
      36 -82.8895      37 -83.1612      38 -82.1918      39 -83.0707      40 -82.2727
      41 -83.2434      42 -83.5174      43 -82.4889      44 -82.1161      45 -82.4328
      46 -83.2315      47 -82.2786      48 -82.2501      49 -82.5833      50 -82.6491
      51 -83.0600      52 -82.2415      53 -82.0678      54 -83.0408      55 -82.5104
      56 -82.8113      57 -82.9382      58 -82.9726      59 -82.1626      60 -83.6975
      61 -82.5882      62 -83.1325      63 -82.5960      64 -83.2865      65 -82.0810
      66 -82.3809      67 -82.4678      68 -82.6083      69 -82.3377      70 -82.3577
      71 -82.0857      72 -82.0631      73 -82.5187      74 -82.6157      75 -82.3996
      76 -82.4772      77 -83.3792      78 -82.8840      79 -82.7653      80 -82.8129
      81 -98.3455      82 -98.1159      83 -49.1638      84 -48.9037      85 -50.2090
      86 -71.5777      87 -72.0020      88 -71.8255      89 -71.3296      90 -71.2942
      91 -72.3138      92 -71.6243      93 -71.4677      94 -71.5647      95 -71.7983
      96 -71.2496      97 -71.7876
```

The point-charge model gives +2.588 eV for the images. Beyond 4.75 Å the 59 far atoms' potentials differ from the model's by +0.008 V, with a scatter of 0.279 V. So E_corr = 2.588 − (+3)(0.008) = +2.564 eV.

E_defect − E_perfect = −1343.7813 − (−1280.2849) = −63.496 eV.

With the second sampling of k the same atoms gave this.

```
   1 F= -.13437692E+04 E0= -.13437692E+04  d E =-.129520E-27
```

There the difference is −1343.7692 − (−1280.2689) = −63.500 eV. The error bar is √(0.004² + 0.837² + 0.001²), which is rounded to 0.84 eV.

Against the pure elements, with E_F = 0, E_f = −63.496 + (2.564) − (−48.415) + (+3)(−3.459) = −22.90 ± 0.84 eV. It becomes −22.90 − (−20.43) = −2.47 eV when F-rich and −22.90 − (−19.28) = −3.61 eV when F-poor.

##### Its transition levels

Its lowest states cross where E_F = (−22.90 − (−23.67))/2 = 0.39 eV, from +5 to +3.

#### The Ta-on-Bi antisite, on site Bi2

##### Charge 0

VASP printed this energy after each step of the relaxation, in eV, and then these last iterations.

```
   1 F= -.12794675E+04 E0= -.12794675E+04  d E =-.275565E-31
   1 F= -.12794512E+04 E0= -.12794512E+04  d E =-.127945E+04
   2 F= -.12795751E+04 E0= -.12795751E+04  d E =-.127958E+04
   3 F= -.12795773E+04 E0= -.12795773E+04  d E =-.127958E+04
   4 F= -.12795818E+04 E0= -.12795818E+04  d E =-.127958E+04
   5 F= -.12795820E+04 E0= -.12795820E+04  d E =-.127958E+04
   6 F= -.12795822E+04 E0= -.12795822E+04  d E =-.127958E+04
   1 F= -.12795824E+04 E0= -.12795824E+04  d E =-.342028E-54
   1 F= -.12795810E+04 E0= -.12795810E+04  d E =-.119904E-47
   1 F= -.12795823E+04 E0= -.12795823E+04  d E =-.148681E-50

       N       E                     dE             d eps       ncg     rms          rms(c)
...
DAV:   4    -0.127958380025E+04    0.39768E-02   -0.40452E-02   712   0.682E-01    0.180E-01
DAV:   5    -0.127958332732E+04    0.47293E-03   -0.62877E-03   704   0.203E-01    0.112E-01
DAV:   6    -0.127958276534E+04    0.56198E-03   -0.14876E-03   680   0.106E-01    0.616E-02
DAV:   7    -0.127958246739E+04    0.29795E-03   -0.28782E-04   408   0.113E-01    0.303E-02
DAV:   8    -0.127958226781E+04    0.19958E-03   -0.12274E-03   640   0.225E-01    0.335E-02
DAV:   9    -0.127958231586E+04   -0.48047E-04   -0.67255E-04   464   0.550E-02
   1 F= -.12795823E+04 E0= -.12795823E+04  d E =-.148681E-50

  free  energy   TOTEN  =     -1279.58231586 eV
  energy  without entropy=    -1279.58231586  energy(sigma->0) =    -1279.58231586
```

At this charge every ion could keep its nominal one. It started from PET-MAD's structure, slightly shaken. In 10 steps F fell by 0.11 eV, E0 ended at −1279.5823 eV, and the largest force ended at 0.026 eV/Å. Its electrons are even in number, and this run had no unpaired spins. The relaxation and the second sampling of k took 20 min of wall time on 16 CPU cores.

Its atoms are F 1 to 80, Sb 81 to 82, Ta 83 to 85 and Bi 86 to 96. These are the relaxed atoms nearest to the defect, and any others that moved far.

| Atom | From the defect (Å) | Offset x, y, z (Å) | Moved (Å) |
|---|---|---|---|
| Ta84 (the defect's) | 0.00 | 0.00 0.00 0.00 | 0.06 |
| F19 | 1.84 | −1.77 −0.15 0.48 | 0.19 |
| F7 | 1.84 | 0.55 −1.69 0.48 | 0.19 |
| F54 | 1.88 | 0.55 0.82 1.59 | 0.14 |
| F36 | 1.88 | −0.30 −0.44 −1.80 | 0.17 |
| F42 | 2.07 | −0.32 1.95 −0.64 | 0.02 |
| F77 | 2.07 | 1.92 0.45 −0.64 | 0.02 |
| F15 | 3.32 | −0.82 −1.23 2.97 | 0.02 |
| F72 | 3.47 | −2.74 1.02 −1.87 | 0.02 |
| F3 | 3.47 | 2.00 −2.14 −1.87 | 0.01 |
| F49 | 3.48 | −1.71 2.41 1.84 | 0.00 |
| F5 | 3.48 | 2.88 −0.65 1.84 | 0.00 |
| F25 | 3.58 | −1.97 −2.94 −0.58 | 0.01 |
| F73 | 3.64 | 1.02 1.52 −3.15 | 0.04 |

VASP's levels round the last filled one were these, in eV.

```
 k-point     1 :       0.2300    0.2700    0.2080
  band No.  band energies     occupation
    324      -2.5051      2.00000
    325      -2.4984      2.00000
    326      -2.4913      2.00000
    327      -2.4759      2.00000
    328      -2.4600      2.00000
    329      -2.4391      2.00000
    330       0.0660      0.00000
    331       0.1505      0.00000
    332       0.3471      0.00000
    333       0.7301      0.00000
    334       0.7465      0.00000
    335       0.8349      0.00000
```

The mean potential at the atoms differs from the perfect cell's so that +0.103 eV is added to each, and the perfect cell's highest filled level, −2.340 eV, is taken away. The shares are from VASP's projections on the atoms.

| Band | Level (eV) | Filling | Atoms spanned | Largest shares |
|---|---|---|---|---|
| 329 | 0.00 | 1.00 | 23 | F61 10%, F31 10%, F72 8% |
| 330 | 2.51 | 0.00 | 38.7 | Bi91 6%, Bi86 5%, Bi93 5% |

E_defect − E_perfect = −1279.5823 − (−1280.2849) = 0.703 eV.

With the second sampling of k the same atoms gave this.

```
   1 F= -.12795668E+04 E0= -.12795668E+04  d E =-.216916E-14
```

There the difference is −1279.5668 − (−1280.2689) = 0.702 eV. The error bar is √(0.000² + 0.000²), which is rounded to 0.01 eV.

Against the pure elements, with E_F = 0, E_f = 0.703 − (−48.415) + (−58.217) = −9.10 ± 0.01 eV. It becomes −9.10 − (−20.43) + (−11.31) = 0.02 eV when F-rich and −9.10 − (−19.28) + (−10.17) = 0.01 eV when F-poor.

##### Its transition levels

Only charge 0 counts as a state of its own, so no level is found.

#### The Ta-on-Sb antisite, on site Sb1

##### Charge 0

VASP printed this energy after each step of the relaxation, in eV, and then these last iterations.

```
   1 F= -.13087697E+04 E0= -.13087697E+04  d E =-.771640E-21
   1 F= -.13087796E+04 E0= -.13087796E+04  d E =-.130878E+04
   2 F= -.13090578E+04 E0= -.13090578E+04  d E =-.130906E+04
   3 F= -.13090745E+04 E0= -.13090745E+04  d E =-.130907E+04
   4 F= -.13091072E+04 E0= -.13091072E+04  d E =-.130911E+04
   5 F= -.13091077E+04 E0= -.13091077E+04  d E =-.130911E+04
   6 F= -.13091087E+04 E0= -.13091087E+04  d E =-.130911E+04
   7 F= -.13091082E+04 E0= -.13091082E+04  d E =-.130911E+04
   8 F= -.13091088E+04 E0= -.13091088E+04  d E =-.130911E+04
   1 F= -.13091086E+04 E0= -.13091086E+04  d E =-.485532E-44
   1 F= -.13091090E+04 E0= -.13091090E+04  d E =-.138401E-42

       N       E                     dE             d eps       ncg     rms          rms(c)
...
DAV:   3    -0.130911321658E+04    0.10636E-01   -0.13779E-02   824   0.632E-01    0.247E-01
DAV:   4    -0.130911050570E+04    0.27109E-02   -0.13915E-02   720   0.443E-01    0.118E-01
DAV:   5    -0.130910969856E+04    0.80714E-03   -0.24285E-03   704   0.188E-01    0.786E-02
DAV:   6    -0.130910931680E+04    0.38176E-03   -0.70765E-04   496   0.924E-02    0.492E-02
DAV:   7    -0.130910911675E+04    0.20005E-03   -0.18965E-04   384   0.861E-02    0.233E-02
DAV:   8    -0.130910902422E+04    0.92533E-04   -0.52429E-04   440   0.150E-01
   1 F= -.13091090E+04 E0= -.13091090E+04  d E =-.138401E-42

  free  energy   TOTEN  =     -1309.10902422 eV
  energy  without entropy=    -1309.10902422  energy(sigma->0) =    -1309.10902422
```

At this charge every ion could keep its nominal one. It started from PET-MAD's structure, slightly shaken. In 11 steps F fell by 0.34 eV, E0 ended at −1309.1090 eV, and the largest force ended at 0.031 eV/Å. Its electrons are even in number, and this run had no unpaired spins. The relaxation and the second sampling of k took 20 min of wall time on 16 CPU cores.

Its atoms are F 1 to 80, Sb 81, Ta 82 to 84 and Bi 85 to 96. These are the relaxed atoms nearest to the defect, and any others that moved far.

| Atom | From the defect (Å) | Offset x, y, z (Å) | Moved (Å) |
|---|---|---|---|
| Ta82 (the defect's) | 0.00 | 0.00 0.00 0.00 | 0.06 |
| F38 | 1.84 | −0.54 1.70 −0.47 | 0.04 |
| F13 | 1.84 | 1.77 0.15 −0.48 | 0.04 |
| F75 | 1.87 | −0.57 −0.85 −1.57 | 0.04 |
| F66 | 1.88 | 0.29 0.42 1.81 | 0.06 |
| F63 | 2.08 | 0.34 −1.94 0.65 | 0.05 |
| F60 | 2.08 | −1.92 −0.43 0.65 | 0.04 |
| F25 | 3.35 | 0.76 1.14 −3.05 | 0.03 |
| F30 | 3.44 | 1.73 −2.34 −1.83 | 0.01 |
| F68 | 3.44 | −2.83 0.71 −1.83 | 0.01 |
| F15 | 3.47 | 1.91 2.85 0.51 | 0.02 |
| F51 | 3.48 | 2.75 −1.02 1.86 | 0.03 |
| F22 | 3.48 | −2.00 2.16 1.87 | 0.03 |
| F54 | 3.64 | −1.99 −2.98 −0.65 | 0.01 |

VASP's levels round the last filled one were these, in eV.

```
 k-point     1 :       0.2300    0.2700    0.2080
  band No.  band energies     occupation
    324      -2.4996      2.00000
    325      -2.4885      2.00000
    326      -2.4730      2.00000
    327      -2.4667      2.00000
    328      -2.4531      2.00000
    329      -2.4375      2.00000
    330       0.0717      0.00000
    331       0.2395      0.00000
    332       0.3321      0.00000
    333       0.4215      0.00000
    334       0.7587      0.00000
    335       0.8620      0.00000
```

The mean potential at the atoms differs from the perfect cell's so that +0.092 eV is added to each, and the perfect cell's highest filled level, −2.340 eV, is taken away. The shares are from VASP's projections on the atoms.

| Band | Level (eV) | Filling | Atoms spanned | Largest shares |
|---|---|---|---|---|
| 329 | −0.01 | 1.00 | 27.3 | F31 8%, F3 6%, F78 6% |
| 330 | 2.50 | 0.00 | 28.1 | Bi85 9%, Bi87 7%, Bi88 6% |

E_defect − E_perfect = −1309.1090 − (−1280.2849) = −28.824 eV.

With the second sampling of k the same atoms gave this.

```
   1 F= -.13090943E+04 E0= -.13090943E+04  d E =-.105895E-14
```

There the difference is −1309.0943 − (−1280.2689) = −28.825 eV. The error bar is √(0.001² + 0.000²), which is rounded to 0.01 eV.

Against the pure elements, with E_F = 0, E_f = −28.824 − (−48.415) + (−25.543) = −5.95 ± 0.01 eV. It becomes −5.95 − (−20.43) + (−14.42) = 0.05 eV when F-rich and −5.95 − (−19.28) + (−13.28) = 0.05 eV when F-poor.

##### Its transition levels

Only charge 0 counts as a state of its own, so no level is found.

#### The Bi vacancy, on site Bi3

##### Charge −2

VASP printed this energy after each step of the relaxation, in eV, and then these last iterations.

```
   1 F= -.12079869E+04 E0= -.12079869E+04  d E =-.346665E-07  mag=     3.0000
   1 F= -.12077704E+04 E0= -.12077704E+04  d E =-.120777E+04  mag=     3.0000
   2 F= -.12090595E+04 E0= -.12090595E+04  d E =-.120906E+04  mag=     3.0000
   3 F= -.12091512E+04 E0= -.12091512E+04  d E =-.120915E+04  mag=     3.0000
   4 F= -.12092998E+04 E0= -.12092998E+04  d E =-.120930E+04  mag=     3.0000
   5 F= -.12093194E+04 E0= -.12093194E+04  d E =-.120932E+04  mag=     3.0000
   6 F= -.12093562E+04 E0= -.12093562E+04  d E =-.120936E+04  mag=     3.0000
   7 F= -.12094108E+04 E0= -.12094108E+04  d E =-.120941E+04  mag=     3.0000
   8 F= -.12094312E+04 E0= -.12094312E+04  d E =-.120943E+04  mag=     3.0000
   9 F= -.12094968E+04 E0= -.12094968E+04  d E =-.120950E+04  mag=     3.0000
  10 F= -.12095271E+04 E0= -.12095271E+04  d E =-.120953E+04  mag=     3.0000
  11 F= -.12095448E+04 E0= -.12095448E+04  d E =-.120954E+04  mag=     3.0000
  12 F= -.12095608E+04 E0= -.12095608E+04  d E =-.120956E+04  mag=     3.0000
  13 F= -.12095718E+04 E0= -.12095718E+04  d E =-.120957E+04  mag=     3.0000
  14 F= -.12095866E+04 E0= -.12095866E+04  d E =-.120959E+04  mag=     3.0000
  15 F= -.12096530E+04 E0= -.12096530E+04  d E =-.120965E+04  mag=     3.0000
  16 F= -.12097597E+04 E0= -.12097597E+04  d E =-.120976E+04  mag=     3.0000
  17 F= -.12098215E+04 E0= -.12098215E+04  d E =-.120982E+04  mag=     3.0000
  18 F= -.12099558E+04 E0= -.12099558E+04  d E =-.120996E+04  mag=     3.0000
  19 F= -.12099951E+04 E0= -.12099951E+04  d E =-.121000E+04  mag=     3.0000
  20 F= -.12100507E+04 E0= -.12100507E+04  d E =-.121005E+04  mag=     3.0000
  21 F= -.12101133E+04 E0= -.12101133E+04  d E =-.121011E+04  mag=     3.0000
  22 F= -.12101380E+04 E0= -.12101380E+04  d E =-.121014E+04  mag=     3.0000
  23 F= -.12101609E+04 E0= -.12101609E+04  d E =-.121016E+04  mag=     3.0000
  24 F= -.12101860E+04 E0= -.12101860E+04  d E =-.121019E+04  mag=     3.0000
  25 F= -.12101934E+04 E0= -.12101934E+04  d E =-.121019E+04  mag=     3.0000
  26 F= -.12097631E+04 E0= -.12097631E+04  d E =-.120976E+04  mag=     3.0001
  27 F= -.12101804E+04 E0= -.12101804E+04  d E =-.121018E+04  mag=     3.0000
  28 F= -.12100294E+04 E0= -.12100294E+04  d E =-.121003E+04  mag=     3.0000
  29 F= -.12101740E+04 E0= -.12101740E+04  d E =-.121017E+04  mag=     3.0000
  30 F= -.12101446E+04 E0= -.12101446E+04  d E =-.121014E+04  mag=     3.0000
  31 F= -.12101884E+04 E0= -.12101884E+04  d E =-.121019E+04  mag=     3.0000
  32 F= -.12102479E+04 E0= -.12102479E+04  d E =-.121025E+04  mag=     3.0000
  33 F= -.12104525E+04 E0= -.12104525E+04  d E =-.121045E+04  mag=     3.0000
  34 F= -.12106810E+04 E0= -.12106810E+04  d E =-.121068E+04  mag=     3.0000
  35 F= -.12107156E+04 E0= -.12107156E+04  d E =-.121072E+04  mag=     3.0000
  36 F= -.12105632E+04 E0= -.12105632E+04  d E =-.121056E+04  mag=     3.0000
  37 F= -.12108759E+04 E0= -.12108759E+04  d E =-.121088E+04  mag=     3.0000
  38 F= -.12109818E+04 E0= -.12109818E+04  d E =-.121098E+04  mag=     3.0000
  39 F= -.12109655E+04 E0= -.12109655E+04  d E =-.121097E+04  mag=     3.0000
  40 F= -.12111017E+04 E0= -.12111017E+04  d E =-.121110E+04  mag=     3.0000
  41 F= -.12111726E+04 E0= -.12111726E+04  d E =-.121117E+04  mag=     3.0000
  42 F= -.12112069E+04 E0= -.12112069E+04  d E =-.121121E+04  mag=     3.0000
  43 F= -.12112210E+04 E0= -.12112210E+04  d E =-.121122E+04  mag=     3.0000
  44 F= -.12112332E+04 E0= -.12112332E+04  d E =-.121123E+04  mag=     3.0000
  45 F= -.12112508E+04 E0= -.12112508E+04  d E =-.121125E+04  mag=     3.0000
  46 F= -.12112537E+04 E0= -.12112537E+04  d E =-.121125E+04  mag=     3.0000
  47 F= -.12095652E+04 E0= -.12095652E+04  d E =-.120957E+04  mag=     3.0000
  48 F= -.12112289E+04 E0= -.12112289E+04  d E =-.121123E+04  mag=     3.0000
  49 F= -.12112612E+04 E0= -.12112612E+04  d E =-.121126E+04  mag=     3.0000
  50 F= -.12112682E+04 E0= -.12112682E+04  d E =-.121127E+04  mag=     3.0000
  51 F= -.12112706E+04 E0= -.12112706E+04  d E =-.121127E+04  mag=     3.0000
  52 F= -.12085704E+04 E0= -.12085704E+04  d E =-.120857E+04  mag=     3.0000
  53 F= -.12112600E+04 E0= -.12112600E+04  d E =-.121126E+04  mag=     3.0000
  54 F= -.12112708E+04 E0= -.12112708E+04  d E =-.121127E+04  mag=     3.0000
  55 F= -.12112768E+04 E0= -.12112768E+04  d E =-.121128E+04  mag=     3.0000
  56 F= -.12112816E+04 E0= -.12112816E+04  d E =-.121128E+04  mag=     3.0000
  57 F= -.12112848E+04 E0= -.12112848E+04  d E =-.121128E+04  mag=     3.0000
  58 F= -.12112852E+04 E0= -.12112852E+04  d E =-.121129E+04  mag=     3.0000
  59 F= -.12108756E+04 E0= -.12108756E+04  d E =-.121088E+04  mag=     3.0000
   1 F= -.12112870E+04 E0= -.12112870E+04  d E =-.797288E-42  mag=     3.0000

       N       E                     dE             d eps       ncg     rms          rms(c)
DAV:   1    -0.121128698495E+04   -0.12113E+04   -0.45541E-04   728   0.461E-02    0.340E-02
DAV:   2    -0.121128699221E+04   -0.72549E-05   -0.83124E-05   704   0.168E-02    0.350E-02
DAV:   3    -0.121128699188E+04    0.32643E-06   -0.29153E-05   704   0.802E-03
   1 F= -.12112870E+04 E0= -.12112870E+04  d E =-.797288E-42  mag=     3.0000

  free  energy   TOTEN  =     -1211.28699188 eV
  energy  without entropy=    -1211.28699188  energy(sigma->0) =    -1211.28699188
```

It has 3 holes more than the nominal charges would give. It started from the perfect crystal's positions, with the bonds round one or two ions bent to hold the extra charge, slightly shaken. In 61 steps F fell by 3.30 eV, E0 ended at −1211.2870 eV, and the largest force ended at 0.096 eV/Å. The cell's moment is 3.00 μB. The relaxation and the second sampling of k took 171 min of wall time on 16 CPU cores.

Its atoms are F 1 to 80, Sb 81 to 82, Ta 83 to 84 and Bi 85 to 95. These are the relaxed atoms nearest to the defect, and any others that moved far or hold much spin, with the moments that VASP found in their spheres.

| Atom | From the defect (Å) | Offset x, y, z (Å) | Moved (Å) | Moment (μB) |
|---|---|---|---|---|
| F51 | 0.76 | −0.58 −0.19 −0.45 | 1.72 | 0.97 |
| F50 | 1.25 | 0.16 0.60 1.09 | 0.90 | 0.92 |
| F12 | 1.74 | −0.29 1.66 −0.43 | 0.31 | 0.89 |
| F58 | 2.23 | 0.69 −2.03 0.61 | 0.08 | 0.01 |
| F20 | 2.33 | 2.25 0.08 −0.60 | 0.13 | 0.00 |
| F9 | 3.13 | −0.23 −0.83 −3.01 | 1.26 | 0.01 |
| F4 | 3.28 | −1.76 −2.70 −0.63 | 0.18 | 0.00 |
| F80 | 3.36 | −1.82 2.14 1.83 | 0.19 | 0.00 |
| F13 | 3.36 | −2.84 0.65 −1.67 | 0.07 | 0.00 |
| F62 | 3.39 | 1.97 2.67 0.67 | 0.03 | 0.00 |
| F46 | 3.50 | −0.76 −1.57 3.03 | 0.13 | 0.00 |
| F28 | 3.51 | 1.32 1.35 −2.96 | 0.20 | 0.00 |
| F14 | 3.63 | 2.03 −2.37 −1.85 | 0.06 | 0.00 |
| F56 | 3.68 | 2.88 −1.08 2.02 | 0.14 | 0.00 |
| Bi89 | 4.49 | 0.30 0.52 −4.45 | 0.46 | 0.00 |
| F21 | 4.85 | −1.72 0.59 −4.49 | 0.63 | 0.00 |
| F2 | 4.90 | 1.66 −1.29 −4.43 | 0.54 | 0.00 |
| F3 | 5.78 | 0.23 2.37 −5.26 | 0.31 | 0.00 |

These pairs are much closer than any of their kind in the perfect crystal: F–F at 1.88 Å, F–F at 1.88 Å and F–F at 1.91 Å.

VASP's levels round the last filled one were these, in eV.

```
 spin component 1
 k-point     1 :       0.2300    0.2700    0.2080
  band No.  band energies     occupation
    321      -2.3332      1.00000
    322      -2.2550      1.00000
    323      -2.2192      1.00000
    324      -2.1346      1.00000
    325      -2.0813      1.00000
    326      -1.8688      1.00000
    327      -0.2639      0.00000
    328      -0.0778      0.00000
    329       0.2396      0.00000
    330       0.3629      0.00000
    331       0.5196      0.00000
    332       0.5636      0.00000
 spin component 2
 k-point     1 :       0.2300    0.2700    0.2080
  band No.  band energies     occupation
    318      -2.2622      1.00000
    319      -2.2478      1.00000
    320      -2.1775      1.00000
    321      -2.1140      1.00000
    322      -2.0305      1.00000
    323      -1.8607      1.00000
    324      -0.2913      0.00000
    325      -0.2461      0.00000
    326      -0.0764      0.00000
    327       0.2271      0.00000
    328       0.3556      0.00000
    329       0.4751      0.00000
```

The mean potential at the atoms differs from the perfect cell's so that +0.253 eV is added to each, and the perfect cell's highest filled level, −2.340 eV, is taken away. The shares are from VASP's projections on the atoms.

| Spin | Band | Level (eV) | Filling | Atoms spanned | Largest shares |
|---|---|---|---|---|---|
| up | 321 | 0.26 | 1.00 | 9.4 | F3 18%, F20 18%, F21 14% |
| up | 322 | 0.34 | 1.00 | 5.4 | F3 33%, F21 24%, F9 9% |
| up | 323 | 0.37 | 1.00 | 4.8 | F3 38%, F6 18%, F9 14% |
| up | 324 | 0.46 | 1.00 | 6.6 | F20 26%, F35 17%, F26 16% |
| up | 325 | 0.51 | 1.00 | 7.8 | F9 21%, F28 20%, F20 15% |
| up | 326 | 0.72 | 1.00 | 3.5 | F9 37%, F21 36%, F3 12% |
| up | 327 | 2.33 | 0.00 | 22.1 | Bi90 10%, Bi92 8%, Bi93 8% |
| down | 318 | 0.33 | 1.00 | 10.5 | F3 21%, F21 13%, F50 12% |
| down | 319 | 0.35 | 1.00 | 9.1 | F3 26%, F21 12%, F9 9% |
| down | 320 | 0.42 | 1.00 | 8 | F3 27%, F51 15%, F6 10% |
| down | 321 | 0.48 | 1.00 | 10.6 | F9 16%, F20 15%, F28 11% |
| down | 322 | 0.56 | 1.00 | 9.2 | F20 17%, F9 17%, F51 14% |
| down | 323 | 0.73 | 1.00 | 3.6 | F9 38%, F21 35%, F3 11% |
| down | 324 | 2.30 | 0.00 | 9.1 | F51 19%, F50 19%, F12 18% |
| down | 325 | 2.35 | 0.00 | 13.4 | F51 15%, F50 14%, F12 13% |

VASP's potentials at the atoms were these, in eV.

```
       1 -84.0418       2 -83.4993       3 -82.0439       4 -83.1663       5 -83.3499
       6 -82.3752       7 -83.1124       8 -82.5544       9 -82.0791      10 -83.3297
      11 -83.1574      12 -83.7461      13 -82.8269      14 -82.9786      15 -83.3291
      16 -82.6138      17 -83.5404      18 -84.1005      19 -83.1144      20 -82.1175
      21 -82.0410      22 -82.8928      23 -83.7988      24 -83.1002      25 -82.9251
      26 -82.3476      27 -83.0996      28 -82.3796      29 -83.2417      30 -83.2391
      31 -82.9458      32 -83.1248      33 -83.2772      34 -83.5228      35 -82.3823
      36 -83.3766      37 -83.7430      38 -82.9218      39 -83.7581      40 -82.6595
      41 -83.7025      42 -84.0374      43 -82.9329      44 -82.9588      45 -83.0451
      46 -83.1252      47 -82.6190      48 -83.0290      49 -83.3222      50 -83.7775
      51 -83.9483      52 -83.1818      53 -82.3831      54 -83.3257      55 -82.5233
      56 -82.9167      57 -82.8311      58 -82.4441      59 -82.7620      60 -84.2475
      61 -83.0103      62 -83.1267      63 -84.1988      64 -83.8204      65 -82.5907
      66 -83.0731      67 -83.3809      68 -83.1419      69 -83.0510      70 -83.0341
      71 -82.7852      72 -82.9440      73 -82.5882      74 -83.3840      75 -83.0963
      76 -82.8697      77 -84.1642      78 -82.3531      79 -84.0258      80 -82.9339
      81 -98.9412      82 -98.0810      83 -49.7419      84 -49.4167      85 -71.6256
      86 -72.4356      87 -72.1697      88 -72.1339      89 -71.4954      90 -72.3349
      91 -72.0057      92 -72.4705      93 -72.4772      94 -72.3391      95 -72.2507
```

The point-charge model gives +1.150 eV for the images. Beyond 4.75 Å the 56 far atoms' potentials differ from the model's by +0.130 V, with a scatter of 0.283 V. So E_corr = 1.150 − (−2)(0.130) = +1.410 eV.

E_defect − E_perfect = −1211.2870 − (−1280.2849) = 68.998 eV.

With the second sampling of k the same atoms gave this.

```
   1 F= -.12112688E+04 E0= -.12112688E+04  d E =-.481926E-12  mag=     3.0000
```

There the difference is −1211.2688 − (−1280.2689) = 69.000 eV. The error bar is √(0.002² + 0.565² + 0.002²), which is rounded to 0.57 eV.

Against the pure elements, with E_F = 0, E_f = 68.998 + (1.410) + (−58.217) + (−2)(−3.459) = 19.11 ± 0.57 eV. It becomes 19.11 + (−11.31) = 7.80 eV when F-rich and 19.11 + (−10.17) = 8.94 eV when F-poor.

##### Charge −3

VASP printed this energy after each step of the relaxation, in eV, and then these last iterations.

```
   1 F= -.12084523E+04 E0= -.12084523E+04  d E =-.248456E-05  mag=     3.9999
   1 F= -.12084897E+04 E0= -.12084896E+04  d E =-.120849E+04  mag=     3.9966
   2 F= -.12093137E+04 E0= -.12093137E+04  d E =-.120931E+04  mag=     3.9999
   3 F= -.12094279E+04 E0= -.12094279E+04  d E =-.120943E+04  mag=     3.9999
   4 F= -.12094985E+04 E0= -.12094985E+04  d E =-.120950E+04  mag=     3.9991
   5 F= -.12095067E+04 E0= -.12095067E+04  d E =-.120951E+04  mag=     3.9992
   6 F= -.12095210E+04 E0= -.12095210E+04  d E =-.120952E+04  mag=     3.9994
   7 F= -.12095334E+04 E0= -.12095334E+04  d E =-.120953E+04  mag=     3.9995
   8 F= -.12095501E+04 E0= -.12095501E+04  d E =-.120955E+04  mag=     3.9999
   9 F= -.12095744E+04 E0= -.12095744E+04  d E =-.120957E+04  mag=     4.0000
  10 F= -.12095847E+04 E0= -.12095847E+04  d E =-.120958E+04  mag=     4.0000
  11 F= -.12096185E+04 E0= -.12096185E+04  d E =-.120962E+04  mag=     4.0000
  12 F= -.12096439E+04 E0= -.12096439E+04  d E =-.120964E+04  mag=     4.0000
  13 F= -.12097399E+04 E0= -.12097399E+04  d E =-.120974E+04  mag=     4.0000
  14 F= -.12098409E+04 E0= -.12098409E+04  d E =-.120984E+04  mag=     4.0000
  15 F= -.12097688E+04 E0= -.12097688E+04  d E =-.120977E+04  mag=     4.0000
  16 F= -.12099200E+04 E0= -.12099200E+04  d E =-.120992E+04  mag=     4.0000
  17 F= -.12099920E+04 E0= -.12099920E+04  d E =-.120999E+04  mag=     4.0000
  18 F= -.12101035E+04 E0= -.12101035E+04  d E =-.121010E+04  mag=     4.0000
  19 F= -.12102645E+04 E0= -.12102645E+04  d E =-.121026E+04  mag=     4.0000
  20 F= -.12103265E+04 E0= -.12103265E+04  d E =-.121033E+04  mag=     4.0000
  21 F= -.12103824E+04 E0= -.12103824E+04  d E =-.121038E+04  mag=     4.0000
  22 F= -.12104246E+04 E0= -.12104246E+04  d E =-.121042E+04  mag=     4.0000
  23 F= -.12104418E+04 E0= -.12104418E+04  d E =-.121044E+04  mag=     4.0000
  24 F= -.12104727E+04 E0= -.12104727E+04  d E =-.121047E+04  mag=     4.0000
  25 F= -.12104884E+04 E0= -.12104884E+04  d E =-.121049E+04  mag=     4.0000
  26 F= -.12102992E+04 E0= -.12102986E+04  d E =-.121030E+04  mag=     4.0000
  27 F= -.12105005E+04 E0= -.12105004E+04  d E =-.121050E+04  mag=     4.0000
  28 F= -.12104192E+04 E0= -.12104186E+04  d E =-.121042E+04  mag=     4.0000
  29 F= -.12105042E+04 E0= -.12105041E+04  d E =-.121050E+04  mag=     4.0000
  30 F= -.12104718E+04 E0= -.12104706E+04  d E =-.121047E+04  mag=     4.0000
  31 F= -.12105209E+04 E0= -.12105206E+04  d E =-.121052E+04  mag=     4.0000
  32 F= -.12105147E+04 E0= -.12105134E+04  d E =-.121051E+04  mag=     4.0000
  33 F= -.12102903E+04 E0= -.12102852E+04  d E =-.121029E+04  mag=     4.0000
  34 F= -.12105092E+04 E0= -.12105065E+04  d E =-.121051E+04  mag=     4.0000
  35 F= -.12104908E+04 E0= -.12104858E+04  d E =-.121049E+04  mag=     4.0000
  36 F= -.12105264E+04 E0= -.12105216E+04  d E =-.121053E+04  mag=     4.0000
  37 F= -.12105461E+04 E0= -.12105412E+04  d E =-.121055E+04  mag=     4.0000
  38 F= -.12105411E+04 E0= -.12105360E+04  d E =-.121054E+04  mag=     4.0000
  39 F= -.12101020E+04 E0= -.12100973E+04  d E =-.121010E+04  mag=     4.0000
  40 F= -.12105121E+04 E0= -.12105070E+04  d E =-.121051E+04  mag=     4.0000
  41 F= -.12105861E+04 E0= -.12105810E+04  d E =-.121059E+04  mag=     4.0000
  42 F= -.12106266E+04 E0= -.12106217E+04  d E =-.121063E+04  mag=     4.0000
  43 F= -.12106881E+04 E0= -.12106840E+04  d E =-.121069E+04  mag=     4.0000
  44 F= -.12105677E+04 E0= -.12105652E+04  d E =-.121057E+04  mag=     4.0000
  45 F= -.12107594E+04 E0= -.12107556E+04  d E =-.121076E+04  mag=     4.0000
  46 F= -.12107904E+04 E0= -.12107871E+04  d E =-.121079E+04  mag=     4.0000
  47 F= -.12091249E+04 E0= -.12091248E+04  d E =-.120912E+04  mag=     4.0000
  48 F= -.12104664E+04 E0= -.12104635E+04  d E =-.121047E+04  mag=     4.0000
  49 F= -.12107677E+04 E0= -.12107641E+04  d E =-.121077E+04  mag=     4.0000
  50 F= -.12108081E+04 E0= -.12108048E+04  d E =-.121081E+04  mag=     4.0000
  51 F= -.12108223E+04 E0= -.12108190E+04  d E =-.121082E+04  mag=     4.0000
  52 F= -.12108337E+04 E0= -.12108300E+04  d E =-.121083E+04  mag=     4.0000
  53 F= -.12107078E+04 E0= -.12107046E+04  d E =-.121071E+04  mag=     4.0000
  54 F= -.12108123E+04 E0= -.12108089E+04  d E =-.121081E+04  mag=     4.0000
  55 F= -.12108459E+04 E0= -.12108424E+04  d E =-.121085E+04  mag=     4.0000
  56 F= -.12108510E+04 E0= -.12108475E+04  d E =-.121085E+04  mag=     4.0000
  57 F= -.12106068E+04 E0= -.12106041E+04  d E =-.121061E+04  mag=     4.0000
  58 F= -.12108405E+04 E0= -.12108373E+04  d E =-.121084E+04  mag=     4.0000
  59 F= -.12106980E+04 E0= -.12106952E+04  d E =-.121070E+04  mag=     4.0000
   1 F= -.12108497E+04 E0= -.12108476E+04  d E =-.419803E-02  mag=     4.0000

       N       E                     dE             d eps       ncg     rms          rms(c)
DAV:   1    -0.121085117257E+04   -0.12109E+04   -0.13342E-02   948   0.124E-01    0.197E+00
DAV:   2    -0.121084912659E+04    0.20460E-02   -0.34268E-03   772   0.117E-01    0.221E+00
DAV:   3    -0.121084654394E+04    0.25826E-02   -0.29364E-03   680   0.570E-02    0.888E-01
DAV:   4    -0.121084905449E+04   -0.25106E-02   -0.25223E-03   740   0.728E-02    0.535E-01
DAV:   5    -0.121084970822E+04   -0.65373E-03   -0.14190E-03   740   0.649E-02
   1 F= -.12108497E+04 E0= -.12108476E+04  d E =-.419803E-02  mag=     4.0000

  free  energy   TOTEN  =     -1210.84970822 eV
  energy  without entropy=    -1210.84551020  energy(sigma->0) =    -1210.84760921
```

It has 2 holes more than the nominal charges would give. It started from the perfect crystal's positions, with the bonds round one or two ions bent to hold the extra charge, slightly shaken. In 61 steps F fell by 2.40 eV, E0 ended at −1210.8476 eV, and the largest force ended at 0.136 eV/Å. The cell's moment is 4.00 μB. The relaxation and the second sampling of k took 323 min of wall time on 16 CPU cores.

Its atoms are F 1 to 80, Sb 81 to 82, Ta 83 to 84 and Bi 85 to 95. These are the relaxed atoms nearest to the defect, and any others that moved far or hold much spin, with the moments that VASP found in their spheres.

| Atom | From the defect (Å) | Offset x, y, z (Å) | Moved (Å) | Moment (μB) |
|---|---|---|---|---|
| F50 | 0.77 | −0.06 0.49 0.59 | 1.41 | 1.01 |
| F51 | 1.86 | −1.67 −0.36 0.74 | 0.19 | 0.85 |
| F12 | 1.93 | −0.36 1.77 −0.69 | 0.13 | 0.81 |
| F58 | 2.14 | 0.68 −1.93 0.64 | 0.06 | 0.00 |
| F20 | 2.30 | 2.21 0.15 −0.59 | 0.11 | 0.01 |
| F9 | 2.77 | 0.33 −1.85 −2.04 | 1.19 | 0.53 |
| F80 | 3.24 | −1.64 2.15 1.79 | 0.11 | 0.01 |
| F13 | 3.27 | −2.75 0.63 −1.66 | 0.06 | 0.00 |
| F62 | 3.32 | 1.92 2.61 0.74 | 0.14 | 0.00 |
| F4 | 3.37 | −1.75 −2.80 −0.67 | 0.08 | 0.01 |
| F28 | 3.42 | 1.13 1.16 −3.01 | 0.11 | 0.00 |
| F46 | 3.62 | −0.78 −1.40 3.25 | 0.22 | 0.00 |
| F14 | 3.71 | 2.26 −2.26 −1.89 | 0.30 | 0.44 |
| F56 | 3.75 | 2.89 −1.08 2.12 | 0.13 | 0.00 |
| F43 | 4.03 | −0.31 1.19 3.84 | 0.54 | 0.00 |
| Bi95 | 5.04 | −0.60 −0.42 4.98 | 0.33 | 0.00 |
| Bi91 | 5.07 | 1.19 −3.46 −3.51 | 0.32 | −0.01 |
| F59 | 5.17 | −1.04 −3.40 −3.75 | 0.86 | 0.01 |
| F31 | 5.73 | 2.07 3.28 −4.21 | 0.40 | 0.00 |
| F32 | 6.17 | −1.38 −1.86 −5.72 | 0.43 | 0.00 |
| F47 | 6.32 | −1.78 1.10 5.97 | 0.77 | 0.01 |

These pairs are much closer than any of their kind in the perfect crystal: F–F at 1.83 Å, F–F at 1.83 Å and F–F at 1.97 Å.

VASP's levels round the last filled one were these, in eV.

```
 spin component 1
 k-point     1 :       0.2300    0.2700    0.2080
  band No.  band energies     occupation
    322      -2.2880      1.00000
    323      -2.2560      1.00000
    324      -2.1230      1.00000
    325      -2.0865      1.00000
    326      -1.9664      1.00000
    327      -1.5102      1.00000
    328      -0.2810      0.00000
    329       0.1871      0.00000
    330       0.3512      0.00000
    331       0.4088      0.00000
    332       0.6550      0.00000
    333       0.7315      0.00000
 spin component 2
 k-point     1 :       0.2300    0.2700    0.2080
  band No.  band energies     occupation
    318      -1.9636      1.00000
    319      -1.9158      1.00000
    320      -1.8568      1.00000
    321      -1.8380      1.00000
    322      -1.7387      1.00000
    323      -1.2173      0.92017
    324      -1.1775      0.07983
    325      -0.2827      0.00000
    326       0.1849      0.00000
    327       0.3384      0.00000
    328       0.4000      0.00000
    329       0.6040      0.00000
```

The mean potential at the atoms differs from the perfect cell's so that +0.199 eV is added to each, and the perfect cell's highest filled level, −2.340 eV, is taken away. The shares are from VASP's projections on the atoms.

| Spin | Band | Level (eV) | Filling | Atoms spanned | Largest shares |
|---|---|---|---|---|---|
| up | 322 | 0.25 | 1.00 | 14.7 | F31 12%, F20 9%, F9 9% |
| up | 323 | 0.28 | 1.00 | 10.2 | F9 20%, F14 17%, F35 9% |
| up | 324 | 0.42 | 1.00 | 3.5 | F50 39%, F12 28%, F51 24% |
| up | 325 | 0.45 | 1.00 | 1.6 | F76 80%, F33 3%, F2 3% |
| up | 326 | 0.57 | 1.00 | 1.5 | F76 82%, F47 4%, F59 3% |
| up | 327 | 1.03 | 1.00 | 6.6 | F76 25%, Bi91 23%, F14 16% |
| up | 328 | 2.26 | 0.00 | 15.4 | Bi90 12%, Bi92 11%, Bi93 10% |
| down | 318 | 0.58 | 1.00 | 3.1 | F51 47%, F12 32%, F13 5% |
| down | 319 | 0.62 | 1.00 | 1.6 | F76 79%, F47 3%, F59 3% |
| down | 320 | 0.68 | 1.00 | 2.7 | F12 51%, F51 33%, F9 4% |
| down | 321 | 0.70 | 1.00 | 2.9 | F9 50%, F14 31%, F12 4% |
| down | 322 | 0.80 | 1.00 | 2.4 | F12 51%, F51 41% |
| down | 323 | 1.32 | 0.92 | 6.3 | F76 25%, Bi91 22%, F14 19% |
| down | 324 | 1.36 | 0.08 | 3.2 | F50 36%, F51 35%, F12 25% |
| down | 325 | 2.26 | 0.00 | 15.8 | Bi90 11%, Bi92 11%, Bi93 10% |

VASP's potentials at the atoms were these, in eV.

```
       1 -84.0201       2 -83.3021       3 -82.7552       4 -83.1867       5 -83.3089
       6 -82.9021       7 -82.5428       8 -82.7900       9 -82.4750      10 -83.4794
      11 -83.1896      12 -82.7812      13 -82.7579      14 -82.4676      15 -83.1806
      16 -83.1532      17 -83.1146      18 -84.1663      19 -82.5230      20 -82.3486
      21 -82.7341      22 -83.0004      23 -84.0082      24 -84.0342      25 -82.5831
      26 -82.4776      27 -83.1514      28 -82.8750      29 -82.6638      30 -82.9312
      31 -82.6181      32 -82.6036      33 -83.4245      34 -83.1614      35 -82.5517
      36 -82.7309      37 -83.2681      38 -82.8952      39 -84.0695      40 -82.7624
      41 -83.8516      42 -83.1744      43 -82.6427      44 -83.0579      45 -83.2834
      46 -82.5382      47 -82.5818      48 -83.1147      49 -83.4178      50 -84.0285
      51 -82.9024      52 -83.2415      53 -82.5518      54 -82.7542      55 -82.8587
      56 -82.6253      57 -83.6766      58 -82.5965      59 -82.7482      60 -84.3168
      61 -82.5889      62 -83.1555      63 -84.1287      64 -83.3106      65 -83.2393
      66 -83.1514      67 -83.4287      68 -82.9171      69 -83.0072      70 -82.9246
      71 -82.8055      72 -82.8008      73 -82.5693      74 -83.6636      75 -83.0300
      76 -81.5013      77 -83.3241      78 -82.6472      79 -83.3990      80 -83.0531
      81 -98.9601      82 -98.2984      83 -49.4351      84 -50.0497      85 -71.8301
      86 -71.8349      87 -72.3146      88 -72.0764      89 -72.0481      90 -72.4120
      91 -71.4282      92 -72.5714      93 -72.5288      94 -72.0036      95 -71.9638
```

F76, 5.8 Å away, lies 1.5 V from the far atoms' median. So the alignment leaves out F76 and Bi91.

The point-charge model gives +2.588 eV for the images. Beyond 4.75 Å the 53 remaining far atoms' potentials differ from the model's by −0.027 V, with a scatter of 0.314 V. So E_corr = 2.588 − (−3)(−0.027) = +2.508 eV.

E_defect − E_perfect = −1210.8476 − (−1280.2849) = 69.437 eV.

With the second sampling of k the same atoms gave this.

```
   1 F= -.12108304E+04 E0= -.12108287E+04  d E =-.340865E-02  mag=     4.0000
```

There the difference is −1210.8287 − (−1280.2689) = 69.440 eV. The error bar is √(0.003² + 0.943² + 0.012²), which is rounded to 0.95 eV.

Against the pure elements, with E_F = 0, E_f = 69.437 + (2.508) + (−58.217) + (−3)(−3.459) = 24.11 ± 0.95 eV. It becomes 24.11 + (−11.31) = 12.79 eV when F-rich and 24.11 + (−10.17) = 13.94 eV when F-poor.

##### Charge −4

VASP printed this energy after each step of the relaxation, in eV, and then these last iterations.

```
   1 F= -.12084683E+04 E0= -.12084683E+04  d E =-.931186E-07  mag=     3.0000
   1 F= -.12086279E+04 E0= -.12086279E+04  d E =-.120863E+04  mag=     3.0000
   2 F= -.12094835E+04 E0= -.12094835E+04  d E =-.120948E+04  mag=     3.0000
   3 F= -.12096481E+04 E0= -.12096481E+04  d E =-.120965E+04  mag=     3.0000
   4 F= -.12097343E+04 E0= -.12097343E+04  d E =-.120973E+04  mag=     3.0000
   5 F= -.12097439E+04 E0= -.12097439E+04  d E =-.120974E+04  mag=     3.0000
   6 F= -.12097561E+04 E0= -.12097561E+04  d E =-.120976E+04  mag=     3.0000
   7 F= -.12097696E+04 E0= -.12097696E+04  d E =-.120977E+04  mag=     3.0000
   8 F= -.12097848E+04 E0= -.12097848E+04  d E =-.120978E+04  mag=     3.0000
   9 F= -.12097863E+04 E0= -.12097863E+04  d E =-.120979E+04  mag=     3.0000
  10 F= -.12089928E+04 E0= -.12089927E+04  d E =-.120899E+04  mag=     3.0000
  11 F= -.12097495E+04 E0= -.12097495E+04  d E =-.120975E+04  mag=     3.0000
  12 F= -.12097850E+04 E0= -.12097850E+04  d E =-.120979E+04  mag=     3.0000
  13 F= -.12097855E+04 E0= -.12097855E+04  d E =-.120979E+04  mag=     3.0000
  14 F= -.12097930E+04 E0= -.12097930E+04  d E =-.120979E+04  mag=     3.0000
  15 F= -.12097950E+04 E0= -.12097950E+04  d E =-.120980E+04  mag=     3.0000
  16 F= -.12095792E+04 E0= -.12095792E+04  d E =-.120958E+04  mag=     3.0000
  17 F= -.12097883E+04 E0= -.12097883E+04  d E =-.120979E+04  mag=     3.0000
  18 F= -.12097955E+04 E0= -.12097955E+04  d E =-.120980E+04  mag=     3.0000
  19 F= -.12097996E+04 E0= -.12097996E+04  d E =-.120980E+04  mag=     3.0000
  20 F= -.12098015E+04 E0= -.12098015E+04  d E =-.120980E+04  mag=     3.0000
  21 F= -.12098052E+04 E0= -.12098052E+04  d E =-.120981E+04  mag=     3.0000
  22 F= -.12098074E+04 E0= -.12098074E+04  d E =-.120981E+04  mag=     3.0000
  23 F= -.12098074E+04 E0= -.12098074E+04  d E =-.120981E+04  mag=     3.0000
  24 F= -.12098094E+04 E0= -.12098094E+04  d E =-.120981E+04  mag=     3.0000
  25 F= -.12098109E+04 E0= -.12098109E+04  d E =-.120981E+04  mag=     3.0000
  26 F= -.12098121E+04 E0= -.12098121E+04  d E =-.120981E+04  mag=     3.0000
  27 F= -.12098141E+04 E0= -.12098141E+04  d E =-.120981E+04  mag=     3.0000
  28 F= -.12098161E+04 E0= -.12098161E+04  d E =-.120982E+04  mag=     3.0000
  29 F= -.12098151E+04 E0= -.12098151E+04  d E =-.120982E+04  mag=     3.0000
  30 F= -.12095635E+04 E0= -.12095635E+04  d E =-.120956E+04  mag=     3.0000
  31 F= -.12097830E+04 E0= -.12097830E+04  d E =-.120978E+04  mag=     3.0000
  32 F= -.12098094E+04 E0= -.12098094E+04  d E =-.120981E+04  mag=     3.0000
   1 F= -.12098135E+04 E0= -.12098135E+04  d E =-.269792E-08  mag=     3.0000

       N       E                     dE             d eps       ncg     rms          rms(c)
DAV:   1    -0.120981345756E+04   -0.12098E+04   -0.99978E-04   684   0.647E-02    0.912E-02
DAV:   2    -0.120981347151E+04   -0.13943E-04   -0.16602E-04   680   0.246E-02    0.956E-02
DAV:   3    -0.120981347340E+04   -0.18967E-05   -0.48798E-05   680   0.114E-02
   1 F= -.12098135E+04 E0= -.12098135E+04  d E =-.269792E-08  mag=     3.0000

  free  energy   TOTEN  =     -1209.81347340 eV
  energy  without entropy=    -1209.81347340  energy(sigma->0) =    -1209.81347340
```

It has 1 hole more than the nominal charges would give. It started from the perfect crystal's positions, with the bonds round one or two ions bent to hold the extra charge, slightly shaken. In 34 steps F fell by 1.35 eV, E0 ended at −1209.8135 eV, and the largest force ended at 0.068 eV/Å. The cell's moment is 3.00 μB. The relaxation and the second sampling of k took 139 min of wall time on 16 CPU cores.

Its atoms are F 1 to 80, Sb 81 to 82, Ta 83 to 84 and Bi 85 to 95. These are the relaxed atoms nearest to the defect, and any others that moved far or hold much spin, with the moments that VASP found in their spheres.

| Atom | From the defect (Å) | Offset x, y, z (Å) | Moved (Å) | Moment (μB) |
|---|---|---|---|---|
| F50 | 1.66 | 0.43 0.54 1.50 | 0.39 | 0.82 |
| F51 | 1.87 | −1.69 −0.65 0.49 | 0.29 | 0.80 |
| F12 | 2.08 | −0.32 1.88 −0.82 | 0.16 | 0.78 |
| F9 | 2.16 | −0.25 −0.86 −1.97 | 0.20 | 0.81 |
| F58 | 2.17 | 0.74 −1.93 0.65 | 0.09 | 0.01 |
| F20 | 2.27 | 2.17 0.08 −0.65 | 0.09 | 0.01 |
| F80 | 3.15 | −1.69 2.02 1.72 | 0.09 | 0.06 |
| F4 | 3.16 | −1.69 −2.62 −0.51 | 0.29 | 0.12 |
| F62 | 3.37 | 2.04 2.62 0.60 | 0.09 | 0.05 |
| F13 | 3.38 | −2.82 0.71 −1.73 | 0.11 | 0.00 |
| F46 | 3.51 | −0.69 −1.55 3.08 | 0.03 | −0.02 |
| F28 | 3.53 | 1.23 1.23 −3.07 | 0.06 | −0.03 |
| F14 | 3.67 | 2.04 −2.43 −1.85 | 0.04 | −0.13 |
| F56 | 3.73 | 2.96 −1.01 2.03 | 0.03 | 0.00 |
| Bi91 | 5.09 | 1.40 −3.35 −3.56 | 0.09 | −0.11 |
| F76 | 5.84 | −3.15 2.63 4.16 | 0.09 | −0.12 |
| F54 | 5.94 | −1.25 5.52 −1.80 | 0.14 | −0.16 |
| Bi86 | 5.99 | −1.85 4.50 −3.49 | 0.19 | −0.13 |
| F36 | 6.88 | 0.14 −5.35 4.32 | 0.18 | −0.16 |

VASP's levels round the last filled one were these, in eV.

```
 spin component 1
 k-point     1 :       0.2300    0.2700    0.2080
  band No.  band energies     occupation
    322      -2.4104      1.00000
    323      -2.3853      1.00000
    324      -2.3830      1.00000
    325      -2.3310      1.00000
    326      -2.2865      1.00000
    327      -0.3909      1.00000
    328       0.0549      0.00000
    329       0.1109      0.00000
    330       0.2271      0.00000
    331       0.3548      0.00000
    332       0.6443      0.00000
    333       0.6665      0.00000
 spin component 2
 k-point     1 :       0.2300    0.2700    0.2080
  band No.  band energies     occupation
    319      -2.0499      1.00000
    320      -2.0155      1.00000
    321      -1.9742      1.00000
    322      -1.9437      1.00000
    323      -0.4757      1.00000
    324      -0.3229      1.00000
    325      -0.1668      0.00000
    326      -0.1065      0.00000
    327       0.0286      0.00000
    328       0.2694      0.00000
    329       0.3347      0.00000
    330       0.4215      0.00000
```

The mean potential at the atoms differs from the perfect cell's so that +0.131 eV is added to each, and the perfect cell's highest filled level, −2.340 eV, is taken away. The shares are from VASP's projections on the atoms.

| Spin | Band | Level (eV) | Filling | Atoms spanned | Largest shares |
|---|---|---|---|---|---|
| up | 325 | 0.14 | 1.00 | 6.6 | F20 21%, F35 21%, F53 18% |
| up | 326 | 0.18 | 1.00 | 3.6 | F36 38%, F19 36%, F54 5% |
| up | 327 | 2.08 | 1.00 | 15.4 | Bi90 13%, Bi93 11%, F33 8% |
| up | 328 | 2.53 | 0.00 | 40.6 | Bi91 6%, F14 5%, F76 4% |
| down | 319 | 0.42 | 1.00 | 3.1 | F51 53%, F12 17%, F9 11% |
| down | 320 | 0.46 | 1.00 | 2 | F12 70%, F9 10%, F51 6% |
| down | 321 | 0.50 | 1.00 | 3.4 | F51 42%, F12 29%, F50 17% |
| down | 322 | 0.53 | 1.00 | 3.7 | F12 36%, F51 36%, F50 10% |
| down | 323 | 1.99 | 1.00 | 10.9 | Bi86 20%, F36 12%, F54 12% |
| down | 324 | 2.15 | 1.00 | 14.4 | Bi91 17%, F14 10%, F76 10% |
| down | 325 | 2.30 | 0.00 | 1.9 | F9 72%, F50 4% |
| down | 326 | 2.36 | 0.00 | 4.6 | F50 44%, F9 12%, Bi90 4% |

VASP's potentials at the atoms were these, in eV.

```
       1 -83.7535       2 -83.7153       3 -82.8543       4 -83.0012       5 -82.7402
       6 -82.8981       7 -82.4475       8 -82.6564       9 -83.0953      10 -82.8949
      11 -82.7876      12 -82.5737      13 -82.6960      14 -82.4133      15 -82.5530
      16 -83.0156      17 -83.6307      18 -83.7630      19 -82.2336      20 -82.4409
      21 -82.7870      22 -83.0277      23 -83.9869      24 -83.8894      25 -83.0530
      26 -82.5674      27 -83.2244      28 -82.9277      29 -82.8476      30 -83.0239
      31 -82.7978      32 -82.8779      33 -82.5575      34 -83.6283      35 -82.5707
      36 -82.2472      37 -83.6779      38 -82.8584      39 -83.8946      40 -82.6681
      41 -83.8455      42 -83.5653      43 -82.8666      44 -83.0848      45 -83.1945
      46 -82.8679      47 -82.3714      48 -82.5285      49 -82.9051      50 -83.0139
      51 -82.6841      52 -82.8253      53 -82.5227      54 -82.3203      55 -82.6542
      56 -83.0245      57 -83.6095      58 -82.5936      59 -82.4207      60 -84.0595
      61 -82.8173      62 -82.6493      63 -83.9369      64 -83.8782      65 -83.0276
      66 -82.9899      67 -82.7192      68 -82.9872      69 -82.9000      70 -82.8909
      71 -82.7336      72 -82.8503      73 -82.6745      74 -83.5814      75 -82.9575
      76 -82.4006      77 -83.6510      78 -82.5433      79 -83.8577      80 -82.5196
      81 -98.8207      82 -98.3397      83 -49.8593      84 -49.8519      85 -71.7826
      86 -71.4538      87 -72.3588      88 -72.0503      89 -72.0628      90 -71.7117
      91 -71.5480      92 -72.0660      93 -71.9398      94 -72.0895      95 -72.0888
```

F9, 2.2 Å away, lies 1.7 V from the far atoms' median, and its moment has gone from 0.00 to 0.81 μB, so it holds a carrier. So the alignment leaves out Bi89.

The point-charge model gives +4.601 eV for the images. Beyond 4.75 Å the 53 remaining far atoms' potentials differ from the model's by −0.204 V, with a scatter of 0.306 V. So E_corr = 4.601 − (−4)(−0.204) = +3.785 eV.

E_defect − E_perfect = −1209.8135 − (−1280.2849) = 70.471 eV.

With the second sampling of k the same atoms gave this.

```
   1 F= -.12097888E+04 E0= -.12097888E+04  d E =-.604462E-09  mag=     3.0000
```

There the difference is −1209.7888 − (−1280.2689) = 70.480 eV. The error bar is √(0.009² + 1.223² + 0.005²), which is rounded to 1.23 eV.

Against the pure elements, with E_F = 0, E_f = 70.471 + (3.785) + (−58.217) + (−4)(−3.459) = 29.88 ± 1.23 eV. It becomes 29.88 + (−11.31) = 18.56 eV when F-rich and 29.88 + (−10.17) = 19.71 eV when F-poor.

##### Charge −5

VASP printed this energy after each step of the relaxation, in eV, and then these last iterations.

```
   1 F= -.12061468E+04 E0= -.12061334E+04  d E =-.267751E-01
   1 F= -.12057897E+04 E0= -.12057784E+04  d E =-.120579E+04
   2 F= -.12075089E+04 E0= -.12074961E+04  d E =-.120751E+04
   3 F= -.12064563E+04 E0= -.12064497E+04  d E =-.120646E+04
   4 F= -.12076152E+04 E0= -.12076051E+04  d E =-.120762E+04
   5 F= -.12077180E+04 E0= -.12077090E+04  d E =-.120772E+04
   6 F= -.12078058E+04 E0= -.12077970E+04  d E =-.120781E+04
   7 F= -.12078442E+04 E0= -.12078357E+04  d E =-.120784E+04
   8 F= -.12078419E+04 E0= -.12078325E+04  d E =-.120784E+04
   9 F= -.12078061E+04 E0= -.12077973E+04  d E =-.120781E+04
  10 F= -.12077218E+04 E0= -.12077127E+04  d E =-.120772E+04
  11 F= -.12080715E+04 E0= -.12080625E+04  d E =-.120807E+04
  12 F= -.12088695E+04 E0= -.12088594E+04  d E =-.120887E+04
  13 F= -.12085248E+04 E0= -.12085157E+04  d E =-.120852E+04
  14 F= -.12090976E+04 E0= -.12090881E+04  d E =-.120910E+04
  15 F= -.12097751E+04 E0= -.12097668E+04  d E =-.120978E+04
  16 F= -.12103267E+04 E0= -.12103223E+04  d E =-.121033E+04
  17 F= -.12103906E+04 E0= -.12103906E+04  d E =-.121039E+04
  18 F= -.12111870E+04 E0= -.12111870E+04  d E =-.121119E+04
  19 F= -.12121782E+04 E0= -.12121782E+04  d E =-.121218E+04
  20 F= -.12119390E+04 E0= -.12119390E+04  d E =-.121194E+04
  21 F= -.12127445E+04 E0= -.12127445E+04  d E =-.121274E+04
  22 F= -.12133920E+04 E0= -.12133920E+04  d E =-.121339E+04
  23 F= -.12136296E+04 E0= -.12136296E+04  d E =-.121363E+04
  24 F= -.12137632E+04 E0= -.12137632E+04  d E =-.121376E+04
  25 F= -.12139442E+04 E0= -.12139442E+04  d E =-.121394E+04
  26 F= -.12140518E+04 E0= -.12140518E+04  d E =-.121405E+04
  27 F= -.12141349E+04 E0= -.12141349E+04  d E =-.121413E+04
  28 F= -.12141841E+04 E0= -.12141841E+04  d E =-.121418E+04
  29 F= -.12141896E+04 E0= -.12141896E+04  d E =-.121419E+04
  30 F= -.12142033E+04 E0= -.12142033E+04  d E =-.121420E+04
  31 F= -.12142384E+04 E0= -.12142384E+04  d E =-.121424E+04
  32 F= -.12142545E+04 E0= -.12142545E+04  d E =-.121425E+04
  33 F= -.12142657E+04 E0= -.12142657E+04  d E =-.121427E+04
  34 F= -.12142731E+04 E0= -.12142731E+04  d E =-.121427E+04
  35 F= -.12142842E+04 E0= -.12142842E+04  d E =-.121428E+04
  36 F= -.12142269E+04 E0= -.12142269E+04  d E =-.121423E+04
  37 F= -.12142832E+04 E0= -.12142832E+04  d E =-.121428E+04
  38 F= -.12142896E+04 E0= -.12142896E+04  d E =-.121429E+04
  39 F= -.12142555E+04 E0= -.12142555E+04  d E =-.121426E+04
  40 F= -.12142908E+04 E0= -.12142908E+04  d E =-.121429E+04
  41 F= -.12142959E+04 E0= -.12142959E+04  d E =-.121430E+04
  42 F= -.12142918E+04 E0= -.12142918E+04  d E =-.121429E+04
  43 F= -.12142989E+04 E0= -.12142989E+04  d E =-.121430E+04
  44 F= -.12141933E+04 E0= -.12141933E+04  d E =-.121419E+04
  45 F= -.12142996E+04 E0= -.12142996E+04  d E =-.121430E+04
  46 F= -.12142507E+04 E0= -.12142507E+04  d E =-.121425E+04
  47 F= -.12142974E+04 E0= -.12142974E+04  d E =-.121430E+04
  48 F= -.12142706E+04 E0= -.12142706E+04  d E =-.121427E+04
   1 F= -.12142985E+04 E0= -.12142985E+04  d E =-.694084E-12

       N       E                     dE             d eps       ncg     rms          rms(c)
DAV:   1    -0.121429850697E+04   -0.12143E+04   -0.10233E-03   352   0.551E-02    0.962E-02
DAV:   2    -0.121429852395E+04   -0.16981E-04   -0.21976E-04   352   0.260E-02    0.936E-02
DAV:   3    -0.121429852349E+04    0.45843E-06   -0.66307E-05   340   0.122E-02
   1 F= -.12142985E+04 E0= -.12142985E+04  d E =-.694084E-12

  free  energy   TOTEN  =     -1214.29852349 eV
  energy  without entropy=    -1214.29852349  energy(sigma->0) =    -1214.29852349
```

It started from the perfect crystal's positions, slightly shaken. In 50 steps F fell by 8.15 eV, E0 ended at −1214.2985 eV, and the largest force ended at 0.116 eV/Å. Its electrons are even in number, and this run had no unpaired spins. The relaxation and the second sampling of k took 261 min of wall time on 16 CPU cores.

Its atoms are F 1 to 80, Sb 81 to 82, Ta 83 to 84 and Bi 85 to 95. These are the relaxed atoms nearest to the defect, and any others that moved far.

| Atom | From the defect (Å) | Offset x, y, z (Å) | Moved (Å) |
|---|---|---|---|
| F12 | 0.62 | −0.26 0.49 0.28 | 1.70 |
| F51 | 1.58 | −1.44 −0.20 0.62 | 0.46 |
| F58 | 2.14 | 0.73 −1.93 0.55 | 0.05 |
| F20 | 2.25 | 2.16 0.04 −0.63 | 0.09 |
| F9 | 2.94 | −0.06 −1.55 −2.50 | 1.03 |
| F62 | 3.20 | 1.87 2.51 0.64 | 0.22 |
| F13 | 3.31 | −2.76 0.70 −1.69 | 0.05 |
| F46 | 3.36 | −0.58 −1.57 2.91 | 0.20 |
| F4 | 3.36 | −1.68 −2.84 −0.65 | 0.07 |
| F80 | 3.38 | −1.83 2.17 1.83 | 0.22 |
| F28 | 3.53 | 1.15 1.30 −3.07 | 0.05 |
| F50 | 3.55 | 1.22 0.48 3.30 | 1.65 |
| F56 | 3.69 | 2.88 −1.12 2.02 | 0.15 |
| F14 | 3.85 | 2.34 −2.41 −1.88 | 0.34 |
| Bi91 | 4.61 | 1.05 −3.07 −3.27 | 0.55 |
| Bi95 | 4.67 | −0.22 −0.60 4.62 | 0.31 |
| F2 | 4.79 | 1.44 −1.11 −4.43 | 0.36 |
| Ta83 | 4.80 | 3.22 −0.09 3.56 | 0.32 |
| F64 | 5.07 | 1.83 −1.32 4.54 | 0.85 |
| F59 | 5.13 | −0.75 −3.94 −3.21 | 0.63 |
| F61 | 5.76 | −2.07 −1.09 5.27 | 0.30 |
| F76 | 6.22 | −3.18 3.00 4.43 | 0.38 |

These pairs are much closer than any of their kind in the perfect crystal: F–F at 1.41 Å.

F12 has moved to within 0.62 Å of the emptied site, so the defect has ended as F on the Bi site. Its own old place is the empty one.

VASP's levels round the last filled one were these, in eV.

```
 k-point     1 :       0.2300    0.2700    0.2080
  band No.  band energies     occupation
    321      -2.2436      2.00000
    322      -2.2305      2.00000
    323      -2.1701      2.00000
    324      -2.1194      2.00000
    325      -2.0140      2.00000
    326      -0.1303      2.00000
    327       0.0851      0.00000
    328       0.1850      0.00000
    329       0.3754      0.00000
    330       0.4578      0.00000
    331       0.7189      0.00000
    332       0.8519      0.00000
```

The mean potential at the atoms differs from the perfect cell's so that +0.131 eV is added to each, and the perfect cell's highest filled level, −2.340 eV, is taken away. The shares are from VASP's projections on the atoms.

| Band | Level (eV) | Filling | Atoms spanned | Largest shares |
|---|---|---|---|---|
| 321 | 0.23 | 1.00 | 4.1 | F51 36%, F12 33%, F59 5% |
| 322 | 0.24 | 1.00 | 11.7 | F59 15%, F51 13%, F12 12% |
| 323 | 0.30 | 1.00 | 3.1 | F51 40%, F12 40%, F80 6% |
| 324 | 0.35 | 1.00 | 3.8 | F47 47%, F43 17%, F76 8% |
| 325 | 0.46 | 1.00 | 3.6 | F9 42%, F59 28%, F14 13% |
| 326 | 2.34 | 1.00 | 21.2 | Bi90 9%, Bi93 8%, Bi92 8% |
| 327 | 2.56 | 0.00 | 31.4 | Bi86 8%, Bi87 7%, Bi94 6% |

The defect, or an ion beside it, has given up one or more of the electrons that its nominal charge would keep. The orbital that holds the electron, or part of it, spans 21.2 atoms and lies near the conduction band's edge, so the electron has gone to the band. From this start the defect doesn't localise that carrier, so this isn't counted as a charge state of its own. The carrier is taken as free, which leaves out any weaker binding.

##### Its transition levels

Of these states, that at −2 is lowest for every Fermi level in the gap. This leaves out charge −1, for which no run reached a usable energy, and which could add a level.

#### The Bi interstitial, from void 3

##### Charge +5

VASP printed this energy after each step of the relaxation, in eV, and then these last iterations.

```
   1 F= -.13377865E+04 E0= -.13377703E+04  d E =-.323562E-01
   1 F= -.13390542E+04 E0= -.13390406E+04  d E =-.133905E+04
   2 F= -.13397240E+04 E0= -.13397127E+04  d E =-.133972E+04
   3 F= -.13399336E+04 E0= -.13399228E+04  d E =-.133993E+04
   4 F= -.13401775E+04 E0= -.13401671E+04  d E =-.134018E+04
   5 F= -.13403856E+04 E0= -.13403754E+04  d E =-.134039E+04
   6 F= -.13404484E+04 E0= -.13404399E+04  d E =-.134045E+04
   7 F= -.13406336E+04 E0= -.13406287E+04  d E =-.134063E+04
   8 F= -.13408347E+04 E0= -.13408347E+04  d E =-.134083E+04
   9 F= -.13409689E+04 E0= -.13409689E+04  d E =-.134097E+04
  10 F= -.13410716E+04 E0= -.13410716E+04  d E =-.134107E+04
  11 F= -.13411134E+04 E0= -.13411134E+04  d E =-.134111E+04
  12 F= -.13412203E+04 E0= -.13412203E+04  d E =-.134122E+04
  13 F= -.13413256E+04 E0= -.13413256E+04  d E =-.134133E+04
  14 F= -.13414343E+04 E0= -.13414343E+04  d E =-.134143E+04
  15 F= -.13415332E+04 E0= -.13415332E+04  d E =-.134153E+04
  16 F= -.13416274E+04 E0= -.13416274E+04  d E =-.134163E+04
  17 F= -.13416316E+04 E0= -.13416316E+04  d E =-.134163E+04
  18 F= -.13416835E+04 E0= -.13416835E+04  d E =-.134168E+04
  19 F= -.13417066E+04 E0= -.13417066E+04  d E =-.134171E+04
  20 F= -.13417535E+04 E0= -.13417535E+04  d E =-.134175E+04
  21 F= -.13417761E+04 E0= -.13417761E+04  d E =-.134178E+04
  22 F= -.13418020E+04 E0= -.13418020E+04  d E =-.134180E+04
  23 F= -.13418324E+04 E0= -.13418324E+04  d E =-.134183E+04
  24 F= -.13417587E+04 E0= -.13417587E+04  d E =-.134176E+04
  25 F= -.13418689E+04 E0= -.13418689E+04  d E =-.134187E+04
  26 F= -.13418955E+04 E0= -.13418955E+04  d E =-.134190E+04
  27 F= -.13419297E+04 E0= -.13419297E+04  d E =-.134193E+04
  28 F= -.13419441E+04 E0= -.13419441E+04  d E =-.134194E+04
  29 F= -.13419575E+04 E0= -.13419575E+04  d E =-.134196E+04
  30 F= -.13419664E+04 E0= -.13419664E+04  d E =-.134197E+04
  31 F= -.13419754E+04 E0= -.13419754E+04  d E =-.134198E+04
  32 F= -.13419835E+04 E0= -.13419835E+04  d E =-.134198E+04
  33 F= -.13419947E+04 E0= -.13419947E+04  d E =-.134199E+04
  34 F= -.13420078E+04 E0= -.13420078E+04  d E =-.134201E+04
  35 F= -.13420196E+04 E0= -.13420196E+04  d E =-.134202E+04
  36 F= -.13420222E+04 E0= -.13420222E+04  d E =-.134202E+04
  37 F= -.13420321E+04 E0= -.13420321E+04  d E =-.134203E+04
  38 F= -.13420363E+04 E0= -.13420363E+04  d E =-.134204E+04
  39 F= -.13420399E+04 E0= -.13420399E+04  d E =-.134204E+04
  40 F= -.13420422E+04 E0= -.13420422E+04  d E =-.134204E+04
  41 F= -.13420444E+04 E0= -.13420444E+04  d E =-.134204E+04
  42 F= -.13420465E+04 E0= -.13420465E+04  d E =-.134205E+04
  43 F= -.13420487E+04 E0= -.13420487E+04  d E =-.134205E+04
   1 F= -.13420504E+04 E0= -.13420504E+04  d E =-.308565E-14
   1 F= -.13419297E+04 E0= -.13419297E+04  d E =-.960890E-37
   1 F= -.13420483E+04 E0= -.13420483E+04  d E =-.157109E-22

       N       E                     dE             d eps       ncg     rms          rms(c)
...
DAV:   6    -0.134207892480E+04    0.27923E-01   -0.33314E-01   700   0.144E+00    0.184E+00
DAV:   7    -0.134205247640E+04    0.26448E-01   -0.93472E-02   720   0.102E+00    0.674E-01
DAV:   8    -0.134204949456E+04    0.29818E-02   -0.38135E-02   832   0.716E-01    0.277E-01
DAV:   9    -0.134204863525E+04    0.85930E-03   -0.81323E-03   704   0.270E-01    0.209E-01
DAV:  10    -0.134204847335E+04    0.16191E-03   -0.31122E-03   696   0.150E-01    0.107E-01
DAV:  11    -0.134204829564E+04    0.17771E-03   -0.11204E-03   672   0.149E-01
   1 F= -.13420483E+04 E0= -.13420483E+04  d E =-.157109E-22

  free  energy   TOTEN  =     -1342.04829564 eV
  energy  without entropy=    -1342.04829564  energy(sigma->0) =    -1342.04829564
```

At this charge every ion could keep its nominal one. It started from PET-MAD's structure, slightly shaken. In 47 steps F fell by 4.26 eV, E0 ended at −1342.0483 eV, and the largest force ended at 0.169 eV/Å. Its electrons are even in number, and this run had no unpaired spins. The relaxation and the second sampling of k took 78 min of wall time on 16 CPU cores.

Its atoms are F 1 to 80, Sb 81 to 82, Ta 83 to 84 and Bi 85 to 97. These are the relaxed atoms nearest to the defect, and any others that moved far.

| Atom | From the defect (Å) | Offset x, y, z (Å) | Moved (Å) |
|---|---|---|---|
| Bi97 (the defect's) | 0.00 | 0.00 0.00 0.00 |  |
| F9 | 1.98 | 0.85 −1.56 0.88 | 0.50 |
| F7 | 2.07 | 0.07 2.06 −0.12 | 0.12 |
| F21 | 2.07 | 0.22 −0.78 −1.91 | 0.86 |
| F13 | 2.08 | −1.49 −0.05 1.46 | 0.08 |
| F28 | 2.13 | 2.00 0.37 −0.62 | 0.83 |
| F25 | 2.17 | −1.80 0.54 −1.09 | 0.80 |
| F12 | 2.27 | 1.00 0.77 1.88 | 0.64 |
| F30 | 2.63 | −1.35 −2.24 −0.32 | 0.44 |
| F3 | 3.50 | 1.38 1.56 −2.81 | 0.48 |
| F15 | 3.53 | −1.07 2.48 2.28 | 0.35 |
| Bi90 | 3.55 | 2.21 −0.24 −2.76 | 1.07 |
| F2 | 3.60 | 2.57 −1.94 −1.62 | 0.42 |
| F51 | 3.73 | −0.26 −1.04 3.57 | 0.29 |
| Bi87 | 3.97 | 1.54 −0.23 3.65 | 0.76 |
| F4 | 3.97 | −0.44 −3.37 2.06 | 0.41 |
| Sb81 | 3.99 | −3.42 −0.36 2.03 | 0.31 |
| F59 | 4.16 | 0.96 −4.04 −0.32 | 0.30 |
| F32 | 4.19 | −0.04 −3.17 −2.74 | 0.45 |
| F19 | 4.22 | −2.34 3.50 0.01 | 0.36 |
| F14 | 4.45 | 3.29 −2.85 0.91 | 0.37 |
| F6 | 4.60 | 1.45 −1.45 −4.12 | 0.86 |
| F35 | 4.71 | 4.67 −0.54 0.29 | 0.44 |
| F80 | 4.72 | 0.26 1.34 4.51 | 0.63 |

These pairs are much closer than any of their kind in the perfect crystal: Bi–Bi at 3.55 Å.

VASP's levels round the last filled one were these, in eV.

```
 k-point     1 :       0.2300    0.2700    0.2080
  band No.  band energies     occupation
    321      -1.9148      2.00000
    322      -1.8845      2.00000
    323      -1.8613      2.00000
    324      -1.8262      2.00000
    325      -1.8067      2.00000
    326      -1.7442      2.00000
    327      -0.7507      0.00000
    328      -0.3219      0.00000
    329      -0.0123      0.00000
    330       0.3706      0.00000
    331       0.4427      0.00000
    332       0.6222      0.00000
```

The mean potential at the atoms differs from the perfect cell's so that −0.140 eV is added to each, and the perfect cell's highest filled level, −2.340 eV, is taken away. The shares are from VASP's projections on the atoms.

| Band | Level (eV) | Filling | Atoms spanned | Largest shares |
|---|---|---|---|---|
| 321 | 0.29 | 1.00 | 11.9 | F43 15%, F61 14%, F47 11% |
| 322 | 0.32 | 1.00 | 5.8 | F22 37%, F38 13%, F71 9% |
| 323 | 0.34 | 1.00 | 15.8 | F71 14%, F22 11%, F47 9% |
| 324 | 0.37 | 1.00 | 7.1 | F59 31%, F32 15%, F71 8% |
| 325 | 0.39 | 1.00 | 14 | F59 15%, F71 12%, F61 10% |
| 326 | 0.46 | 1.00 | 3.5 | F71 48%, F43 22%, F76 5% |
| 327 | 1.45 | 0.00 | 15.5 | Bi97 18%, F9 9%, Bi87 8% |
| 328 | 1.88 | 0.00 | 15.5 | Bi87 16%, F50 9%, Bi97 9% |
| 329 | 2.19 | 0.00 | 15.5 | Bi90 17%, F3 9%, F6 9% |

VASP's potentials at the atoms were these, in eV.

```
       1 -82.9490       2 -83.2240       3 -82.8383       4 -82.2599       5 -82.4698
       6 -83.0599       7 -83.8843       8 -82.8352       9 -83.2137      10 -83.3717
      11 -82.6477      12 -83.8891      13 -84.3846      14 -82.2017      15 -82.5164
      16 -81.9323      17 -82.8698      18 -83.4863      19 -82.5185      20 -83.8564
      21 -84.0704      22 -81.8464      23 -83.0920      24 -83.6963      25 -83.6377
      26 -82.2730      27 -82.2567      28 -83.4806      29 -82.2089      30 -82.7321
      31 -82.2842      32 -82.1182      33 -82.8043      34 -82.8878      35 -82.2726
      36 -82.9049      37 -82.8481      38 -82.0964      39 -82.8241      40 -82.0356
      41 -83.0563      42 -83.4383      43 -82.1890      44 -82.0470      45 -82.3284
      46 -82.2046      47 -82.0614      48 -82.3508      49 -82.6831      50 -83.3486
      51 -82.9349      52 -82.5606      53 -82.1297      54 -82.7319      55 -82.5331
      56 -83.1029      57 -82.7154      58 -83.1933      59 -81.8666      60 -83.8459
      61 -82.0125      62 -83.2483      63 -82.8418      64 -83.2477      65 -81.9217
      66 -82.4323      67 -82.5452      68 -82.3791      69 -82.0660      70 -82.0838
      71 -81.7766      72 -82.0437      73 -82.5661      74 -82.3323      75 -82.3583
      76 -82.1812      77 -83.2038      78 -82.6559      79 -83.4538      80 -83.4447
      81 -98.3355      82 -98.1462      83 -49.5024      84 -48.6401      85 -71.5118
      86 -71.8831      87 -72.4557      88 -71.1745      89 -71.0298      90 -72.2281
      91 -71.6820      92 -71.1356      93 -71.8564      94 -71.7362      95 -71.4086
      96 -71.2915      97 -72.7341
```

F9, 2.0 Å away, lies 3.0 V from the far atoms' median. So the alignment leaves out F58. F28, 2.1 Å away, lies 2.2 V from the far atoms' median. So the alignment leaves out F24.

The point-charge model gives +7.190 eV for the images. Beyond 4.75 Å the 57 remaining far atoms' potentials differ from the model's by +0.160 V, with a scatter of 0.370 V. So E_corr = 7.190 − (+5)(0.160) = +6.389 eV.

E_defect − E_perfect = −1342.0483 − (−1280.2849) = −61.763 eV.

With the second sampling of k the same atoms gave this.

```
   1 F= -.13420328E+04 E0= -.13420328E+04  d E =-.552680E-23
```

There the difference is −1342.0328 − (−1280.2689) = −61.764 eV. The error bar is √(0.000² + 1.852² + 0.006²), which is rounded to 1.85 eV.

Against the pure elements, with E_F = 0, E_f = −61.763 + (6.389) − (−58.217) + (+5)(−3.459) = −14.45 ± 1.85 eV. It becomes −14.45 − (−11.31) = −3.14 eV when F-rich and −14.45 − (−10.17) = −4.28 eV when F-poor.

##### Charge +4

VASP printed this energy after each step of the relaxation, in eV, and then these last iterations.

```
   1 F= -.13391954E+04 E0= -.13391850E+04  d E =-.208517E-01  mag=     0.5131
   1 F= -.13408608E+04 E0= -.13408556E+04  d E =-.134086E+04  mag=     0.9180
   2 F= -.13412291E+04 E0= -.13412224E+04  d E =-.134123E+04  mag=     0.6613
   3 F= -.13407133E+04 E0= -.13407097E+04  d E =-.134071E+04  mag=    -0.6726
   4 F= -.13415075E+04 E0= -.13415008E+04  d E =-.134151E+04  mag=    -0.1524
   5 F= -.13416348E+04 E0= -.13416340E+04  d E =-.134163E+04  mag=    -0.9524
   6 F= -.13419932E+04 E0= -.13419932E+04  d E =-.134199E+04  mag=    -1.0000
   7 F= -.13420784E+04 E0= -.13420784E+04  d E =-.134208E+04  mag=    -1.0000
   8 F= -.13422545E+04 E0= -.13422545E+04  d E =-.134225E+04  mag=    -1.0000
   9 F= -.13422993E+04 E0= -.13422993E+04  d E =-.134230E+04  mag=    -1.0000
  10 F= -.13424034E+04 E0= -.13424034E+04  d E =-.134240E+04  mag=    -1.0000
  11 F= -.13424735E+04 E0= -.13424735E+04  d E =-.134247E+04  mag=    -1.0000
  12 F= -.13425306E+04 E0= -.13425306E+04  d E =-.134253E+04  mag=    -1.0000
  13 F= -.13425662E+04 E0= -.13425662E+04  d E =-.134257E+04  mag=    -1.0000
  14 F= -.13426001E+04 E0= -.13426001E+04  d E =-.134260E+04  mag=    -1.0000
  15 F= -.13426348E+04 E0= -.13426348E+04  d E =-.134263E+04  mag=    -1.0000
  16 F= -.13426640E+04 E0= -.13426640E+04  d E =-.134266E+04  mag=    -1.0000
  17 F= -.13426332E+04 E0= -.13426332E+04  d E =-.134263E+04  mag=    -1.0000
  18 F= -.13427105E+04 E0= -.13427105E+04  d E =-.134271E+04  mag=    -1.0000
  19 F= -.13427136E+04 E0= -.13427136E+04  d E =-.134271E+04  mag=    -1.0000
  20 F= -.13427769E+04 E0= -.13427769E+04  d E =-.134278E+04  mag=    -1.0000
  21 F= -.13428301E+04 E0= -.13428301E+04  d E =-.134283E+04  mag=    -1.0000
  22 F= -.13429550E+04 E0= -.13429550E+04  d E =-.134296E+04  mag=    -1.0000
  23 F= -.13430354E+04 E0= -.13430354E+04  d E =-.134304E+04  mag=    -1.0000
  24 F= -.13430585E+04 E0= -.13430585E+04  d E =-.134306E+04  mag=    -1.0000
  25 F= -.13430970E+04 E0= -.13430970E+04  d E =-.134310E+04  mag=    -1.0000
  26 F= -.13431177E+04 E0= -.13431177E+04  d E =-.134312E+04  mag=    -1.0000
  27 F= -.13431369E+04 E0= -.13431369E+04  d E =-.134314E+04  mag=    -1.0000
  28 F= -.13431560E+04 E0= -.13431560E+04  d E =-.134316E+04  mag=    -1.0000
  29 F= -.13431703E+04 E0= -.13431703E+04  d E =-.134317E+04  mag=    -1.0000
  30 F= -.13431813E+04 E0= -.13431813E+04  d E =-.134318E+04  mag=    -1.0000
  31 F= -.13431876E+04 E0= -.13431876E+04  d E =-.134319E+04  mag=    -1.0000
  32 F= -.13429116E+04 E0= -.13429116E+04  d E =-.134291E+04  mag=    -1.0000
  33 F= -.13431895E+04 E0= -.13431895E+04  d E =-.134319E+04  mag=    -1.0000
  34 F= -.13431593E+04 E0= -.13431593E+04  d E =-.134316E+04  mag=    -1.0000
  35 F= -.13431940E+04 E0= -.13431940E+04  d E =-.134319E+04  mag=    -1.0000
  36 F= -.13431899E+04 E0= -.13431899E+04  d E =-.134319E+04  mag=    -1.0000
  37 F= -.13431999E+04 E0= -.13431999E+04  d E =-.134320E+04  mag=    -1.0000
  38 F= -.13432019E+04 E0= -.13432019E+04  d E =-.134320E+04  mag=    -1.0000
  39 F= -.13430184E+04 E0= -.13430184E+04  d E =-.134302E+04  mag=    -1.0000
  40 F= -.13432055E+04 E0= -.13432055E+04  d E =-.134321E+04  mag=    -1.0000
  41 F= -.13432098E+04 E0= -.13432098E+04  d E =-.134321E+04  mag=    -1.0000
  42 F= -.13432243E+04 E0= -.13432243E+04  d E =-.134322E+04  mag=    -1.0000
  43 F= -.13432305E+04 E0= -.13432305E+04  d E =-.134323E+04  mag=    -1.0000
  44 F= -.13432399E+04 E0= -.13432399E+04  d E =-.134324E+04  mag=    -1.0000
  45 F= -.13432450E+04 E0= -.13432450E+04  d E =-.134325E+04  mag=    -1.0000
  46 F= -.13432470E+04 E0= -.13432470E+04  d E =-.134325E+04  mag=    -1.0000
  47 F= -.13427786E+04 E0= -.13427786E+04  d E =-.134278E+04  mag=    -1.0000
  48 F= -.13432297E+04 E0= -.13432297E+04  d E =-.134323E+04  mag=    -1.0000
  49 F= -.13432444E+04 E0= -.13432444E+04  d E =-.134324E+04  mag=    -1.0000
  50 F= -.13432568E+04 E0= -.13432568E+04  d E =-.134326E+04  mag=    -1.0000
  51 F= -.13432555E+04 E0= -.13432555E+04  d E =-.134326E+04  mag=    -1.0000
  52 F= -.13410369E+04 E0= -.13410369E+04  d E =-.134104E+04  mag=    -1.0000
  53 F= -.13432358E+04 E0= -.13432358E+04  d E =-.134324E+04  mag=    -1.0000
  54 F= -.13432535E+04 E0= -.13432535E+04  d E =-.134325E+04  mag=    -1.0000
  55 F= -.13432566E+04 E0= -.13432566E+04  d E =-.134326E+04  mag=    -1.0000
  56 F= -.13432586E+04 E0= -.13432586E+04  d E =-.134326E+04  mag=    -1.0000
   1 F= -.13432600E+04 E0= -.13432600E+04  d E =-.467575E-48  mag=    -1.0000

       N       E                     dE             d eps       ncg     rms          rms(c)
DAV:   1    -0.134326001705E+04   -0.13433E+04   -0.37465E-04   692   0.367E-02    0.186E-02
DAV:   2    -0.134326001897E+04   -0.19163E-05   -0.87122E-05   692   0.166E-02    0.216E-02
DAV:   3    -0.134326002275E+04   -0.37799E-05   -0.28949E-05   680   0.803E-03
   1 F= -.13432600E+04 E0= -.13432600E+04  d E =-.467575E-48  mag=    -1.0000

  free  energy   TOTEN  =     -1343.26002275 eV
  energy  without entropy=    -1343.26002275  energy(sigma->0) =    -1343.26002275
```

It has 1 electron more than the nominal charges would give. It started from PET-MAD's structure, with the bonds round one or two ions bent to hold the extra charge, slightly shaken. In 58 steps F fell by 4.06 eV, E0 ended at −1343.2600 eV, and the largest force ended at 0.077 eV/Å. The cell's moment is −1.00 μB. The relaxation and the second sampling of k took 207 min of wall time on 16 CPU cores.

Its atoms are F 1 to 80, Sb 81 to 82, Ta 83 to 84 and Bi 85 to 97. These are the relaxed atoms nearest to the defect, and any others that moved far or hold much spin, with the moments that VASP found in their spheres.

| Atom | From the defect (Å) | Offset x, y, z (Å) | Moved (Å) | Moment (μB) |
|---|---|---|---|---|
| Bi97 (the defect's) | 0.00 | 0.00 0.00 0.00 |  | 0.00 |
| F9 | 1.97 | 0.70 −1.84 −0.07 | 0.51 | 0.00 |
| F12 | 2.02 | 1.15 1.02 1.31 | 0.51 | 0.00 |
| F13 | 2.08 | −2.08 −0.07 0.06 | 0.51 | 0.00 |
| F7 | 2.11 | −0.38 1.89 −0.86 | 0.18 | 0.00 |
| F51 | 2.14 | −0.41 −0.74 1.96 | 1.16 | 0.00 |
| F21 | 2.17 | −0.34 −0.46 −2.10 | 0.15 | 0.00 |
| F28 | 2.19 | 1.81 0.38 −1.18 | 0.39 | 0.00 |
| F15 | 3.01 | −1.35 2.23 1.50 | 0.54 | 0.00 |
| F30 | 3.36 | −1.93 −2.54 −1.03 | 0.19 | 0.00 |
| F20 | 3.48 | 2.95 −0.78 1.68 | 0.14 | 0.00 |
| Bi90 | 3.57 | 1.55 −0.25 −3.21 | 0.57 | 0.00 |
| Bi87 | 3.68 | 1.38 −0.48 3.38 | 1.33 | 0.00 |
| F2 | 3.72 | 2.01 −2.07 −2.35 | 0.26 | 0.00 |
| F80 | 4.05 | −0.25 1.22 3.86 | 0.52 | 0.00 |
| F35 | 4.28 | 4.16 −0.76 −0.65 | 0.38 | 0.00 |
| F62 | 4.42 | 2.66 1.62 3.14 | 0.49 | 0.00 |
| F78 | 4.51 | 4.14 1.51 0.93 | 0.51 | 0.00 |
| F17 | 4.62 | −1.52 0.30 −4.35 | 0.32 | −0.01 |
| Bi91 | 4.63 | −1.09 3.03 3.33 | 0.32 | 0.00 |
| F6 | 5.00 | 0.88 −1.27 −4.75 | 0.51 | 0.00 |
| Bi94 | 5.03 | 3.09 3.35 2.13 | 0.57 | 0.00 |
| F46 | 5.50 | 0.44 −1.79 5.18 | 0.58 | 0.00 |
| F48 | 5.51 | −2.98 2.66 3.79 | 0.49 | 0.00 |
| F34 | 5.92 | −2.97 2.25 −4.60 | 0.79 | −0.51 |
| F50 | 6.26 | 2.87 0.45 5.54 | 2.15 | −0.41 |

These pairs are much closer than any of their kind in the perfect crystal: F–F at 1.91 Å and Bi–Bi at 3.57 Å.

VASP's levels round the last filled one were these, in eV.

```
 spin component 1
 k-point     1 :       0.2300    0.2700    0.2080
  band No.  band energies     occupation
    321      -1.9176      1.00000
    322      -1.8953      1.00000
    323      -1.8618      1.00000
    324      -1.8318      1.00000
    325      -1.8273      1.00000
    326      -1.7867      1.00000
    327      -0.4405      0.00000
    328      -0.3228      0.00000
    329       0.1823      0.00000
    330       0.3928      0.00000
    331       0.5389      0.00000
    332       0.8042      0.00000
 spin component 2
 k-point     1 :       0.2300    0.2700    0.2080
  band No.  band energies     occupation
    322      -1.9213      1.00000
    323      -1.8980      1.00000
    324      -1.8650      1.00000
    325      -1.8398      1.00000
    326      -1.8293      1.00000
    327      -1.8023      1.00000
    328      -0.3836      0.00000
    329       0.1793      0.00000
    330       0.3845      0.00000
    331       0.5372      0.00000
    332       0.8025      0.00000
    333       0.9304      0.00000
```

The mean potential at the atoms differs from the perfect cell's so that −0.205 eV is added to each, and the perfect cell's highest filled level, −2.340 eV, is taken away. The shares are from VASP's projections on the atoms.

| Spin | Band | Level (eV) | Filling | Atoms spanned | Largest shares |
|---|---|---|---|---|---|
| up | 321 | 0.22 | 1.00 | 14.6 | F71 19%, F44 10%, F11 8% |
| up | 322 | 0.24 | 1.00 | 10 | F22 24%, F71 13%, F44 10% |
| up | 323 | 0.27 | 1.00 | 9.4 | F22 28%, F53 8%, F52 8% |
| up | 324 | 0.30 | 1.00 | 10.4 | F53 20%, F71 13%, F22 12% |
| up | 325 | 0.31 | 1.00 | 12.8 | F38 16%, F71 12%, F66 9% |
| up | 326 | 0.35 | 1.00 | 5.2 | F71 40%, F45 11%, F53 10% |
| up | 327 | 1.70 | 0.00 | 8.5 | F34 24%, F50 20%, Bi97 10% |
| up | 328 | 1.81 | 0.00 | 7.6 | F34 26%, F50 20%, Bi97 11% |
| up | 329 | 2.32 | 0.00 | 16.1 | Bi90 17%, F6 9%, F3 8% |
| down | 322 | 0.21 | 1.00 | 14.2 | F71 21%, F44 7%, F22 7% |
| down | 323 | 0.24 | 1.00 | 9.4 | F22 25%, F44 13%, F71 10% |
| down | 324 | 0.27 | 1.00 | 11 | F22 24%, F53 9%, F71 9% |
| down | 325 | 0.30 | 1.00 | 10.4 | F71 19%, F22 14%, F53 13% |
| down | 326 | 0.31 | 1.00 | 12 | F38 17%, F71 12%, F66 9% |
| down | 327 | 0.33 | 1.00 | 7.9 | F71 27%, F53 17%, F70 8% |
| down | 328 | 1.75 | 0.00 | 12.9 | Bi97 21%, F9 9%, F12 8% |
| down | 329 | 2.31 | 0.00 | 16 | Bi90 17%, F6 9%, F3 8% |

VASP's potentials at the atoms were these, in eV.

```
       1 -82.7697       2 -83.3832       3 -82.9492       4 -82.0957       5 -82.3292
       6 -83.0414       7 -83.7905       8 -82.8952       9 -82.8738      10 -82.6358
      11 -82.2205      12 -83.4407      13 -84.2252      14 -82.4273      15 -82.4905
      16 -81.9438      17 -82.7458      18 -83.1225      19 -82.5832      20 -82.9549
      21 -83.7497      22 -81.8228      23 -83.0102      24 -83.4603      25 -82.8533
      26 -82.0189      27 -82.1768      28 -83.6789      29 -82.4193      30 -82.4559
      31 -82.2035      32 -82.1724      33 -82.3864      34 -83.8529      35 -82.0817
      36 -82.9012      37 -83.0105      38 -82.0562      39 -82.8863      40 -82.0297
      41 -83.0476      42 -83.5137      43 -82.6125      44 -81.9424      45 -82.1958
      46 -82.9812      47 -82.2667      48 -82.0866      49 -82.4357      50 -83.7777
      51 -83.0262      52 -82.1709      53 -81.8046      54 -82.9518      55 -82.3386
      56 -83.0149      57 -82.8228      58 -82.8416      59 -82.1374      60 -83.5874
      61 -82.6784      62 -82.9715      63 -82.4627      64 -83.2853      65 -81.9009
      66 -82.2569      67 -82.2516      68 -82.6152      69 -82.1158      70 -82.1208
      71 -81.8200      72 -81.9236      73 -82.3092      74 -82.4301      75 -82.2760
      76 -82.3486      77 -83.3770      78 -82.6489      79 -83.4074      80 -82.7418
      81 -98.1941      82 -97.8891      83 -49.5559      84 -48.7290      85 -71.3629
      86 -71.9650      87 -71.9329      88 -71.1050      89 -71.0649      90 -72.2363
      91 -71.4425      92 -71.3696      93 -71.4555      94 -71.5756      95 -71.3956
      96 -71.7685      97 -72.4531
```

F50, 6.3 Å away, lies 1.5 V from the far atoms' median, and its moment has gone from 0.00 to −0.41 μB, so it holds a carrier. So the alignment leaves out F34, Ta83 and F50.

The point-charge model gives +4.601 eV for the images. Beyond 4.75 Å the 54 remaining far atoms' potentials differ from the model's by −0.002 V, with a scatter of 0.334 V. So E_corr = 4.601 − (+4)(−0.002) = +4.610 eV.

E_defect − E_perfect = −1343.2600 − (−1280.2849) = −62.975 eV.

With the second sampling of k the same atoms gave this.

```
   1 F= -.13432487E+04 E0= -.13432487E+04  d E =-.263158E-19  mag=    -1.0000
```

There the difference is −1343.2487 − (−1280.2689) = −62.980 eV. The error bar is √(0.005² + 1.337² + 0.001²), which is rounded to 1.34 eV.

Against the pure elements, with E_F = 0, E_f = −62.975 + (4.610) − (−58.217) + (+4)(−3.459) = −13.99 ± 1.34 eV. It becomes −13.99 − (−11.31) = −2.67 eV when F-rich and −13.99 − (−10.17) = −3.82 eV when F-poor.

##### Charge +3, started with one Bi reduced by two

VASP printed this energy after each step of the relaxation, in eV, and then these last iterations.

```
   1 F= -.13399305E+04 E0= -.13399262E+04  d E =-.856669E-02
   1 F= -.13429971E+04 E0= -.13429971E+04  d E =-.134300E+04
   2 F= -.13431632E+04 E0= -.13431632E+04  d E =-.134316E+04
   3 F= -.13437179E+04 E0= -.13437179E+04  d E =-.134372E+04
   4 F= -.13434033E+04 E0= -.13434033E+04  d E =-.134340E+04
   5 F= -.13441547E+04 E0= -.13441547E+04  d E =-.134415E+04
   6 F= -.13444620E+04 E0= -.13444620E+04  d E =-.134446E+04
   7 F= -.13445215E+04 E0= -.13445215E+04  d E =-.134452E+04
   8 F= -.13445248E+04 E0= -.13445248E+04  d E =-.134452E+04
   9 F= -.13445596E+04 E0= -.13445596E+04  d E =-.134456E+04
  10 F= -.13445876E+04 E0= -.13445876E+04  d E =-.134459E+04
  11 F= -.13446106E+04 E0= -.13446106E+04  d E =-.134461E+04
  12 F= -.13446224E+04 E0= -.13446224E+04  d E =-.134462E+04
  13 F= -.13446333E+04 E0= -.13446333E+04  d E =-.134463E+04
  14 F= -.13446393E+04 E0= -.13446393E+04  d E =-.134464E+04
  15 F= -.13446458E+04 E0= -.13446458E+04  d E =-.134465E+04
  16 F= -.13446486E+04 E0= -.13446486E+04  d E =-.134465E+04
  17 F= -.13446501E+04 E0= -.13446501E+04  d E =-.134465E+04
  18 F= -.13445037E+04 E0= -.13445037E+04  d E =-.134450E+04
  19 F= -.13446498E+04 E0= -.13446498E+04  d E =-.134465E+04
  20 F= -.13445419E+04 E0= -.13445419E+04  d E =-.134454E+04
  21 F= -.13446474E+04 E0= -.13446474E+04  d E =-.134465E+04
  22 F= -.13446342E+04 E0= -.13446342E+04  d E =-.134463E+04
   1 F= -.13446348E+04 E0= -.13446348E+04  d E =-.256451E-14
   1 F= -.13446504E+04 E0= -.13446504E+04  d E =-.194853E-50

       N       E                     dE             d eps       ncg     rms          rms(c)
DAV:   1    -0.134465038560E+04   -0.13447E+04   -0.43217E-04   352   0.446E-02    0.215E-02
DAV:   2    -0.134465039417E+04   -0.85702E-05   -0.92842E-05   352   0.183E-02    0.261E-02
DAV:   3    -0.134465039743E+04   -0.32568E-05   -0.30913E-05   352   0.842E-03
   1 F= -.13446504E+04 E0= -.13446504E+04  d E =-.194853E-50

  free  energy   TOTEN  =     -1344.65039743 eV
  energy  without entropy=    -1344.65039743  energy(sigma->0) =    -1344.65039743
```

It has 2 electrons more than the nominal charges would give. It started from the atoms of charge +4, with that cation's neighbours pushed out. In 25 steps F fell by 4.72 eV, E0 ended at −1344.6504 eV, and the largest force ended at 0.145 eV/Å. Its electrons are even in number, and this run had no unpaired spins. The relaxation and the second sampling of k took 65 min of wall time on 16 CPU cores.

Its atoms are F 1 to 80, Sb 81 to 82, Ta 83 to 84 and Bi 85 to 97. These are the relaxed atoms nearest to the defect, and any others that moved far.

| Atom | From the defect (Å) | Offset x, y, z (Å) | Moved (Å) |
|---|---|---|---|
| Bi97 (the defect's) | 0.00 | 0.00 0.00 0.00 |  |
| F9 | 1.97 | 0.81 −1.80 −0.06 | 0.44 |
| F12 | 2.02 | 1.22 0.98 1.27 | 0.53 |
| F51 | 2.07 | −0.51 −0.70 1.88 | 1.18 |
| F13 | 2.10 | −2.10 −0.04 −0.04 | 0.61 |
| F7 | 2.10 | −0.33 1.88 −0.89 | 0.19 |
| F21 | 2.18 | −0.30 −0.48 −2.11 | 0.15 |
| F28 | 2.24 | 1.85 0.39 −1.20 | 0.39 |
| F15 | 2.94 | −1.28 2.18 1.49 | 0.57 |
| F30 | 3.30 | −1.86 −2.51 −1.05 | 0.20 |
| F20 | 3.57 | 3.08 −0.81 1.61 | 0.10 |
| Bi90 | 3.58 | 1.59 −0.27 −3.19 | 0.51 |
| Bi87 | 3.74 | 1.52 −0.54 3.37 | 1.39 |
| F2 | 3.78 | 2.10 −2.09 −2.36 | 0.22 |
| F4 | 3.80 | −0.68 −3.52 1.25 | 0.31 |
| F80 | 4.03 | −0.14 1.18 3.85 | 0.57 |
| F62 | 4.43 | 2.76 1.59 3.08 | 0.45 |
| F35 | 4.43 | 4.30 −0.78 −0.71 | 0.35 |
| Bi91 | 4.57 | −0.99 2.98 3.32 | 0.37 |
| F78 | 4.60 | 4.26 1.49 0.87 | 0.47 |
| F17 | 4.74 | −1.57 0.23 −4.46 | 0.41 |
| F6 | 5.05 | 1.00 −1.25 −4.79 | 0.45 |
| Bi94 | 5.06 | 3.20 3.32 2.09 | 0.62 |
| F46 | 5.43 | 0.49 −1.76 5.11 | 0.63 |

These pairs are much closer than any of their kind in the perfect crystal: Bi–Bi at 3.58 Å.

VASP's levels round the last filled one were these, in eV.

```
 k-point     1 :       0.2300    0.2700    0.2080
  band No.  band energies     occupation
    322      -1.9606      2.00000
    323      -1.9218      2.00000
    324      -1.9098      2.00000
    325      -1.9032      2.00000
    326      -1.8846      2.00000
    327      -1.7449      2.00000
    328      -0.2972      0.00000
    329       0.2245      0.00000
    330       0.4674      0.00000
    331       0.5030      0.00000
    332       0.7714      0.00000
    333       0.9900      0.00000
```

The mean potential at the atoms differs from the perfect cell's so that −0.247 eV is added to each, and the perfect cell's highest filled level, −2.340 eV, is taken away. The shares are from VASP's projections on the atoms.

| Band | Level (eV) | Filling | Atoms spanned | Largest shares |
|---|---|---|---|---|
| 322 | 0.13 | 1.00 | 19.3 | F22 15%, F29 7%, F31 6% |
| 323 | 0.17 | 1.00 | 14.3 | F59 18%, F32 14%, F53 6% |
| 324 | 0.18 | 1.00 | 24.5 | F53 11%, F71 7%, F35 6% |
| 325 | 0.19 | 1.00 | 23.9 | F22 11%, F71 8%, F50 7% |
| 326 | 0.21 | 1.00 | 12.2 | F38 19%, F66 11%, F22 11% |
| 327 | 0.35 | 1.00 | 5.2 | F34 35%, F17 20%, F50 17% |
| 328 | 1.80 | 0.00 | 13.4 | Bi97 20%, F9 8%, Bi90 7% |
| 329 | 2.32 | 0.00 | 17.5 | Bi90 16%, F6 8%, F3 8% |

VASP's potentials at the atoms were these, in eV.

```
       1 -82.8396       2 -83.4390       3 -82.9286       4 -82.1781       5 -82.4151
       6 -83.0878       7 -83.8183       8 -82.9728       9 -82.7718      10 -82.6408
      11 -82.3143      12 -83.2443      13 -84.1899      14 -82.4310      15 -82.5943
      16 -82.0472      17 -82.2507      18 -83.1468      19 -82.5713      20 -82.9488
      21 -83.8033      22 -81.9301      23 -83.1110      24 -83.5288      25 -82.3987
      26 -82.0910      27 -82.2424      28 -83.6582      29 -82.1803      30 -82.1975
      31 -81.9287      32 -82.0038      33 -82.4544      34 -82.2018      35 -82.1452
      36 -82.8211      37 -83.0952      38 -82.1084      39 -82.9831      40 -82.1479
      41 -83.1359      42 -83.4523      43 -82.4228      44 -82.0327      45 -82.3406
      46 -83.1004      47 -82.1899      48 -82.1801      49 -82.5174      50 -82.4561
      51 -82.7339      52 -82.1983      53 -81.9519      54 -82.9683      55 -82.3623
      56 -82.6159      57 -82.8857      58 -82.8111      59 -82.0826      60 -83.6714
      61 -82.4633      62 -83.0438      63 -82.4609      64 -83.1907      65 -82.0140
      66 -82.2844      67 -82.3351      68 -82.4915      69 -82.2481      70 -82.2773
      71 -82.0024      72 -81.9685      73 -82.3870      74 -82.5306      75 -82.2961
      76 -82.4252      77 -83.2989      78 -82.7375      79 -82.6603      80 -82.7596
      81 -98.2309      82 -97.9860      83 -49.0083      84 -48.8284      85 -71.4379
      86 -71.9417      87 -71.6525      88 -71.2323      89 -71.2069      90 -72.2682
      91 -71.5493      92 -71.3945      93 -71.5253      94 -71.6705      95 -71.1606
      96 -71.6787      97 -72.3697
```

The point-charge model gives +2.588 eV for the images. Beyond 4.75 Å the 58 far atoms' potentials differ from the model's by −0.077 V, with a scatter of 0.277 V. So E_corr = 2.588 − (+3)(−0.077) = +2.819 eV.

E_defect − E_perfect = −1344.6504 − (−1280.2849) = −64.365 eV.

With the second sampling of k the same atoms gave this.

```
   1 F= -.13446357E+04 E0= -.13446357E+04  d E =-.276757E-44
```

There the difference is −1344.6357 − (−1280.2689) = −64.367 eV. The error bar is √(0.001² + 0.831² + 0.002²), which is rounded to 0.83 eV.

Against the pure elements, with E_F = 0, E_f = −64.365 + (2.819) − (−58.217) + (+3)(−3.459) = −13.71 ± 0.83 eV. It becomes −13.71 − (−11.31) = −2.40 eV when F-rich and −13.71 − (−10.17) = −3.54 eV when F-poor.

Another start ended at nearly the same energy, in 44 min of wall time on 16 CPU cores.

```
1 F= -.13446507E+04 E0= -.13446507E+04  d E =-.638418E-12
```

##### Its transition levels

Its lowest states cross where E_F = (−13.71 − (−14.45))/2 = 0.37 eV, from +5 to +3.

#### The Bi-on-Ta antisite, on site Ta1

##### Charge 0

VASP printed this energy after each step of the relaxation, in eV, and then these last iterations.

```
   1 F= -.12807741E+04 E0= -.12807741E+04  d E =-.190077E-25
   1 F= -.12807755E+04 E0= -.12807755E+04  d E =-.128078E+04
   2 F= -.12809658E+04 E0= -.12809658E+04  d E =-.128097E+04
   3 F= -.12809719E+04 E0= -.12809719E+04  d E =-.128097E+04
   4 F= -.12809915E+04 E0= -.12809915E+04  d E =-.128099E+04
   5 F= -.12809919E+04 E0= -.12809919E+04  d E =-.128099E+04
   6 F= -.12809923E+04 E0= -.12809923E+04  d E =-.128099E+04
   1 F= -.12809921E+04 E0= -.12809921E+04  d E =-.120612E-24
   1 F= -.12809923E+04 E0= -.12809923E+04  d E =-.486906E-24

       N       E                     dE             d eps       ncg     rms          rms(c)
DAV:   1    -0.128099734048E+04   -0.12810E+04   -0.28116E-01   672   0.142E+00    0.365E-01
DAV:   2    -0.128099434925E+04    0.29912E-02   -0.14522E-02   704   0.300E-01    0.236E-01
DAV:   3    -0.128099233590E+04    0.20133E-02   -0.39414E-03   696   0.247E-01    0.677E-02
DAV:   4    -0.128099234623E+04   -0.10335E-04   -0.18349E-03   680   0.110E-01
   1 F= -.12809923E+04 E0= -.12809923E+04  d E =-.486906E-24

  free  energy   TOTEN  =     -1280.99234623 eV
  energy  without entropy=    -1280.99234623  energy(sigma->0) =    -1280.99234623
```

At this charge every ion could keep its nominal one. It started from PET-MAD's structure, slightly shaken. In 9 steps F fell by 0.22 eV, E0 ended at −1280.9923 eV, and the largest force ended at 0.026 eV/Å. Its electrons are even in number, and this run had no unpaired spins. The relaxation and the second sampling of k took 15 min of wall time on 16 CPU cores.

Its atoms are F 1 to 80, Sb 81 to 82, Ta 83 and Bi 84 to 96. These are the relaxed atoms nearest to the defect, and any others that moved far.

| Atom | From the defect (Å) | Offset x, y, z (Å) | Moved (Å) |
|---|---|---|---|
| Bi84 (the defect's) | 0.00 | 0.00 0.00 0.00 | 0.06 |
| F56 | 1.99 | −0.60 −0.90 −1.67 | 0.11 |
| F34 | 1.99 | −0.66 1.80 −0.52 | 0.18 |
| F17 | 1.99 | 1.91 0.09 −0.52 | 0.18 |
| F25 | 1.99 | 0.36 0.54 1.88 | 0.18 |
| F79 | 2.15 | 0.31 −2.01 0.70 | 0.03 |
| F64 | 2.15 | −1.97 −0.50 0.70 | 0.04 |
| F26 | 3.32 | 0.74 1.10 −3.04 | 0.01 |
| F36 | 3.39 | 1.86 2.78 0.52 | 0.01 |
| F50 | 3.47 | −2.87 0.63 −1.84 | 0.01 |
| F27 | 3.47 | 1.69 −2.41 −1.84 | 0.01 |
| F21 | 3.49 | 2.73 −1.10 1.87 | 0.01 |
| F71 | 3.49 | −2.06 2.10 1.88 | 0.02 |
| F73 | 3.72 | −2.03 −3.04 −0.66 | 0.02 |

VASP's levels round the last filled one were these, in eV.

```
 k-point     1 :       0.2300    0.2700    0.2080
  band No.  band energies     occupation
    318      -2.2907      2.00000
    319      -2.2827      2.00000
    320      -2.2799      2.00000
    321      -2.2571      2.00000
    322      -2.2496      2.00000
    323      -2.2267      2.00000
    324       0.1679      0.00000
    325       0.3341      0.00000
    326       0.3987      0.00000
    327       0.5705      0.00000
    328       0.9327      0.00000
    329       0.9454      0.00000
```

The mean potential at the atoms differs from the perfect cell's so that −0.104 eV is added to each, and the perfect cell's highest filled level, −2.340 eV, is taken away. The shares are from VASP's projections on the atoms.

| Band | Level (eV) | Filling | Atoms spanned | Largest shares |
|---|---|---|---|---|
| 323 | 0.01 | 1.00 | 17.9 | F61 14%, F72 13%, F53 6% |
| 324 | 2.40 | 0.00 | 47.6 | Bi86 5%, Bi84 4%, Bi96 4% |

E_defect − E_perfect = −1280.9923 − (−1280.2849) = −0.707 eV.

With the second sampling of k the same atoms gave this.

```
   1 F= -.12809754E+04 E0= -.12809754E+04  d E =-.646048E-26
```

There the difference is −1280.9754 − (−1280.2689) = −0.707 eV. The error bar is √(0.001² + 0.000²), which is rounded to 0.01 eV.

Against the pure elements, with E_F = 0, E_f = −0.707 + (−48.415) − (−58.217) = 9.09 ± 0.01 eV. It becomes 9.09 + (−20.43) − (−11.31) = −0.02 eV when F-rich and 9.09 + (−19.28) − (−10.17) = −0.02 eV when F-poor.

##### Charge −1

VASP printed this energy after each step of the relaxation, in eV, and then these last iterations.

```
   1 F= -.12803124E+04 E0= -.12803124E+04  d E =-.788428E-04  mag=     0.9984
   1 F= -.12806424E+04 E0= -.12806424E+04  d E =-.128064E+04  mag=     0.9984
   2 F= -.12808154E+04 E0= -.12808154E+04  d E =-.128082E+04  mag=     0.9987
   3 F= -.12808390E+04 E0= -.12808390E+04  d E =-.128084E+04  mag=     0.9988
   4 F= -.12808538E+04 E0= -.12808538E+04  d E =-.128085E+04  mag=     0.9988
   5 F= -.12808539E+04 E0= -.12808539E+04  d E =-.128085E+04  mag=     0.9990
   6 F= -.12808038E+04 E0= -.12808038E+04  d E =-.128080E+04  mag=     0.9996
   7 F= -.12808524E+04 E0= -.12808524E+04  d E =-.128085E+04  mag=     0.9993
   8 F= -.12808557E+04 E0= -.12808556E+04  d E =-.128086E+04  mag=     0.9992
   9 F= -.12805893E+04 E0= -.12805892E+04  d E =-.128059E+04  mag=     0.9984
  10 F= -.12808484E+04 E0= -.12808484E+04  d E =-.128085E+04  mag=     0.9986
  11 F= -.12808508E+04 E0= -.12808508E+04  d E =-.128085E+04  mag=     0.9988
  12 F= -.12808486E+04 E0= -.12808486E+04  d E =-.128085E+04  mag=     0.9993
   1 F= -.12808489E+04 E0= -.12808489E+04  d E =-.370625E-04  mag=     0.9993

       N       E                     dE             d eps       ncg     rms          rms(c)
DAV:   1    -0.128084890594E+04   -0.12808E+04   -0.39391E-06   672   0.312E-03    0.235E-03
DAV:   2    -0.128084890590E+04    0.30748E-07   -0.86373E-07   672   0.150E-03    0.242E-03
DAV:   3    -0.128084890597E+04   -0.65513E-07   -0.34855E-07   672   0.882E-04
   1 F= -.12808489E+04 E0= -.12808489E+04  d E =-.370625E-04  mag=     0.9993

  free  energy   TOTEN  =     -1280.84890597 eV
  energy  without entropy=    -1280.84886891  energy(sigma->0) =    -1280.84888744
```

It started from the perfect crystal's positions, with the bonds round one or two ions bent to hold the extra charge, slightly shaken. In 14 steps F fell by 0.54 eV, E0 ended at −1280.8489 eV, and the largest force ended at 0.282 eV/Å. The cell's moment is 1.00 μB. The relaxation and the second sampling of k took 29 min of wall time on 16 CPU cores.

Its atoms are F 1 to 80, Sb 81 to 82, Ta 83 and Bi 84 to 96. These are the relaxed atoms nearest to the defect, and any others that moved far or hold much spin, with the moments that VASP found in their spheres.

| Atom | From the defect (Å) | Offset x, y, z (Å) | Moved (Å) | Moment (μB) |
|---|---|---|---|---|
| Bi84 (the defect's) | 0.00 | 0.00 0.00 0.00 | 0.07 | 0.03 |
| F17 | 2.00 | 1.93 0.09 −0.52 | 0.20 | 0.01 |
| F56 | 2.00 | −0.60 −0.90 −1.69 | 0.15 | 0.03 |
| F34 | 2.01 | −0.66 1.82 −0.52 | 0.21 | 0.01 |
| F25 | 2.01 | 0.36 0.54 1.90 | 0.20 | 0.03 |
| F64 | 2.15 | −1.97 −0.49 0.70 | 0.02 | 0.00 |
| F79 | 2.15 | 0.31 −2.01 0.70 | 0.03 | 0.00 |
| F26 | 3.31 | 0.75 1.12 −3.03 | 0.04 | 0.00 |
| F36 | 3.35 | 1.85 2.75 0.52 | 0.03 | 0.03 |
| F27 | 3.46 | 1.70 −2.41 −1.80 | 0.03 | 0.01 |
| F50 | 3.46 | −2.88 0.64 −1.81 | 0.03 | 0.02 |
| F71 | 3.49 | −2.07 2.08 1.90 | 0.02 | 0.00 |
| F21 | 3.50 | 2.72 −1.11 1.89 | 0.02 | 0.00 |
| F73 | 3.71 | −2.03 −3.05 −0.62 | 0.02 | 0.02 |

VASP's levels round the last filled one were these, in eV.

```
 spin component 1
 k-point     1 :       0.2300    0.2700    0.2080
  band No.  band energies     occupation
    319      -2.2349      1.00000
    320      -2.2253      1.00000
    321      -2.2153      1.00000
    322      -2.1861      1.00000
    323      -2.1635      1.00000
    324       0.0971      0.99964
    325       0.2547      0.00000
    326       0.3277      0.00000
    327       0.5018      0.00000
    328       0.8492      0.00000
    329       0.8708      0.00000
    330       0.9789      0.00000
 spin component 2
 k-point     1 :       0.2300    0.2700    0.2080
  band No.  band energies     occupation
    318      -2.2367      1.00000
    319      -2.2193      1.00000
    320      -2.2098      1.00000
    321      -2.2009      1.00000
    322      -2.1726      1.00000
    323      -2.1499      1.00000
    324       0.1928      0.00036
    325       0.3343      0.00000
    326       0.4272      0.00000
    327       0.5377      0.00000
    328       0.9102      0.00000
    329       0.9346      0.00000
```

The mean potential at the atoms differs from the perfect cell's so that −0.150 eV is added to each, and the perfect cell's highest filled level, −2.340 eV, is taken away. The shares are from VASP's projections on the atoms.

| Spin | Band | Level (eV) | Filling | Atoms spanned | Largest shares |
|---|---|---|---|---|---|
| up | 324 | 2.29 | 1.00 | 49.9 | Bi86 4%, Bi84 4%, Bi96 4% |
| up | 325 | 2.44 | 0.00 | 32.6 | Bi91 8%, Bi93 6%, Bi94 5% |
| down | 323 | 0.04 | 1.00 | 17.3 | F61 14%, F72 12%, F34 11% |
| down | 324 | 2.38 | 0.00 | 55.8 | Bi91 4%, Bi85 3%, Bi86 3% |

The orbital that holds the electron, or part of it, spans 49.9 atoms and lies near the conduction band's edge, so the electron has gone to the band. From this start the defect doesn't localise that carrier, so this isn't counted as a charge state of its own. The carrier is taken as free, which leaves out any weaker binding.

##### Charge −2, started with one Bi reduced by two

VASP printed this energy after each step of the relaxation, in eV, and then these last iterations.

```
   1 F= -.12768976E+04 E0= -.12768976E+04  d E =-.768648E-06
   1 F= -.12797423E+04 E0= -.12797423E+04  d E =-.127974E+04
   2 F= -.12802662E+04 E0= -.12802662E+04  d E =-.128027E+04
   3 F= -.12804528E+04 E0= -.12804528E+04  d E =-.128045E+04
   4 F= -.12805980E+04 E0= -.12805980E+04  d E =-.128060E+04
   5 F= -.12805790E+04 E0= -.12805790E+04  d E =-.128058E+04
   6 F= -.12806257E+04 E0= -.12806257E+04  d E =-.128063E+04
   7 F= -.12806594E+04 E0= -.12806594E+04  d E =-.128066E+04
   8 F= -.12806861E+04 E0= -.12806861E+04  d E =-.128069E+04
   9 F= -.12806808E+04 E0= -.12806808E+04  d E =-.128068E+04
  10 F= -.12806792E+04 E0= -.12806792E+04  d E =-.128068E+04
  11 F= -.12806819E+04 E0= -.12806819E+04  d E =-.128068E+04
  12 F= -.12806917E+04 E0= -.12806917E+04  d E =-.128069E+04
  13 F= -.12806924E+04 E0= -.12806924E+04  d E =-.128069E+04
  14 F= -.12806304E+04 E0= -.12806304E+04  d E =-.128063E+04
  15 F= -.12806887E+04 E0= -.12806887E+04  d E =-.128069E+04
  16 F= -.12806941E+04 E0= -.12806941E+04  d E =-.128069E+04
  17 F= -.12806545E+04 E0= -.12806545E+04  d E =-.128065E+04
  18 F= -.12806940E+04 E0= -.12806940E+04  d E =-.128069E+04
  19 F= -.12806954E+04 E0= -.12806954E+04  d E =-.128070E+04
   1 F= -.12806960E+04 E0= -.12806960E+04  d E =-.203525E-07

       N       E                     dE             d eps       ncg     rms          rms(c)
DAV:   1    -0.128069600625E+04   -0.12807E+04   -0.47509E-05   336   0.853E-03    0.211E-02
DAV:   2    -0.128069600595E+04    0.29676E-06   -0.46557E-06   336   0.369E-03    0.211E-02
DAV:   3    -0.128069600565E+04    0.30088E-06   -0.17614E-06   336   0.197E-03
   1 F= -.12806960E+04 E0= -.12806960E+04  d E =-.203525E-07

  free  energy   TOTEN  =     -1280.69600565 eV
  energy  without entropy=    -1280.69600563  energy(sigma->0) =    -1280.69600564
```

It started from the atoms of charge 0, with that cation's neighbours pushed out. In 21 steps F fell by 3.80 eV, E0 ended at −1280.6960 eV, and the largest force ended at 0.143 eV/Å. Its electrons are even in number, and this run had no unpaired spins. The relaxation and the second sampling of k took 52 min of wall time on 16 CPU cores.

Its atoms are F 1 to 80, Sb 81 to 82, Ta 83 and Bi 84 to 96. These are the relaxed atoms nearest to the defect, and any others that moved far.

| Atom | From the defect (Å) | Offset x, y, z (Å) | Moved (Å) |
|---|---|---|---|
| Bi84 (the defect's) | 0.00 | 0.00 0.00 0.00 | 0.08 |
| F34 | 1.99 | −0.67 1.81 −0.51 | 0.21 |
| F17 | 2.00 | 1.93 0.08 −0.51 | 0.21 |
| F56 | 2.00 | −0.59 −0.90 −1.69 | 0.16 |
| F25 | 2.01 | 0.37 0.54 1.89 | 0.21 |
| F64 | 2.16 | −1.97 −0.50 0.70 | 0.03 |
| F79 | 2.16 | 0.30 −2.02 0.70 | 0.03 |
| F26 | 3.31 | 0.75 1.12 −3.03 | 0.06 |
| F36 | 3.32 | 1.83 2.73 0.50 | 0.05 |
| F50 | 3.46 | −2.89 0.65 −1.78 | 0.06 |
| F27 | 3.46 | 1.71 −2.43 −1.78 | 0.06 |
| F71 | 3.48 | −2.08 2.06 1.89 | 0.04 |
| F21 | 3.49 | 2.70 −1.14 1.89 | 0.03 |
| F73 | 3.71 | −2.03 −3.05 −0.59 | 0.05 |

VASP's levels round the last filled one were these, in eV.

```
 k-point     1 :       0.2300    0.2700    0.2080
  band No.  band energies     occupation
    319      -2.1982      2.00000
    320      -2.1909      2.00000
    321      -2.1795      2.00000
    322      -2.1644      2.00000
    323      -2.1448      2.00000
    324       0.1288      2.00000
    325       0.2780      0.00000
    326       0.3596      0.00000
    327       0.4659      0.00000
    328       0.8532      0.00000
    329       0.8697      0.00000
    330       0.9633      0.00000
```

The mean potential at the atoms differs from the perfect cell's so that −0.198 eV is added to each, and the perfect cell's highest filled level, −2.340 eV, is taken away. The shares are from VASP's projections on the atoms.

| Band | Level (eV) | Filling | Atoms spanned | Largest shares |
|---|---|---|---|---|
| 324 | 2.27 | 1.00 | 56 | Bi86 4%, Bi85 3%, Bi91 3% |
| 325 | 2.42 | 0.00 | 36.4 | Bi91 7%, Bi93 5%, Bi94 5% |

The orbital that holds the electron, or part of it, spans 56 atoms and lies near the conduction band's edge, so the electron has gone to the band. From this start the defect doesn't localise that carrier, so this isn't counted as a charge state of its own. The carrier is taken as free, which leaves out any weaker binding.

##### Its transition levels

Only charge 0 counts as a state of its own, so no level is found.

#### The Bi-on-Sb antisite, on site Sb1

##### Charge 0

VASP printed this energy after each step of the relaxation, in eV, and then these last iterations.

```
   1 F= -.13095251E+04 E0= -.13095251E+04  d E =-.858413E-13
   1 F= -.13094122E+04 E0= -.13094122E+04  d E =-.130941E+04
   2 F= -.13097764E+04 E0= -.13097764E+04  d E =-.130978E+04
   3 F= -.13097966E+04 E0= -.13097966E+04  d E =-.130980E+04
   4 F= -.13098162E+04 E0= -.13098162E+04  d E =-.130982E+04
   5 F= -.13098170E+04 E0= -.13098170E+04  d E =-.130982E+04
   6 F= -.13098180E+04 E0= -.13098180E+04  d E =-.130982E+04
   7 F= -.13098181E+04 E0= -.13098181E+04  d E =-.130982E+04
   8 F= -.13098182E+04 E0= -.13098182E+04  d E =-.130982E+04
   1 F= -.13098182E+04 E0= -.13098182E+04  d E =-.319422E-34

       N       E                     dE             d eps       ncg     rms          rms(c)
DAV:   1    -0.130982720221E+04   -0.13098E+04   -0.45393E-01   680   0.177E+00    0.463E-01
DAV:   2    -0.130982173032E+04    0.54719E-02   -0.22524E-02   680   0.382E-01    0.293E-01
DAV:   3    -0.130981820610E+04    0.35242E-02   -0.67252E-03   700   0.331E-01    0.809E-02
DAV:   4    -0.130981829879E+04   -0.92690E-04   -0.32697E-03   692   0.133E-01    0.665E-02
DAV:   5    -0.130981823288E+04    0.65906E-04   -0.39169E-04   348   0.670E-02
   1 F= -.13098182E+04 E0= -.13098182E+04  d E =-.319422E-34

  free  energy   TOTEN  =     -1309.81823288 eV
  energy  without entropy=    -1309.81823288  energy(sigma->0) =    -1309.81823288
```

At this charge every ion could keep its nominal one. It started from PET-MAD's structure, slightly shaken. In 10 steps F fell by 0.29 eV, E0 ended at −1309.8182 eV, and the largest force ended at 0.029 eV/Å. Its electrons are even in number, and this run had no unpaired spins. The relaxation and the second sampling of k took 13 min of wall time on 16 CPU cores.

Its atoms are F 1 to 80, Sb 81, Ta 82 to 83 and Bi 84 to 96. These are the relaxed atoms nearest to the defect, and any others that moved far.

| Atom | From the defect (Å) | Offset x, y, z (Å) | Moved (Å) |
|---|---|---|---|
| Bi84 (the defect's) | 0.00 | 0.00 0.00 0.00 | 0.11 |
| F75 | 1.98 | −0.60 −0.88 −1.68 | 0.12 |
| F13 | 1.99 | 1.92 0.10 −0.50 | 0.20 |
| F38 | 1.99 | −0.64 1.82 −0.49 | 0.20 |
| F66 | 1.99 | 0.36 0.52 1.89 | 0.13 |
| F63 | 2.14 | 0.31 −2.01 0.69 | 0.06 |
| F60 | 2.14 | −1.97 −0.48 0.70 | 0.06 |
| F25 | 3.31 | 0.74 1.11 −3.03 | 0.02 |
| F15 | 3.42 | 1.88 2.81 0.53 | 0.01 |
| F30 | 3.45 | 1.70 −2.39 −1.81 | 0.00 |
| F68 | 3.45 | −2.87 0.66 −1.81 | 0.00 |
| F51 | 3.49 | 2.72 −1.08 1.89 | 0.02 |
| F22 | 3.49 | −2.04 2.10 1.90 | 0.01 |
| F54 | 3.67 | −2.01 −3.01 −0.64 | 0.01 |

VASP's levels round the last filled one were these, in eV.

```
 k-point     1 :       0.2300    0.2700    0.2080
  band No.  band energies     occupation
    321      -2.3920      2.00000
    322      -2.3850      2.00000
    323      -2.3674      2.00000
    324      -2.3540      2.00000
    325      -2.3481      2.00000
    326      -2.3313      2.00000
    327       0.0980      0.00000
    328       0.2301      0.00000
    329       0.4299      0.00000
    330       0.4755      0.00000
    331       0.8345      0.00000
    332       0.9595      0.00000
```

The mean potential at the atoms differs from the perfect cell's so that −0.012 eV is added to each, and the perfect cell's highest filled level, −2.340 eV, is taken away. The shares are from VASP's projections on the atoms.

| Band | Level (eV) | Filling | Atoms spanned | Largest shares |
|---|---|---|---|---|
| 326 | 0.00 | 1.00 | 32.6 | F31 6%, F61 6%, F78 5% |
| 327 | 2.43 | 0.00 | 35.7 | Bi91 6%, Bi84 6%, Bi93 6% |

E_defect − E_perfect = −1309.8182 − (−1280.2849) = −29.533 eV.

With the second sampling of k the same atoms gave this.

```
   1 F= -.13098021E+04 E0= -.13098021E+04  d E =-.981491E-36
```

There the difference is −1309.8021 − (−1280.2689) = −29.533 eV. The error bar is √(0.000² + 0.000²), which is rounded to 0.01 eV.

Against the pure elements, with E_F = 0, E_f = −29.533 − (−58.217) + (−25.543) = 3.14 ± 0.01 eV. It becomes 3.14 − (−11.31) + (−14.42) = 0.03 eV when F-rich and 3.14 − (−10.17) + (−13.28) = 0.03 eV when F-poor.

##### Charge −2, started with one Bi reduced by two

VASP printed this energy after each step of the relaxation, in eV, and then these last iterations.

```
   1 F= -.13060359E+04 E0= -.13060359E+04  d E =-.268425E-05
   1 F= -.13087547E+04 E0= -.13087547E+04  d E =-.130875E+04
   2 F= -.13092171E+04 E0= -.13092171E+04  d E =-.130922E+04
   3 F= -.13094094E+04 E0= -.13094094E+04  d E =-.130941E+04
   4 F= -.13095491E+04 E0= -.13095491E+04  d E =-.130955E+04
   5 F= -.13095808E+04 E0= -.13095808E+04  d E =-.130958E+04
   6 F= -.13095251E+04 E0= -.13095251E+04  d E =-.130953E+04
   7 F= -.13096297E+04 E0= -.13096297E+04  d E =-.130963E+04
   8 F= -.13096322E+04 E0= -.13096322E+04  d E =-.130963E+04
   9 F= -.13096301E+04 E0= -.13096301E+04  d E =-.130963E+04
  10 F= -.13096380E+04 E0= -.13096380E+04  d E =-.130964E+04
  11 F= -.13096395E+04 E0= -.13096395E+04  d E =-.130964E+04
  12 F= -.13096425E+04 E0= -.13096425E+04  d E =-.130964E+04
  13 F= -.13096434E+04 E0= -.13096434E+04  d E =-.130964E+04
  14 F= -.13096437E+04 E0= -.13096437E+04  d E =-.130964E+04
  15 F= -.13096438E+04 E0= -.13096438E+04  d E =-.130964E+04
  16 F= -.13096441E+04 E0= -.13096441E+04  d E =-.130964E+04
  17 F= -.13096441E+04 E0= -.13096441E+04  d E =-.130964E+04
  18 F= -.13096443E+04 E0= -.13096443E+04  d E =-.130964E+04
   1 F= -.13096443E+04 E0= -.13096443E+04  d E =-.431522E-06

       N       E                     dE             d eps       ncg     rms          rms(c)
DAV:   1    -0.130966022645E+04   -0.13097E+04   -0.72439E-01   680   0.229E+00    0.636E-01
DAV:   2    -0.130965079000E+04    0.94365E-02   -0.46616E-02   680   0.571E-01    0.464E-01
DAV:   3    -0.130964702304E+04    0.37670E-02   -0.15550E-02   680   0.314E-01    0.400E-01
DAV:   4    -0.130964470086E+04    0.23222E-02   -0.12738E-02   712   0.275E-01    0.165E-01
DAV:   5    -0.130964437319E+04    0.32768E-03   -0.25804E-03   696   0.132E-01    0.776E-02
DAV:   6    -0.130964429138E+04    0.81808E-04   -0.44220E-04   368   0.538E-02
   1 F= -.13096443E+04 E0= -.13096443E+04  d E =-.431522E-06

  free  energy   TOTEN  =     -1309.64429138 eV
  energy  without entropy=    -1309.64429095  energy(sigma->0) =    -1309.64429116
```

It started from the atoms of charge 0, with that cation's neighbours pushed out. In 20 steps F fell by 3.61 eV, E0 ended at −1309.6443 eV, and the largest force ended at 0.059 eV/Å. Its electrons are even in number, and this run had no unpaired spins. The relaxation and the second sampling of k took 16 min of wall time on 16 CPU cores.

Its atoms are F 1 to 80, Sb 81, Ta 82 to 83 and Bi 84 to 96. These are the relaxed atoms nearest to the defect, and any others that moved far.

| Atom | From the defect (Å) | Offset x, y, z (Å) | Moved (Å) |
|---|---|---|---|
| Bi84 (the defect's) | 0.00 | 0.00 0.00 0.00 | 0.14 |
| F13 | 2.00 | 1.94 0.10 −0.50 | 0.23 |
| F38 | 2.00 | −0.66 1.83 −0.49 | 0.23 |
| F75 | 2.01 | −0.58 −0.87 −1.72 | 0.16 |
| F66 | 2.01 | 0.35 0.53 1.91 | 0.17 |
| F63 | 2.16 | 0.31 −2.02 0.69 | 0.06 |
| F60 | 2.16 | −1.98 −0.49 0.69 | 0.06 |
| F25 | 3.33 | 0.75 1.12 −3.04 | 0.03 |
| F15 | 3.36 | 1.85 2.76 0.49 | 0.06 |
| F30 | 3.45 | 1.71 −2.40 −1.79 | 0.03 |
| F51 | 3.45 | 2.67 −1.10 1.90 | 0.05 |
| F68 | 3.45 | −2.87 0.68 −1.80 | 0.04 |
| F22 | 3.46 | −2.05 2.05 1.90 | 0.04 |
| F54 | 3.67 | −2.01 −3.01 −0.59 | 0.05 |

VASP's levels round the last filled one were these, in eV.

```
 k-point     1 :       0.2300    0.2700    0.2080
  band No.  band energies     occupation
    322      -2.2669      2.00000
    323      -2.2595      2.00000
    324      -2.2502      2.00000
    325      -2.2313      2.00000
    326      -2.2170      2.00000
    327       0.0655      2.00000
    328       0.1973      0.00000
    329       0.3115      0.00000
    330       0.3767      0.00000
    331       0.7500      0.00000
    332       0.8862      0.00000
    333       0.9041      0.00000
```

The mean potential at the atoms differs from the perfect cell's so that −0.105 eV is added to each, and the perfect cell's highest filled level, −2.340 eV, is taken away. The shares are from VASP's projections on the atoms.

| Band | Level (eV) | Filling | Atoms spanned | Largest shares |
|---|---|---|---|---|
| 327 | 2.30 | 1.00 | 55.5 | Bi91 4%, Bi84 3%, Bi93 3% |
| 328 | 2.43 | 0.00 | 38.2 | Bi85 6%, Bi88 5%, Bi87 5% |

The orbital that holds the electron, or part of it, spans 55.5 atoms and lies near the conduction band's edge, so the electron has gone to the band. From this start the defect doesn't localise that carrier, so this isn't counted as a charge state of its own. The carrier is taken as free, which leaves out any weaker binding.

##### Its transition levels

Only charge 0 counts as a state of its own, so no level is found.

#### The Sb vacancy, on site Sb1

##### Charge −1

VASP printed this energy after each step of the relaxation, in eV, and then these last iterations.

```
   1 F= -.12358959E+04 E0= -.12358959E+04  d E =-.165368E-12  mag=     4.0000
   1 F= -.12380182E+04 E0= -.12380182E+04  d E =-.123802E+04  mag=     4.0000
   2 F= -.12383027E+04 E0= -.12383027E+04  d E =-.123830E+04  mag=     4.0000
   3 F= -.12385572E+04 E0= -.12385572E+04  d E =-.123856E+04  mag=     4.0000
   4 F= -.12385846E+04 E0= -.12385846E+04  d E =-.123858E+04  mag=     4.0000
   5 F= -.12386988E+04 E0= -.12386988E+04  d E =-.123870E+04  mag=     4.0000
   6 F= -.12387197E+04 E0= -.12387197E+04  d E =-.123872E+04  mag=     4.0000
   7 F= -.12387373E+04 E0= -.12387373E+04  d E =-.123874E+04  mag=     4.0000
   8 F= -.12387453E+04 E0= -.12387453E+04  d E =-.123875E+04  mag=     4.0000
   9 F= -.12387543E+04 E0= -.12387543E+04  d E =-.123875E+04  mag=     4.0000
  10 F= -.12387579E+04 E0= -.12387579E+04  d E =-.123876E+04  mag=     4.0000
  11 F= -.12387623E+04 E0= -.12387623E+04  d E =-.123876E+04  mag=     4.0000
  12 F= -.12387628E+04 E0= -.12387628E+04  d E =-.123876E+04  mag=     4.0000
  13 F= -.12383288E+04 E0= -.12383288E+04  d E =-.123833E+04  mag=     4.0000
  14 F= -.12387603E+04 E0= -.12387603E+04  d E =-.123876E+04  mag=     4.0000
  15 F= -.12387589E+04 E0= -.12387589E+04  d E =-.123876E+04  mag=     4.0000
  16 F= -.12387689E+04 E0= -.12387689E+04  d E =-.123877E+04  mag=     4.0000
  17 F= -.12387774E+04 E0= -.12387774E+04  d E =-.123878E+04  mag=     4.0000
  18 F= -.12387900E+04 E0= -.12387900E+04  d E =-.123879E+04  mag=     4.0000
  19 F= -.12388659E+04 E0= -.12388659E+04  d E =-.123887E+04  mag=     4.0000
  20 F= -.12387883E+04 E0= -.12387883E+04  d E =-.123879E+04  mag=     4.0000
  21 F= -.12389037E+04 E0= -.12389037E+04  d E =-.123890E+04  mag=     4.0000
  22 F= -.12388370E+04 E0= -.12388370E+04  d E =-.123884E+04  mag=     4.0000
  23 F= -.12389730E+04 E0= -.12389730E+04  d E =-.123897E+04  mag=     4.0000
  24 F= -.12390010E+04 E0= -.12390010E+04  d E =-.123900E+04  mag=     4.0000
  25 F= -.12390334E+04 E0= -.12390334E+04  d E =-.123903E+04  mag=     4.0000
  26 F= -.12390571E+04 E0= -.12390571E+04  d E =-.123906E+04  mag=     4.0000
  27 F= -.12390903E+04 E0= -.12390903E+04  d E =-.123909E+04  mag=     4.0000
  28 F= -.12391004E+04 E0= -.12391004E+04  d E =-.123910E+04  mag=     4.0000
  29 F= -.12391363E+04 E0= -.12391363E+04  d E =-.123914E+04  mag=     4.0000
  30 F= -.12391490E+04 E0= -.12391490E+04  d E =-.123915E+04  mag=     4.0000
  31 F= -.12391563E+04 E0= -.12391563E+04  d E =-.123916E+04  mag=     4.0000
  32 F= -.12391672E+04 E0= -.12391672E+04  d E =-.123917E+04  mag=     4.0000
  33 F= -.12391771E+04 E0= -.12391771E+04  d E =-.123918E+04  mag=     4.0000
  34 F= -.12391840E+04 E0= -.12391840E+04  d E =-.123918E+04  mag=     4.0000
  35 F= -.12392006E+04 E0= -.12392006E+04  d E =-.123920E+04  mag=     4.0000
  36 F= -.12391926E+04 E0= -.12391926E+04  d E =-.123919E+04  mag=     4.0000
  37 F= -.12390190E+04 E0= -.12390190E+04  d E =-.123902E+04  mag=     4.0000
  38 F= -.12392245E+04 E0= -.12392245E+04  d E =-.123922E+04  mag=     4.0000
  39 F= -.12392550E+04 E0= -.12392550E+04  d E =-.123926E+04  mag=     4.0000
  40 F= -.12392703E+04 E0= -.12392703E+04  d E =-.123927E+04  mag=     4.0000
  41 F= -.12392887E+04 E0= -.12392887E+04  d E =-.123929E+04  mag=     4.0000
  42 F= -.12393098E+04 E0= -.12393098E+04  d E =-.123931E+04  mag=     4.0000
  43 F= -.12393193E+04 E0= -.12393193E+04  d E =-.123932E+04  mag=     4.0000
  44 F= -.12393251E+04 E0= -.12393251E+04  d E =-.123933E+04  mag=     4.0000
  45 F= -.12393021E+04 E0= -.12393021E+04  d E =-.123930E+04  mag=     4.0000
  46 F= -.12393351E+04 E0= -.12393351E+04  d E =-.123934E+04  mag=     4.0000
  47 F= -.12393143E+04 E0= -.12393143E+04  d E =-.123931E+04  mag=     4.0000
  48 F= -.12393390E+04 E0= -.12393390E+04  d E =-.123934E+04  mag=     4.0000
  49 F= -.12393330E+04 E0= -.12393330E+04  d E =-.123933E+04  mag=     4.0000
  50 F= -.12393426E+04 E0= -.12393426E+04  d E =-.123934E+04  mag=     4.0000
  51 F= -.12393441E+04 E0= -.12393441E+04  d E =-.123934E+04  mag=     4.0000
  52 F= -.12393455E+04 E0= -.12393455E+04  d E =-.123935E+04  mag=     4.0000
  53 F= -.12386282E+04 E0= -.12386282E+04  d E =-.123863E+04  mag=     4.0000
  54 F= -.12392862E+04 E0= -.12392862E+04  d E =-.123929E+04  mag=     4.0000
  55 F= -.12393436E+04 E0= -.12393436E+04  d E =-.123934E+04  mag=     4.0000
  56 F= -.12393441E+04 E0= -.12393441E+04  d E =-.123934E+04  mag=     4.0000
  57 F= -.12393464E+04 E0= -.12393464E+04  d E =-.123935E+04  mag=     4.0000
   1 F= -.12393469E+04 E0= -.12393469E+04  d E =-.445780E-14  mag=     4.0000

       N       E                     dE             d eps       ncg     rms          rms(c)
DAV:   1    -0.123934687616E+04   -0.12393E+04   -0.50415E-06   680   0.455E-03    0.457E-03
DAV:   2    -0.123934687637E+04   -0.21353E-06   -0.76347E-07   680   0.157E-03    0.462E-03
DAV:   3    -0.123934687644E+04   -0.74106E-07   -0.24448E-07   680   0.798E-04
   1 F= -.12393469E+04 E0= -.12393469E+04  d E =-.445780E-14  mag=     4.0000

  free  energy   TOTEN  =     -1239.34687644 eV
  energy  without entropy=    -1239.34687644  energy(sigma->0) =    -1239.34687644
```

It has 4 holes more than the nominal charges would give. It started from the perfect crystal's positions, with the bonds round one or two ions bent to hold the extra charge, slightly shaken. In 59 steps F fell by 3.45 eV, E0 ended at −1239.3469 eV, and the largest force ended at 0.085 eV/Å. The cell's moment is 4.00 μB. The relaxation and the second sampling of k took 99 min of wall time on 16 CPU cores.

Its atoms are F 1 to 80, Sb 81, Ta 82 to 83 and Bi 84 to 95. These are the relaxed atoms nearest to the defect, and any others that moved far or hold much spin, with the moments that VASP found in their spheres.

| Atom | From the defect (Å) | Offset x, y, z (Å) | Moved (Å) | Moment (μB) |
|---|---|---|---|---|
| F75 | 1.15 | 0.10 −0.79 −0.82 | 1.00 | 0.98 |
| F13 | 1.44 | 1.30 0.55 −0.30 | 0.69 | 0.96 |
| F66 | 1.62 | 0.20 1.17 1.10 | 0.96 | 0.92 |
| F63 | 2.06 | 0.37 −1.88 0.77 | 0.15 | 0.30 |
| F60 | 2.12 | −1.96 −0.32 0.73 | 0.20 | 0.00 |
| F38 | 2.44 | −0.87 2.28 −0.05 | 0.82 | 0.53 |
| F25 | 3.32 | 0.74 1.07 −3.05 | 0.14 | 0.00 |
| F68 | 3.38 | −2.70 0.69 −1.90 | 0.10 | 0.00 |
| F54 | 3.43 | −1.89 −2.76 −0.75 | 0.22 | 0.00 |
| F51 | 3.45 | 2.79 −0.98 1.78 | 0.09 | 0.00 |
| F30 | 3.56 | 1.84 −2.39 −1.89 | 0.09 | 0.00 |
| F15 | 3.68 | 2.04 3.05 0.29 | 0.27 | 0.01 |
| F16 | 3.73 | −1.01 −1.54 3.24 | 0.03 | 0.00 |
| F22 | 3.75 | −2.20 2.14 2.15 | 0.38 | 0.00 |
| F44 | 4.85 | −0.47 4.81 0.41 | 0.34 | 0.00 |

These pairs are much closer than any of their kind in the perfect crystal: F–F at 1.87 Å, F–F at 1.88 Å, F–F at 1.92 Å and F–F at 1.94 Å.

VASP's levels round the last filled one were these, in eV.

```
 spin component 1
 k-point     1 :       0.2300    0.2700    0.2080
  band No.  band energies     occupation
    321      -2.3961      1.00000
    322      -2.3556      1.00000
    323      -2.3240      1.00000
    324      -2.2952      1.00000
    325      -2.2292      1.00000
    326      -2.0479      1.00000
    327      -0.0804      0.00000
    328       0.0261      0.00000
    329       0.1562      0.00000
    330       0.3316      0.00000
    331       0.5848      0.00000
    332       0.6124      0.00000
 spin component 2
 k-point     1 :       0.2300    0.2700    0.2080
  band No.  band energies     occupation
    317      -2.3797      1.00000
    318      -2.3417      1.00000
    319      -2.3187      1.00000
    320      -2.2761      1.00000
    321      -2.1644      1.00000
    322      -2.0274      1.00000
    323      -0.7942      0.00000
    324      -0.1874      0.00000
    325      -0.1319      0.00000
    326      -0.0220      0.00000
    327       0.0343      0.00000
    328       0.1527      0.00000
```

The mean potential at the atoms differs from the perfect cell's so that +0.281 eV is added to each, and the perfect cell's highest filled level, −2.340 eV, is taken away. The shares are from VASP's projections on the atoms.

| Spin | Band | Level (eV) | Filling | Atoms spanned | Largest shares |
|---|---|---|---|---|---|
| up | 321 | 0.23 | 1.00 | 8.4 | F60 23%, F52 17%, F10 11% |
| up | 322 | 0.27 | 1.00 | 6.5 | F10 25%, F52 25%, F22 13% |
| up | 323 | 0.30 | 1.00 | 4.6 | F49 41%, F10 15%, F52 14% |
| up | 324 | 0.33 | 1.00 | 6.7 | F11 24%, F60 20%, F49 15% |
| up | 325 | 0.39 | 1.00 | 5.1 | F11 34%, F44 23%, F49 12% |
| up | 326 | 0.57 | 1.00 | 4.8 | F60 27%, F10 23%, F11 22% |
| up | 327 | 2.54 | 0.00 | 42.8 | Bi91 6%, Bi85 5%, Bi89 4% |
| down | 317 | 0.24 | 1.00 | 10.5 | F10 16%, F60 14%, F49 13% |
| down | 318 | 0.28 | 1.00 | 8 | F52 26%, F60 13%, F10 12% |
| down | 319 | 0.30 | 1.00 | 4.8 | F49 40%, F10 18%, F52 10% |
| down | 320 | 0.35 | 1.00 | 6.8 | F60 24%, F11 22%, F10 15% |
| down | 321 | 0.46 | 1.00 | 6.4 | F44 23%, F11 21%, F38 18% |
| down | 322 | 0.59 | 1.00 | 5.5 | F60 28%, F11 20%, F10 19% |
| down | 323 | 1.83 | 0.00 | 2.6 | F75 56%, F63 24%, F67 5% |

VASP's potentials at the atoms were these, in eV.

```
       1 -83.7742       2 -83.9569       3 -82.9094       4 -82.7264       5 -82.9073
       6 -83.1045       7 -83.0083       8 -82.6333       9 -83.1155      10 -82.1960
      11 -82.2618      12 -82.9497      13 -84.3854      14 -83.2028      15 -83.1268
      16 -82.8676      17 -83.5728      18 -83.5975      19 -82.9955      20 -84.0135
      21 -82.8841      22 -82.7858      23 -83.3249      24 -83.9578      25 -82.9110
      26 -82.6649      27 -82.7057      28 -83.0864      29 -83.1135      30 -83.1672
      31 -82.9119      32 -82.9288      33 -83.0760      34 -83.5573      35 -82.6574
      36 -83.1249      37 -84.0015      38 -83.2805      39 -83.9357      40 -82.7667
      41 -83.4734      42 -83.9723      43 -82.9346      44 -82.6814      45 -83.0134
      46 -83.0327      47 -82.9996      48 -83.0874      49 -82.1585      50 -83.1789
      51 -82.8663      52 -82.3228      53 -82.4799      54 -83.2439      55 -82.9599
      56 -82.9445      57 -83.5220      58 -83.9280      59 -82.9567      60 -82.1430
      61 -82.9129      62 -82.7170      63 -83.5670      64 -83.8646      65 -82.8714
      66 -84.1215      67 -82.8793      68 -83.1180      69 -83.1215      70 -83.0992
      71 -82.9481      72 -82.9091      73 -82.9139      74 -83.5575      75 -84.5822
      76 -83.1637      77 -83.9601      78 -82.4548      79 -83.9010      80 -82.9877
      81 -98.4737      82 -49.7454      83 -49.7220      84 -71.9967      85 -72.2726
      86 -72.2151      87 -72.0441      88 -72.1972      89 -72.1894      90 -72.1760
      91 -72.2590      92 -71.2929      93 -71.9389      94 -72.1968      95 -72.1824
```

The point-charge model gives +0.288 eV for the images. Beyond 4.75 Å the 54 far atoms' potentials differ from the model's by +0.178 V, with a scatter of 0.211 V. So E_corr = 0.288 − (−1)(0.178) = +0.466 eV.

E_defect − E_perfect = −1239.3469 − (−1280.2849) = 40.938 eV.

With the second sampling of k the same atoms gave this.

```
   1 F= -.12393313E+04 E0= -.12393313E+04  d E =-.205967E-11  mag=     4.0000
```

There the difference is −1239.3312 − (−1280.2689) = 40.938 eV. The error bar is √(0.000² + 0.211² + 0.006²), which is rounded to 0.21 eV.

Against the pure elements, with E_F = 0, E_f = 40.938 + (0.466) + (−25.543) + (−1)(−3.459) = 19.32 ± 0.21 eV. It becomes 19.32 + (−14.42) = 4.90 eV when F-rich and 19.32 + (−13.28) = 6.04 eV when F-poor.

##### Charge −2

VASP printed this energy after each step of the relaxation, in eV, and then these last iterations.

```
   1 F= -.12372217E+04 E0= -.12372217E+04  d E =-.227422E-06  mag=     3.0000
   1 F= -.12384447E+04 E0= -.12384447E+04  d E =-.123844E+04  mag=     3.0000
   2 F= -.12387136E+04 E0= -.12387136E+04  d E =-.123871E+04  mag=     3.0000
   3 F= -.12388554E+04 E0= -.12388554E+04  d E =-.123886E+04  mag=     3.0000
   4 F= -.12389100E+04 E0= -.12389100E+04  d E =-.123891E+04  mag=     3.0000
   5 F= -.12390494E+04 E0= -.12390494E+04  d E =-.123905E+04  mag=     3.0000
   6 F= -.12389726E+04 E0= -.12389726E+04  d E =-.123897E+04  mag=     3.0000
   7 F= -.12391712E+04 E0= -.12391712E+04  d E =-.123917E+04  mag=     3.0000
   8 F= -.12395433E+04 E0= -.12395433E+04  d E =-.123954E+04  mag=     3.0000
   9 F= -.12397555E+04 E0= -.12397555E+04  d E =-.123976E+04  mag=     3.0000
  10 F= -.12399272E+04 E0= -.12399272E+04  d E =-.123993E+04  mag=     3.0000
  11 F= -.12401266E+04 E0= -.12401266E+04  d E =-.124013E+04  mag=     3.0000
  12 F= -.12402147E+04 E0= -.12402147E+04  d E =-.124021E+04  mag=     3.0000
  13 F= -.12402606E+04 E0= -.12402606E+04  d E =-.124026E+04  mag=     3.0000
  14 F= -.12402825E+04 E0= -.12402825E+04  d E =-.124028E+04  mag=     3.0000
  15 F= -.12403070E+04 E0= -.12403070E+04  d E =-.124031E+04  mag=     3.0000
  16 F= -.12403167E+04 E0= -.12403167E+04  d E =-.124032E+04  mag=     3.0000
  17 F= -.12403228E+04 E0= -.12403228E+04  d E =-.124032E+04  mag=     3.0000
  18 F= -.12403346E+04 E0= -.12403346E+04  d E =-.124033E+04  mag=     3.0000
  19 F= -.12403475E+04 E0= -.12403475E+04  d E =-.124035E+04  mag=     3.0000
  20 F= -.12403560E+04 E0= -.12403560E+04  d E =-.124036E+04  mag=     3.0000
  21 F= -.12403732E+04 E0= -.12403732E+04  d E =-.124037E+04  mag=     3.0000
  22 F= -.12403865E+04 E0= -.12403865E+04  d E =-.124039E+04  mag=     3.0000
  23 F= -.12404096E+04 E0= -.12404096E+04  d E =-.124041E+04  mag=     3.0000
  24 F= -.12404378E+04 E0= -.12404378E+04  d E =-.124044E+04  mag=     3.0000
  25 F= -.12404533E+04 E0= -.12404533E+04  d E =-.124045E+04  mag=     3.0000
  26 F= -.12404646E+04 E0= -.12404646E+04  d E =-.124046E+04  mag=     3.0000
  27 F= -.12404765E+04 E0= -.12404765E+04  d E =-.124048E+04  mag=     3.0000
  28 F= -.12404773E+04 E0= -.12404773E+04  d E =-.124048E+04  mag=     3.0000
  29 F= -.12404789E+04 E0= -.12404789E+04  d E =-.124048E+04  mag=     3.0000
  30 F= -.12404823E+04 E0= -.12404823E+04  d E =-.124048E+04  mag=     3.0000
  31 F= -.12404871E+04 E0= -.12404871E+04  d E =-.124049E+04  mag=     3.0000
  32 F= -.12404906E+04 E0= -.12404906E+04  d E =-.124049E+04  mag=     3.0000
  33 F= -.12404915E+04 E0= -.12404915E+04  d E =-.124049E+04  mag=     3.0000
  34 F= -.12404930E+04 E0= -.12404930E+04  d E =-.124049E+04  mag=     3.0000
  35 F= -.12404940E+04 E0= -.12404940E+04  d E =-.124049E+04  mag=     3.0000
  36 F= -.12404187E+04 E0= -.12404187E+04  d E =-.124042E+04  mag=     3.0000
  37 F= -.12404960E+04 E0= -.12404960E+04  d E =-.124050E+04  mag=     3.0000
  38 F= -.12404960E+04 E0= -.12404960E+04  d E =-.124050E+04  mag=     3.0000
  39 F= -.12405021E+04 E0= -.12405021E+04  d E =-.124050E+04  mag=     3.0000
  40 F= -.12405056E+04 E0= -.12405056E+04  d E =-.124051E+04  mag=     3.0000
  41 F= -.12405103E+04 E0= -.12405103E+04  d E =-.124051E+04  mag=     3.0000
  42 F= -.12405483E+04 E0= -.12405483E+04  d E =-.124055E+04  mag=     3.0000
  43 F= -.12405985E+04 E0= -.12405985E+04  d E =-.124060E+04  mag=     3.0000
  44 F= -.12405950E+04 E0= -.12405950E+04  d E =-.124059E+04  mag=     3.0000
  45 F= -.12406097E+04 E0= -.12406097E+04  d E =-.124061E+04  mag=     3.0000
  46 F= -.12406530E+04 E0= -.12406530E+04  d E =-.124065E+04  mag=     3.0000
  47 F= -.12406675E+04 E0= -.12406675E+04  d E =-.124067E+04  mag=     3.0000
  48 F= -.12406827E+04 E0= -.12406827E+04  d E =-.124068E+04  mag=     3.0000
  49 F= -.12406869E+04 E0= -.12406869E+04  d E =-.124069E+04  mag=     3.0000
  50 F= -.12406935E+04 E0= -.12406935E+04  d E =-.124069E+04  mag=     3.0000
  51 F= -.12406980E+04 E0= -.12406980E+04  d E =-.124070E+04  mag=     3.0000
  52 F= -.12406991E+04 E0= -.12406991E+04  d E =-.124070E+04  mag=     3.0000
  53 F= -.12407014E+04 E0= -.12407014E+04  d E =-.124070E+04  mag=     3.0000
  54 F= -.12407046E+04 E0= -.12407046E+04  d E =-.124070E+04  mag=     3.0000
   1 F= -.12407064E+04 E0= -.12407064E+04  d E =-.209186E-23  mag=     3.0000

       N       E                     dE             d eps       ncg     rms          rms(c)
DAV:   1    -0.124070636428E+04   -0.12407E+04   -0.12328E-04   680   0.242E-02    0.207E-02
DAV:   2    -0.124070636655E+04   -0.22664E-05   -0.21449E-05   680   0.832E-03    0.214E-02
DAV:   3    -0.124070636771E+04   -0.11680E-05   -0.63425E-06   680   0.396E-03
   1 F= -.12407064E+04 E0= -.12407064E+04  d E =-.209186E-23  mag=     3.0000

  free  energy   TOTEN  =     -1240.70636771 eV
  energy  without entropy=    -1240.70636771  energy(sigma->0) =    -1240.70636771
```

It has 3 holes more than the nominal charges would give. It started from the perfect crystal's positions, with the bonds round one or two ions bent to hold the extra charge, slightly shaken. In 56 steps F fell by 3.48 eV, E0 ended at −1240.7064 eV, and the largest force ended at 0.055 eV/Å. The cell's moment is 3.00 μB. The relaxation and the second sampling of k took 158 min of wall time on 16 CPU cores.

Its atoms are F 1 to 80, Sb 81, Ta 82 to 83 and Bi 84 to 95. These are the relaxed atoms nearest to the defect, and any others that moved far or hold much spin, with the moments that VASP found in their spheres.

| Atom | From the defect (Å) | Offset x, y, z (Å) | Moved (Å) | Moment (μB) |
|---|---|---|---|---|
| F66 | 1.37 | 0.61 0.71 1.01 | 0.83 | 0.89 |
| F38 | 1.44 | −0.22 1.26 −0.66 | 0.60 | 0.88 |
| F75 | 1.63 | −0.36 −0.52 −1.50 | 0.33 | 0.72 |
| F63 | 2.14 | 0.42 −1.96 0.74 | 0.18 | 0.00 |
| F60 | 2.14 | −1.95 −0.41 0.78 | 0.18 | 0.00 |
| F13 | 2.27 | 2.27 0.18 0.08 | 0.75 | 0.27 |
| F30 | 3.40 | 1.75 −2.25 −1.85 | 0.05 | 0.00 |
| F68 | 3.42 | −2.80 0.80 −1.79 | 0.09 | 0.00 |
| F54 | 3.46 | −1.87 −2.84 −0.66 | 0.13 | 0.00 |
| F22 | 3.49 | −2.00 2.20 1.82 | 0.03 | 0.00 |
| F25 | 3.52 | 0.86 1.29 −3.16 | 0.12 | 0.00 |
| F15 | 3.62 | 1.99 3.01 0.27 | 0.24 | 0.00 |
| F51 | 3.76 | 2.73 −1.36 2.20 | 0.51 | 0.00 |
| F16 | 3.77 | −1.06 −1.57 3.25 | 0.09 | 0.00 |
| F80 | 4.08 | 2.89 1.44 2.50 | 0.38 | 0.00 |
| F48 | 4.12 | 0.42 3.02 2.78 | 0.31 | 0.00 |
| Bi86 | 4.18 | 4.02 −0.30 1.12 | 0.59 | 0.00 |
| F12 | 4.84 | 4.61 1.43 0.35 | 0.32 | 0.00 |

These pairs are much closer than any of their kind in the perfect crystal: F–F at 1.94 Å, F–F at 1.97 Å and F–F at 1.97 Å.

VASP's levels round the last filled one were these, in eV.

```
 spin component 1
 k-point     1 :       0.2300    0.2700    0.2080
  band No.  band energies     occupation
    321      -2.2836      1.00000
    322      -2.2611      1.00000
    323      -2.2032      1.00000
    324      -2.1539      1.00000
    325      -1.9143      1.00000
    326      -1.8121      1.00000
    327      -0.1697      0.00000
    328      -0.0761      0.00000
    329       0.2624      0.00000
    330       0.2895      0.00000
    331       0.4655      0.00000
    332       0.5359      0.00000
 spin component 2
 k-point     1 :       0.2300    0.2700    0.2080
  band No.  band energies     occupation
    318      -2.2593      1.00000
    319      -2.1948      1.00000
    320      -2.1177      1.00000
    321      -1.9769      1.00000
    322      -1.2657      1.00000
    323      -1.1161      1.00000
    324      -0.1776      0.00000
    325      -0.0847      0.00000
    326       0.0491      0.00000
    327       0.2763      0.00000
    328       0.3241      0.00000
    329       0.4639      0.00000
```

The mean potential at the atoms differs from the perfect cell's so that +0.238 eV is added to each, and the perfect cell's highest filled level, −2.340 eV, is taken away. The shares are from VASP's projections on the atoms.

| Spin | Band | Level (eV) | Filling | Atoms spanned | Largest shares |
|---|---|---|---|---|---|
| up | 321 | 0.29 | 1.00 | 12.7 | F5 15%, F60 11%, F12 10% |
| up | 322 | 0.32 | 1.00 | 11.8 | F60 16%, F10 14%, F11 12% |
| up | 323 | 0.38 | 1.00 | 4.1 | F38 39%, F75 28%, F62 8% |
| up | 324 | 0.42 | 1.00 | 8.2 | F62 20%, F75 16%, F63 14% |
| up | 325 | 0.66 | 1.00 | 1.9 | F75 71%, F63 13%, F38 4% |
| up | 326 | 0.77 | 1.00 | 1.5 | F75 82%, F38 6%, F60 5% |
| up | 327 | 2.41 | 0.00 | 23.1 | Bi91 12%, F14 7%, Bi89 6% |
| down | 318 | 0.32 | 1.00 | 16.3 | F62 10%, F60 10%, F12 9% |
| down | 319 | 0.38 | 1.00 | 10.8 | F38 16%, F62 13%, F13 13% |
| down | 320 | 0.46 | 1.00 | 8.5 | F38 20%, F63 17%, F62 12% |
| down | 321 | 0.60 | 1.00 | 4.7 | F38 34%, F66 28%, F13 7% |
| down | 322 | 1.31 | 1.00 | 1.3 | F75 88%, F66 4%, F63 3% |
| down | 323 | 1.46 | 1.00 | 1.4 | F75 83%, F38 11% |
| down | 324 | 2.40 | 0.00 | 26.4 | Bi91 11%, F14 6%, Bi89 6% |

VASP's potentials at the atoms were these, in eV.

```
       1 -83.7490       2 -84.1106       3 -83.0395       4 -82.3948       5 -82.2518
       6 -83.2940       7 -83.0981       8 -82.6731       9 -82.7619      10 -82.3848
      11 -82.4593      12 -82.6428      13 -82.8660      14 -83.3485      15 -83.2767
      16 -83.0441      17 -83.5828      18 -83.7085      19 -83.0895      20 -82.7314
      21 -83.0742      22 -82.9155      23 -83.9515      24 -84.1256      25 -82.8727
      26 -82.5272      27 -83.1870      28 -83.2204      29 -83.1574      30 -83.2261
      31 -82.9923      32 -83.0348      33 -83.2228      34 -83.6012      35 -82.5307
      36 -83.2059      37 -84.1091      38 -82.9390      39 -84.1164      40 -82.5770
      41 -83.8910      42 -84.0684      43 -83.0195      44 -82.9830      45 -83.1650
      46 -83.1235      47 -83.1242      48 -83.1518      49 -82.3828      50 -82.6703
      51 -82.8314      52 -82.3799      53 -82.3617      54 -83.3021      55 -82.8241
      56 -82.9242      57 -83.7147      58 -83.0900      59 -83.1316      60 -82.2952
      61 -82.9574      62 -82.3763      63 -82.2216      64 -84.0036      65 -83.0337
      66 -83.4969      67 -82.3129      68 -83.2685      69 -83.2575      70 -83.2369
      71 -83.0399      72 -83.0592      73 -82.7419      74 -83.7058      75 -81.6302
      76 -83.3004      77 -84.0633      78 -82.3824      79 -83.9978      80 -83.4928
      81 -98.2912      82 -49.7898      83 -49.8855      84 -71.8756      85 -72.3785
      86 -71.9104      87 -72.2561      88 -72.3688      89 -72.3626      90 -72.3699
      91 -72.4289      92 -71.4701      93 -71.4193      94 -72.3118      95 -72.2933
```

The point-charge model gives +1.150 eV for the images. Beyond 4.75 Å the 54 far atoms' potentials differ from the model's by +0.106 V, with a scatter of 0.343 V. So E_corr = 1.150 − (−2)(0.106) = +1.363 eV.

E_defect − E_perfect = −1240.7064 − (−1280.2849) = 39.579 eV.

With the second sampling of k the same atoms gave this.

```
   1 F= -.12406885E+04 E0= -.12406885E+04  d E =-.135882E-23  mag=     3.0000
```

There the difference is −1240.6885 − (−1280.2689) = 39.580 eV. The error bar is √(0.002² + 0.686² + 0.002²), which is rounded to 0.69 eV.

Against the pure elements, with E_F = 0, E_f = 39.579 + (1.363) + (−25.543) + (−2)(−3.459) = 22.32 ± 0.69 eV. It becomes 22.32 + (−14.42) = 7.89 eV when F-rich and 22.32 + (−13.28) = 9.03 eV when F-poor.

##### Charge −3

VASP printed this energy after each step of the relaxation, in eV, and then these last iterations.

```
   1 F= -.12374238E+04 E0= -.12374230E+04  d E =-.160655E-02  mag=     4.0000
   1 F= -.12388258E+04 E0= -.12388218E+04  d E =-.123883E+04  mag=     4.0001
   2 F= -.12391227E+04 E0= -.12391206E+04  d E =-.123912E+04  mag=     4.0000
   3 F= -.12393009E+04 E0= -.12393007E+04  d E =-.123930E+04  mag=     4.0000
   4 F= -.12395076E+04 E0= -.12395076E+04  d E =-.123951E+04  mag=     4.0000
   5 F= -.12397311E+04 E0= -.12397311E+04  d E =-.123973E+04  mag=     4.0000
   6 F= -.12398447E+04 E0= -.12398446E+04  d E =-.123984E+04  mag=     4.0000
   7 F= -.12401490E+04 E0= -.12401487E+04  d E =-.124015E+04  mag=     3.9878
   8 F= -.12405302E+04 E0= -.12405246E+04  d E =-.124053E+04  mag=     2.8890
   9 F= -.12402584E+04 E0= -.12402528E+04  d E =-.124026E+04  mag=     2.9241
  10 F= -.12409130E+04 E0= -.12409091E+04  d E =-.124091E+04  mag=     2.3804
  11 F= -.12414225E+04 E0= -.12414225E+04  d E =-.124142E+04  mag=     2.0000
  12 F= -.12412410E+04 E0= -.12412410E+04  d E =-.124124E+04  mag=     2.0000
  13 F= -.12416083E+04 E0= -.12416083E+04  d E =-.124161E+04  mag=     2.0000
  14 F= -.12416888E+04 E0= -.12416888E+04  d E =-.124169E+04  mag=     2.0000
  15 F= -.12417606E+04 E0= -.12417606E+04  d E =-.124176E+04  mag=     2.0000
  16 F= -.12417783E+04 E0= -.12417783E+04  d E =-.124178E+04  mag=     2.0000
  17 F= -.12417918E+04 E0= -.12417918E+04  d E =-.124179E+04  mag=     2.0000
  18 F= -.12417965E+04 E0= -.12417965E+04  d E =-.124180E+04  mag=     2.0000
  19 F= -.12418021E+04 E0= -.12418021E+04  d E =-.124180E+04  mag=     2.0000
  20 F= -.12418008E+04 E0= -.12418008E+04  d E =-.124180E+04  mag=     2.0000
  21 F= -.12397830E+04 E0= -.12397830E+04  d E =-.123978E+04  mag=     2.0000
  22 F= -.12417798E+04 E0= -.12417798E+04  d E =-.124178E+04  mag=     2.0000
  23 F= -.12418023E+04 E0= -.12418023E+04  d E =-.124180E+04  mag=     2.0000
  24 F= -.12418030E+04 E0= -.12418030E+04  d E =-.124180E+04  mag=     2.0000
  25 F= -.12418075E+04 E0= -.12418075E+04  d E =-.124181E+04  mag=     2.0000
  26 F= -.12418124E+04 E0= -.12418124E+04  d E =-.124181E+04  mag=     2.0000
   1 F= -.12418152E+04 E0= -.12418152E+04  d E =-.595735E-14  mag=     2.0000
   1 F= -.12417645E+04 E0= -.12417645E+04  d E =-.998323E-14  mag=     2.0000
   1 F= -.12418192E+04 E0= -.12418192E+04  d E =-.250780E-14  mag=     2.0000
   1 F= -.12418204E+04 E0= -.12418204E+04  d E =-.705669E-52  mag=     2.0000
   1 F= -.12418270E+04 E0= -.12418270E+04  d E =-.705664E-55  mag=     2.0000
   1 F= -.12418401E+04 E0= -.12418401E+04  d E =-.395325E-17  mag=     2.0000
   1 F= -.12418495E+04 E0= -.12418495E+04  d E =-.148773E-21  mag=     2.0000
   1 F= -.12418752E+04 E0= -.12418752E+04  d E =-.843060E-26  mag=     2.0000
   1 F= -.12419139E+04 E0= -.12419139E+04  d E =-.388973E-35  mag=     2.0000
   1 F= -.12417539E+04 E0= -.12417539E+04  d E =-.918790E-42  mag=     2.0000
   1 F= -.12419592E+04 E0= -.12419592E+04  d E =-.171570E-33  mag=     2.0000
   1 F= -.12419989E+04 E0= -.12419989E+04  d E =-.937598E-29  mag=     2.0000
   1 F= -.12420195E+04 E0= -.12420195E+04  d E =-.113574E-26  mag=     2.0000
   1 F= -.12420379E+04 E0= -.12420379E+04  d E =-.178147E-28  mag=     2.0000
   1 F= -.12420512E+04 E0= -.12420512E+04  d E =-.258427E-43  mag=     2.0000
   1 F= -.12420588E+04 E0= -.12420588E+04  d E =-.155337E-14  mag=     2.0000

       N       E                     dE             d eps       ncg     rms          rms(c)
DAV:   1    -0.124205880749E+04   -0.12421E+04   -0.20768E-04   680   0.350E-02    0.287E-02
DAV:   2    -0.124205881320E+04   -0.57067E-05   -0.46769E-05   680   0.133E-02    0.300E-02
DAV:   3    -0.124205881371E+04   -0.50484E-06   -0.13116E-05   680   0.592E-03
   1 F= -.12420588E+04 E0= -.12420588E+04  d E =-.155337E-14  mag=     2.0000

  free  energy   TOTEN  =     -1242.05881371 eV
  energy  without entropy=    -1242.05881371  energy(sigma->0) =    -1242.05881371
```

It has 2 holes more than the nominal charges would give. It started from the perfect crystal's positions, with the bonds round one or two ions bent to hold the extra charge, slightly shaken. In 43 steps F fell by 4.63 eV, E0 ended at −1242.0588 eV, and the largest force ended at 0.108 eV/Å. The cell's moment is 2.00 μB. The relaxation and the second sampling of k took 178 min of wall time on 16 CPU cores.

Its atoms are F 1 to 80, Sb 81, Ta 82 to 83 and Bi 84 to 95. These are the relaxed atoms nearest to the defect, and any others that moved far or hold much spin, with the moments that VASP found in their spheres.

| Atom | From the defect (Å) | Offset x, y, z (Å) | Moved (Å) | Moment (μB) |
|---|---|---|---|---|
| F75 | 1.43 | −0.17 −0.26 −1.40 | 0.70 | 0.83 |
| F60 | 2.04 | −1.89 −0.31 0.70 | 0.16 | 0.01 |
| F63 | 2.09 | 0.33 −1.92 0.74 | 0.13 | 0.01 |
| F66 | 2.34 | 0.71 1.60 1.56 | 1.21 | 0.40 |
| F13 | 2.46 | 2.45 0.10 0.06 | 0.87 | 0.00 |
| F38 | 2.47 | −0.57 2.38 0.28 | 1.05 | 0.52 |
| F54 | 3.30 | −1.80 −2.67 −0.72 | 0.34 | 0.00 |
| F25 | 3.35 | 0.74 1.14 −3.07 | 0.08 | 0.04 |
| F30 | 3.38 | 1.75 −2.25 −1.82 | 0.12 | 0.00 |
| F68 | 3.43 | −2.78 0.76 −1.86 | 0.07 | 0.00 |
| F16 | 3.77 | −1.09 −1.59 3.24 | 0.09 | 0.00 |
| F15 | 3.79 | 2.09 3.16 −0.04 | 0.60 | −0.01 |
| F51 | 3.83 | 2.81 −1.41 2.18 | 0.50 | 0.00 |
| F22 | 3.86 | −2.24 2.23 2.22 | 0.46 | −0.01 |
| F80 | 4.17 | 2.99 1.50 2.49 | 0.37 | 0.02 |
| Bi86 | 4.28 | 4.13 −0.44 1.03 | 0.47 | 0.00 |
| Bi90 | 4.33 | 2.06 3.25 1.98 | 0.44 | −0.01 |
| F48 | 4.56 | 0.14 3.79 2.53 | 0.65 | −0.01 |
| F12 | 4.96 | 4.76 1.34 0.35 | 0.45 | 0.00 |
| F44 | 4.98 | −0.52 4.94 0.30 | 0.50 | 0.00 |
| F33 | 6.00 | 2.52 3.86 3.83 | 0.53 | 0.00 |

These pairs are much closer than any of their kind in the perfect crystal: F–F at 1.96 Å.

VASP's levels round the last filled one were these, in eV.

```
 spin component 1
 k-point     1 :       0.2300    0.2700    0.2080
  band No.  band energies     occupation
    321      -2.2254      1.00000
    322      -2.1923      1.00000
    323      -2.1268      1.00000
    324      -2.0908      1.00000
    325      -1.9415      1.00000
    326      -1.6989      1.00000
    327      -0.2693      0.00000
    328      -0.1707      0.00000
    329       0.0985      0.00000
    330       0.4162      0.00000
    331       0.4652      0.00000
    332       0.5060      0.00000
 spin component 2
 k-point     1 :       0.2300    0.2700    0.2080
  band No.  band energies     occupation
    319      -2.2063      1.00000
    320      -2.1680      1.00000
    321      -2.1241      1.00000
    322      -2.0836      1.00000
    323      -1.9182      1.00000
    324      -1.6950      1.00000
    325      -0.3632      0.00000
    326      -0.2475      0.00000
    327      -0.1702      0.00000
    328       0.1078      0.00000
    329       0.1990      0.00000
    330       0.4225      0.00000
```

The mean potential at the atoms differs from the perfect cell's so that +0.211 eV is added to each, and the perfect cell's highest filled level, −2.340 eV, is taken away. The shares are from VASP's projections on the atoms.

| Spin | Band | Level (eV) | Filling | Atoms spanned | Largest shares |
|---|---|---|---|---|---|
| up | 321 | 0.33 | 1.00 | 11 | F62 20%, F78 16%, F53 9% |
| up | 322 | 0.36 | 1.00 | 8.7 | F11 25%, F53 14%, F10 12% |
| up | 323 | 0.42 | 1.00 | 10.1 | F51 19%, F4 17%, F12 10% |
| up | 324 | 0.46 | 1.00 | 7.8 | F51 22%, F62 21%, F4 11% |
| up | 325 | 0.61 | 1.00 | 2.1 | F13 67%, F9 13%, F12 5% |
| up | 326 | 0.85 | 1.00 | 2.9 | F13 52%, F12 23%, F51 12% |
| up | 327 | 2.28 | 0.00 | 28.1 | Bi85 10%, F54 6%, Bi90 6% |
| down | 319 | 0.34 | 1.00 | 16.7 | F62 13%, F75 11%, F78 8% |
| down | 320 | 0.38 | 1.00 | 9.4 | F11 24%, F44 12%, F10 11% |
| down | 321 | 0.43 | 1.00 | 9.7 | F51 19%, F4 18%, F12 9% |
| down | 322 | 0.47 | 1.00 | 8.8 | F51 21%, F62 19%, F13 10% |
| down | 323 | 0.63 | 1.00 | 2.2 | F13 66%, F9 12%, F12 5% |
| down | 324 | 0.86 | 1.00 | 2.9 | F13 53%, F12 23%, F51 12% |
| down | 325 | 2.19 | 0.00 | 4.1 | F38 39%, F66 30%, F80 4% |
| down | 326 | 2.30 | 0.00 | 23.1 | Bi85 11%, F38 9%, F66 8% |

VASP's potentials at the atoms were these, in eV.

```
       1 -83.2517       2 -84.1689       3 -83.0862       4 -82.2052       5 -82.3634
       6 -83.3225       7 -83.2111       8 -82.3449       9 -82.4356      10 -82.3766
      11 -82.4139      12 -82.1531      13 -81.6681      14 -83.4455      15 -83.5675
      16 -83.1208      17 -83.8289      18 -83.4455      19 -83.2184      20 -82.6544
      21 -83.1648      22 -82.7340      23 -83.2484      24 -84.2168      25 -83.1974
      26 -82.3515      27 -82.8304      28 -83.3596      29 -83.2006      30 -83.3689
      31 -83.0835      32 -83.1020      33 -82.9719      34 -83.8239      35 -82.3735
      36 -83.0904      37 -84.1500      38 -83.3297      39 -84.2228      40 -82.4347
      41 -83.1567      42 -84.0438      43 -83.0999      44 -82.7486      45 -82.8599
      46 -83.1624      47 -83.1812      48 -83.2093      49 -82.4497      50 -82.3364
      51 -82.2653      52 -82.3214      53 -82.2175      54 -83.4793      55 -82.6552
      56 -83.2267      57 -83.8137      58 -82.9698      59 -83.2325      60 -82.3455
      61 -83.0825      62 -82.3054      63 -82.3030      64 -84.0948      65 -83.1212
      66 -83.4563      67 -82.3560      68 -83.3477      69 -83.3468      70 -83.2864
      71 -83.1410      72 -83.1220      73 -82.5662      74 -83.8236      75 -82.9875
      76 -83.3455      77 -84.0630      78 -82.1549      79 -84.1135      80 -83.1265
      81 -98.1068      82 -50.0264      83 -49.9885      84 -71.6697      85 -72.5335
      86 -71.4647      87 -72.0799      88 -72.4457      89 -72.4494      90 -72.4379
      91 -72.5332      92 -71.5031      93 -71.4364      94 -72.4012      95 -72.3793
```

F20, 6.8 Å away, lies 1.6 V from the far atoms' median. So the alignment leaves out F20 and Sb81.

The point-charge model gives +2.588 eV for the images. Beyond 4.75 Å the 53 remaining far atoms' potentials differ from the model's by −0.002 V, with a scatter of 0.439 V. So E_corr = 2.588 − (−3)(−0.002) = +2.581 eV.

E_defect − E_perfect = −1242.0588 − (−1280.2849) = 38.226 eV.

With the second sampling of k the same atoms gave this.

```
   1 F= -.12420439E+04 E0= -.12420439E+04  d E =-.569528E-52  mag=     2.0000
```

There the difference is −1242.0439 − (−1280.2689) = 38.225 eV. The error bar is √(0.001² + 1.318² + 0.039²), which is rounded to 1.32 eV.

Against the pure elements, with E_F = 0, E_f = 38.226 + (2.581) + (−25.543) + (−3)(−3.459) = 25.64 ± 1.32 eV. It becomes 25.64 + (−14.42) = 11.22 eV when F-rich and 25.64 + (−13.28) = 12.36 eV when F-poor.

##### Charge −4

VASP printed this energy after each step of the relaxation, in eV, and then these last iterations.

```
   1 F= -.12379562E+04 E0= -.12379558E+04  d E =-.830907E-03  mag=     3.0000
   1 F= -.12385130E+04 E0= -.12385130E+04  d E =-.123851E+04  mag=     3.0015
   2 F= -.12394722E+04 E0= -.12394706E+04  d E =-.123947E+04  mag=     3.1090
   3 F= -.12398253E+04 E0= -.12398253E+04  d E =-.123983E+04  mag=     3.0004
   4 F= -.12401919E+04 E0= -.12401919E+04  d E =-.124019E+04  mag=     3.0000
   5 F= -.12404033E+04 E0= -.12404033E+04  d E =-.124040E+04  mag=     3.0000
   6 F= -.12406760E+04 E0= -.12406760E+04  d E =-.124068E+04  mag=     3.0000
   7 F= -.12409302E+04 E0= -.12409299E+04  d E =-.124093E+04  mag=     2.9836
   8 F= -.12407753E+04 E0= -.12407753E+04  d E =-.124078E+04  mag=     3.0000
   9 F= -.12410400E+04 E0= -.12410400E+04  d E =-.124104E+04  mag=     3.0000
  10 F= -.12410689E+04 E0= -.12410689E+04  d E =-.124107E+04  mag=     3.0000
  11 F= -.12410955E+04 E0= -.12410955E+04  d E =-.124110E+04  mag=     3.0000
  12 F= -.12411051E+04 E0= -.12411051E+04  d E =-.124111E+04  mag=     3.0000
  13 F= -.12411166E+04 E0= -.12411166E+04  d E =-.124112E+04  mag=     3.0000
  14 F= -.12411170E+04 E0= -.12411170E+04  d E =-.124112E+04  mag=     3.0000
  15 F= -.12409172E+04 E0= -.12409172E+04  d E =-.124092E+04  mag=     3.0000
  16 F= -.12411124E+04 E0= -.12411124E+04  d E =-.124111E+04  mag=     3.0000
  17 F= -.12410241E+04 E0= -.12410241E+04  d E =-.124102E+04  mag=     3.0000
  18 F= -.12411017E+04 E0= -.12411017E+04  d E =-.124110E+04  mag=     3.0000
  19 F= -.12410821E+04 E0= -.12410821E+04  d E =-.124108E+04  mag=     3.0000
  20 F= -.12411085E+04 E0= -.12411085E+04  d E =-.124111E+04  mag=     3.0000
   1 F= -.12411093E+04 E0= -.12411093E+04  d E =-.240447E-05  mag=     3.0000

       N       E                     dE             d eps       ncg     rms          rms(c)
DAV:   1    -0.124110925619E+04   -0.12411E+04   -0.48347E-04   680   0.201E-02    0.126E-01
DAV:   2    -0.124110926162E+04   -0.54297E-05   -0.33938E-05   680   0.995E-03    0.131E-01
DAV:   3    -0.124110925787E+04    0.37509E-05   -0.10160E-05   680   0.500E-03
   1 F= -.12411093E+04 E0= -.12411093E+04  d E =-.240447E-05  mag=     3.0000

  free  energy   TOTEN  =     -1241.10925787 eV
  energy  without entropy=    -1241.10925547  energy(sigma->0) =    -1241.10925667
```

It started from the perfect crystal's positions, with the bonds round one or two ions bent to hold the extra charge, slightly shaken. In 22 steps F fell by 3.15 eV, E0 ended at −1241.1093 eV, and the largest force ended at 0.141 eV/Å. The cell's moment is 3.00 μB. The relaxation and the second sampling of k took 107 min of wall time on 16 CPU cores.

Its atoms are F 1 to 80, Sb 81, Ta 82 to 83 and Bi 84 to 95. These are the relaxed atoms nearest to the defect, and any others that moved far or hold much spin, with the moments that VASP found in their spheres.

| Atom | From the defect (Å) | Offset x, y, z (Å) | Moved (Å) | Moment (μB) |
|---|---|---|---|---|
| F66 | 1.38 | 0.70 0.67 0.99 | 0.88 | 0.86 |
| F38 | 1.41 | −0.16 1.23 −0.66 | 0.66 | 0.87 |
| F75 | 1.69 | −0.33 −0.52 −1.57 | 0.33 | 0.71 |
| F63 | 2.09 | 0.38 −1.93 0.72 | 0.13 | 0.00 |
| F60 | 2.11 | −1.94 −0.43 0.71 | 0.11 | 0.00 |
| F13 | 2.36 | 2.36 0.12 0.07 | 0.81 | 0.32 |
| F30 | 3.36 | 1.77 −2.24 −1.78 | 0.11 | 0.04 |
| F68 | 3.39 | −2.79 0.80 −1.74 | 0.14 | 0.03 |
| F22 | 3.44 | −1.99 2.15 1.79 | 0.08 | 0.02 |
| F54 | 3.49 | −1.90 −2.86 −0.63 | 0.12 | 0.07 |
| F25 | 3.52 | 0.92 1.37 −3.11 | 0.22 | 0.00 |
| F15 | 3.60 | 2.00 2.99 0.29 | 0.21 | 0.00 |
| F16 | 3.70 | −1.04 −1.50 3.22 | 0.04 | 0.00 |
| F51 | 3.76 | 2.75 −1.30 2.21 | 0.47 | 0.00 |
| Bi86 | 4.32 | 4.16 −0.40 1.11 | 0.42 | 0.00 |
| F76 | 5.85 | 1.40 2.08 5.29 | 0.14 | −0.15 |
| F14 | 7.20 | −5.23 4.90 −0.66 | 0.11 | −0.17 |
| Bi91 | 7.50 | 5.94 −3.90 −2.41 | 0.13 | −0.13 |

These pairs are much closer than any of their kind in the perfect crystal: F–F at 1.94 Å, F–F at 1.97 Å and F–F at 1.98 Å.

VASP's levels round the last filled one were these, in eV.

```
 spin component 1
 k-point     1 :       0.2300    0.2700    0.2080
  band No.  band energies     occupation
    322      -2.3171      1.00000
    323      -2.2853      1.00000
    324      -2.2566      1.00000
    325      -2.0287      1.00000
    326      -1.9471      1.00000
    327      -0.2253      0.99998
    328      -0.1033      0.00000
    329       0.0738      0.00000
    330       0.2325      0.00000
    331       0.4475      0.00000
    332       0.5074      0.00000
    333       0.6695      0.00000
 spin component 2
 k-point     1 :       0.2300    0.2700    0.2080
  band No.  band energies     occupation
    319      -2.2768      1.00000
    320      -2.1803      1.00000
    321      -1.9815      1.00000
    322      -1.4040      1.00000
    323      -1.2624      1.00000
    324      -0.4263      1.00000
    325      -0.1083      0.00002
    326       0.0270      0.00000
    327       0.1133      0.00000
    328       0.2366      0.00000
    329       0.5394      0.00000
    330       0.5766      0.00000
```

The mean potential at the atoms differs from the perfect cell's so that +0.139 eV is added to each, and the perfect cell's highest filled level, −2.340 eV, is taken away. The shares are from VASP's projections on the atoms.

| Spin | Band | Level (eV) | Filling | Atoms spanned | Largest shares |
|---|---|---|---|---|---|
| up | 322 | 0.16 | 1.00 | 8.1 | F38 24%, F75 18%, F62 13% |
| up | 323 | 0.19 | 1.00 | 5.3 | F14 33%, F47 19%, F76 18% |
| up | 324 | 0.22 | 1.00 | 8.2 | F38 19%, F75 18%, F12 14% |
| up | 325 | 0.45 | 1.00 | 1.9 | F75 71%, F63 10%, F38 5% |
| up | 326 | 0.53 | 1.00 | 1.5 | F75 81%, F38 7%, F60 3% |
| up | 327 | 2.25 | 1.00 | 28.4 | Bi85 10%, F54 6%, F36 5% |
| up | 328 | 2.38 | 0.00 | 23.2 | Bi87 12%, F27 6%, Bi85 6% |
| down | 319 | 0.20 | 1.00 | 10 | F12 16%, F62 15%, F63 12% |
| down | 320 | 0.30 | 1.00 | 4.5 | F38 43%, F13 16%, F60 6% |
| down | 321 | 0.50 | 1.00 | 4.7 | F66 35%, F38 24%, F13 16% |
| down | 322 | 1.08 | 1.00 | 1.3 | F75 88%, F66 4% |
| down | 323 | 1.22 | 1.00 | 1.5 | F75 81%, F38 13% |
| down | 324 | 2.05 | 1.00 | 9.8 | Bi91 21%, F14 13%, F76 12% |
| down | 325 | 2.37 | 0.00 | 13.4 | F66 22%, F13 10%, Bi86 6% |

The defect, or an ion beside it, has given up one or more of the electrons that its nominal charge would keep. The orbital that holds the electron, or part of it, spans 28.4 atoms and lies near the conduction band's edge, so the electron has gone to the band. From this start the defect doesn't localise that carrier, so this isn't counted as a charge state of its own. The carrier is taken as free, which leaves out any weaker binding.

##### Charge −5

VASP printed this energy after each step of the relaxation, in eV, and then these last iterations.

```
   1 F= -.12354665E+04 E0= -.12354509E+04  d E =-.310817E-01
   1 F= -.12364011E+04 E0= -.12363874E+04  d E =-.123640E+04
   2 F= -.12372136E+04 E0= -.12371992E+04  d E =-.123721E+04
   3 F= -.12376343E+04 E0= -.12376201E+04  d E =-.123763E+04
   4 F= -.12379179E+04 E0= -.12379051E+04  d E =-.123792E+04
   5 F= -.12382177E+04 E0= -.12382071E+04  d E =-.123822E+04
   6 F= -.12382600E+04 E0= -.12382537E+04  d E =-.123826E+04
   7 F= -.12400971E+04 E0= -.12400907E+04  d E =-.124010E+04
   8 F= -.12388840E+04 E0= -.12388792E+04  d E =-.123888E+04
   9 F= -.12407198E+04 E0= -.12407149E+04  d E =-.124072E+04
  10 F= -.12416092E+04 E0= -.12416044E+04  d E =-.124161E+04
  11 F= -.12408504E+04 E0= -.12408484E+04  d E =-.124085E+04
  12 F= -.12421006E+04 E0= -.12420970E+04  d E =-.124210E+04
  13 F= -.12427322E+04 E0= -.12427313E+04  d E =-.124273E+04
  14 F= -.12428817E+04 E0= -.12428799E+04  d E =-.124288E+04
  15 F= -.12437458E+04 E0= -.12437440E+04  d E =-.124375E+04
  16 F= -.12440750E+04 E0= -.12440750E+04  d E =-.124407E+04
  17 F= -.12446718E+04 E0= -.12446718E+04  d E =-.124467E+04
  18 F= -.12449891E+04 E0= -.12449891E+04  d E =-.124499E+04
  19 F= -.12451699E+04 E0= -.12451699E+04  d E =-.124517E+04
  20 F= -.12452649E+04 E0= -.12452649E+04  d E =-.124526E+04
  21 F= -.12453575E+04 E0= -.12453575E+04  d E =-.124536E+04
  22 F= -.12454087E+04 E0= -.12454087E+04  d E =-.124541E+04
  23 F= -.12454891E+04 E0= -.12454891E+04  d E =-.124549E+04
  24 F= -.12455271E+04 E0= -.12455271E+04  d E =-.124553E+04
  25 F= -.12455580E+04 E0= -.12455580E+04  d E =-.124556E+04
  26 F= -.12455703E+04 E0= -.12455703E+04  d E =-.124557E+04
  27 F= -.12455800E+04 E0= -.12455800E+04  d E =-.124558E+04
  28 F= -.12455839E+04 E0= -.12455839E+04  d E =-.124558E+04
  29 F= -.12455885E+04 E0= -.12455885E+04  d E =-.124559E+04
  30 F= -.12455925E+04 E0= -.12455925E+04  d E =-.124559E+04
  31 F= -.12455940E+04 E0= -.12455940E+04  d E =-.124559E+04
  32 F= -.12455944E+04 E0= -.12455944E+04  d E =-.124559E+04
  33 F= -.12448704E+04 E0= -.12448704E+04  d E =-.124487E+04
  34 F= -.12455851E+04 E0= -.12455851E+04  d E =-.124559E+04
  35 F= -.12455876E+04 E0= -.12455876E+04  d E =-.124559E+04
  36 F= -.12455894E+04 E0= -.12455894E+04  d E =-.124559E+04
   1 F= -.12455895E+04 E0= -.12455895E+04  d E =-.180791E-44

       N       E                     dE             d eps       ncg     rms          rms(c)
DAV:   1    -0.124558950657E+04   -0.12456E+04   -0.16452E-06   348   0.389E-03    0.762E-04
DAV:   2    -0.124558950626E+04    0.31174E-06   -0.60199E-07   352   0.141E-03    0.770E-04
DAV:   3    -0.124558950636E+04   -0.99411E-07   -0.15668E-07   352   0.650E-04
   1 F= -.12455895E+04 E0= -.12455895E+04  d E =-.180791E-44

  free  energy   TOTEN  =     -1245.58950636 eV
  energy  without entropy=    -1245.58950636  energy(sigma->0) =    -1245.58950636
```

At this charge every ion could keep its nominal one. It started from the perfect crystal's positions, slightly shaken. In 38 steps F fell by 10.12 eV, E0 ended at −1245.5895 eV, and the largest force ended at 0.253 eV/Å. Its electrons are even in number, and this run had no unpaired spins. The relaxation and the second sampling of k took 191 min of wall time on 16 CPU cores.

Its atoms are F 1 to 80, Sb 81, Ta 82 to 83 and Bi 84 to 95. These are the relaxed atoms nearest to the defect, and any others that moved far.

| Atom | From the defect (Å) | Offset x, y, z (Å) | Moved (Å) |
|---|---|---|---|
| F60 | 2.08 | −1.91 −0.42 0.71 | 0.10 |
| F63 | 2.08 | 0.35 −1.93 0.71 | 0.09 |
| F38 | 2.48 | −0.69 2.38 0.12 | 0.94 |
| F13 | 2.50 | 2.48 0.29 0.11 | 0.95 |
| F75 | 2.68 | 0.08 0.12 −2.68 | 1.55 |
| F66 | 2.93 | 0.96 1.42 2.38 | 1.29 |
| F68 | 3.38 | −2.74 0.69 −1.86 | 0.09 |
| F30 | 3.39 | 1.69 −2.27 −1.86 | 0.09 |
| F15 | 3.49 | 1.93 2.91 −0.03 | 0.50 |
| F54 | 3.69 | −2.00 −2.98 −0.84 | 0.16 |
| F16 | 3.75 | −1.09 −1.63 3.19 | 0.13 |
| F51 | 3.79 | 2.82 −1.30 2.17 | 0.42 |
| F22 | 3.81 | −2.29 2.11 2.18 | 0.43 |
| F25 | 3.87 | 1.41 2.08 −2.94 | 1.12 |
| Bi90 | 4.19 | 2.05 3.08 1.97 | 0.53 |
| Bi87 | 4.30 | −1.85 3.73 1.08 | 0.49 |
| Bi86 | 4.30 | 4.16 −0.29 1.07 | 0.48 |
| F48 | 4.42 | 0.11 3.74 2.34 | 0.73 |
| F80 | 4.43 | 3.43 1.54 2.34 | 0.74 |
| Ta82 | 4.49 | 0.54 0.79 −4.38 | 0.53 |
| F19 | 4.88 | 0.71 4.37 −2.06 | 0.42 |
| F7 | 4.89 | 3.77 2.34 −2.05 | 0.42 |
| F44 | 5.07 | −0.61 5.03 0.20 | 0.63 |
| F12 | 5.09 | 4.90 1.35 0.21 | 0.65 |

VASP's levels round the last filled one were these, in eV.

```
 k-point     1 :       0.2300    0.2700    0.2080
  band No.  band energies     occupation
    321      -2.0896      2.00000
    322      -2.0845      2.00000
    323      -2.0005      2.00000
    324      -1.9582      2.00000
    325      -1.7761      2.00000
    326      -1.7593      2.00000
    327      -0.3735      0.00000
    328      -0.0889      0.00000
    329       0.1889      0.00000
    330       0.2444      0.00000
    331       0.5441      0.00000
    332       0.6961      0.00000
```

The mean potential at the atoms differs from the perfect cell's so that +0.142 eV is added to each, and the perfect cell's highest filled level, −2.340 eV, is taken away. The shares are from VASP's projections on the atoms.

| Band | Level (eV) | Filling | Atoms spanned | Largest shares |
|---|---|---|---|---|
| 321 | 0.39 | 1.00 | 12.5 | F26 16%, F78 14%, F35 14% |
| 322 | 0.40 | 1.00 | 15.2 | F66 15%, F26 9%, F53 8% |
| 323 | 0.48 | 1.00 | 5.4 | F38 30%, F13 28%, F66 9% |
| 324 | 0.52 | 1.00 | 5.3 | F13 31%, F38 26%, F9 11% |
| 325 | 0.71 | 1.00 | 3.2 | F38 51%, F44 19%, F22 14% |
| 326 | 0.72 | 1.00 | 3.4 | F13 48%, F12 20%, F51 14% |
| 327 | 2.11 | 0.00 | 14.5 | Bi91 15%, F14 9%, Bi89 8% |

VASP's potentials at the atoms were these, in eV.

```
       1 -83.2404       2 -84.3215       3 -83.3491       4 -82.2528       5 -82.4519
       6 -83.6061       7 -83.1544       8 -82.3631       9 -82.3828      10 -82.4831
      11 -82.4571      12 -82.2030      13 -81.7072      14 -83.6066      15 -83.4023
      16 -83.3282      17 -83.4588      18 -83.2753      19 -83.1890      20 -82.5451
      21 -83.4107      22 -82.2923      23 -82.5584      24 -84.3745      25 -83.2613
      26 -82.1005      27 -82.3799      28 -83.5061      29 -83.0518      30 -83.2476
      31 -83.0534      32 -83.0176      33 -83.1760      34 -83.4193      35 -82.2321
      36 -83.2155      37 -84.3109      38 -81.7156      39 -84.3617      40 -82.3735
      41 -82.7480      42 -83.7556      43 -83.0011      44 -82.2262      45 -82.3707
      46 -83.0348      47 -83.3700      48 -83.1536      49 -82.4468      50 -82.3623
      51 -82.2769      52 -82.2723      53 -82.1287      54 -83.0687      55 -82.5813
      56 -82.7834      57 -83.9814      58 -82.7368      59 -83.3628      60 -82.3113
      61 -83.0490      62 -82.4246      63 -82.3725      64 -83.7289      65 -83.2870
      66 -82.3379      67 -82.4587      68 -83.2271      69 -83.5963      70 -83.5031
      71 -83.4089      72 -83.3348      73 -82.4022      74 -83.9931      75 -82.8882
      76 -83.4804      77 -83.7444      78 -82.1165      79 -83.8023      80 -83.0837
      81 -97.9162      82 -49.8963      83 -50.1756      84 -71.5681      85 -72.5059
      86 -71.4993      87 -71.5212      88 -72.7235      89 -72.7309      90 -72.3335
      91 -72.7422      92 -71.5679      93 -71.5554      94 -72.3043      95 -72.2854
```

The point-charge model gives +7.190 eV for the images. Beyond 4.75 Å the 55 far atoms' potentials differ from the model's by −0.233 V, with a scatter of 0.621 V. So E_corr = 7.190 − (−5)(−0.233) = +6.024 eV.

E_defect − E_perfect = −1245.5895 − (−1280.2849) = 34.695 eV.

With the second sampling of k the same atoms gave this.

```
   1 F= -.12455766E+04 E0= -.12455766E+04  d E =-.205820E-44
```

There the difference is −1245.5766 − (−1280.2689) = 34.692 eV. The error bar is √(0.003² + 3.103² + 0.011²), which is rounded to 3.10 eV.

Against the pure elements, with E_F = 0, E_f = 34.695 + (6.024) + (−25.543) + (−5)(−3.459) = 32.47 ± 3.10 eV. It becomes 32.47 + (−14.42) = 18.05 eV when F-rich and 32.47 + (−13.28) = 19.19 eV when F-poor.

##### Its transition levels

Its lowest states cross where E_F = (22.32 − (19.32))/1 = 3.00 eV, from −1 to −2, E_F = (25.64 − (22.32))/1 = 3.32 eV, from −2 to −3 and E_F = (32.47 − (25.64))/2 = 3.42 eV, from −3 to −5.

#### The Sb interstitial, from void 6

##### Charge +5

VASP printed this energy after each step of the relaxation, in eV, and then these last iterations.

```
   1 F= -.13074186E+04 E0= -.13074026E+04  d E =-.321256E-01
   1 F= -.13085143E+04 E0= -.13085048E+04  d E =-.130851E+04
   2 F= -.13092024E+04 E0= -.13091968E+04  d E =-.130920E+04
   3 F= -.13097490E+04 E0= -.13097476E+04  d E =-.130975E+04
   4 F= -.13101612E+04 E0= -.13101612E+04  d E =-.131016E+04
   5 F= -.13101601E+04 E0= -.13101601E+04  d E =-.131016E+04
   6 F= -.13106432E+04 E0= -.13106432E+04  d E =-.131064E+04
   7 F= -.13106009E+04 E0= -.13106009E+04  d E =-.131060E+04
   8 F= -.13109090E+04 E0= -.13109090E+04  d E =-.131091E+04
   9 F= -.13112854E+04 E0= -.13112854E+04  d E =-.131129E+04
  10 F= -.13113684E+04 E0= -.13113684E+04  d E =-.131137E+04
  11 F= -.13112115E+04 E0= -.13112115E+04  d E =-.131121E+04
  12 F= -.13116530E+04 E0= -.13116530E+04  d E =-.131165E+04
  13 F= -.13117800E+04 E0= -.13117800E+04  d E =-.131178E+04
  14 F= -.13119449E+04 E0= -.13119449E+04  d E =-.131194E+04
  15 F= -.13120603E+04 E0= -.13120603E+04  d E =-.131206E+04
  16 F= -.13121985E+04 E0= -.13121985E+04  d E =-.131220E+04
  17 F= -.13121911E+04 E0= -.13121911E+04  d E =-.131219E+04
  18 F= -.13122537E+04 E0= -.13122537E+04  d E =-.131225E+04
  19 F= -.13122746E+04 E0= -.13122746E+04  d E =-.131227E+04
  20 F= -.13123335E+04 E0= -.13123335E+04  d E =-.131233E+04
  21 F= -.13123114E+04 E0= -.13123114E+04  d E =-.131231E+04
  22 F= -.13123627E+04 E0= -.13123627E+04  d E =-.131236E+04
  23 F= -.13123786E+04 E0= -.13123786E+04  d E =-.131238E+04
  24 F= -.13123883E+04 E0= -.13123883E+04  d E =-.131239E+04
  25 F= -.13123951E+04 E0= -.13123951E+04  d E =-.131240E+04
  26 F= -.13124011E+04 E0= -.13124011E+04  d E =-.131240E+04
  27 F= -.13124063E+04 E0= -.13124063E+04  d E =-.131241E+04
   1 F= -.13124083E+04 E0= -.13124083E+04  d E =-.151468E-37

       N       E                     dE             d eps       ncg     rms          rms(c)
...
DAV:   3    -0.131241378421E+04    0.78637E-01   -0.10131E-01   704   0.149E+00    0.471E-01
DAV:   4    -0.131241047061E+04    0.33136E-02   -0.88801E-02   704   0.841E-01    0.299E-01
DAV:   5    -0.131240937243E+04    0.10982E-02   -0.10774E-02   696   0.293E-01    0.139E-01
DAV:   6    -0.131240886432E+04    0.50810E-03   -0.19813E-03   704   0.105E-01    0.839E-02
DAV:   7    -0.131240849698E+04    0.36734E-03   -0.32032E-04   384   0.134E-01    0.374E-02
DAV:   8    -0.131240833602E+04    0.16097E-03   -0.17316E-03   732   0.223E-01
   1 F= -.13124083E+04 E0= -.13124083E+04  d E =-.151468E-37

  free  energy   TOTEN  =     -1312.40833602 eV
  energy  without entropy=    -1312.40833602  energy(sigma->0) =    -1312.40833602
```

At this charge every ion could keep its nominal one. It started from PET-MAD's structure, slightly shaken. In 29 steps F fell by 4.99 eV, E0 ended at −1312.4083 eV, and the largest force ended at 0.063 eV/Å. Its electrons are even in number, and this run had no unpaired spins. The relaxation and the second sampling of k took 45 min of wall time on 16 CPU cores.

Its atoms are F 1 to 80, Sb 81 to 83, Ta 84 to 85 and Bi 86 to 97. These are the relaxed atoms nearest to the defect, and any others that moved far.

| Atom | From the defect (Å) | Offset x, y, z (Å) | Moved (Å) |
|---|---|---|---|
| Sb83 (the defect's) | 0.00 | 0.00 0.00 0.00 |  |
| F55 | 1.86 | 0.39 −1.72 0.59 | 0.10 |
| F9 | 1.86 | −0.40 1.73 −0.55 | 0.25 |
| F58 | 1.88 | 0.58 0.66 1.66 | 0.26 |
| F59 | 1.95 | −0.37 −0.68 −1.79 | 0.30 |
| F14 | 1.95 | 1.76 0.16 −0.83 | 0.30 |
| F4 | 1.96 | −1.87 −0.27 0.53 | 0.22 |
| F51 | 3.27 | −1.45 2.33 1.79 | 0.54 |
| F8 | 3.32 | −0.64 −1.33 2.97 | 0.46 |
| F47 | 3.37 | 1.78 −2.32 −1.68 | 0.22 |
| F41 | 3.40 | 2.65 −0.84 1.95 | 0.26 |
| F30 | 3.45 | −2.83 0.94 −1.73 | 0.19 |
| Bi93 | 3.45 | 1.70 −0.77 −2.90 | 0.75 |
| F2 | 3.50 | 1.00 1.18 −3.13 | 0.37 |
| Bi86 | 3.94 | 1.29 −1.48 3.41 | 1.08 |
| Bi88 | 4.05 | −0.04 3.71 1.62 | 0.98 |
| F67 | 4.26 | −3.10 0.18 2.92 | 0.42 |
| F21 | 4.36 | −1.41 2.73 −3.10 | 0.35 |
| F73 | 4.61 | 1.31 0.21 4.41 | 0.58 |
| F76 | 4.64 | 0.56 −1.19 −4.45 | 0.47 |
| F40 | 4.64 | 1.43 −3.36 2.87 | 0.40 |
| F12 | 4.70 | −0.54 4.67 −0.01 | 0.57 |
| F46 | 4.76 | −0.90 1.71 4.35 | 0.42 |
| F32 | 4.81 | −1.59 0.38 −4.53 | 0.39 |

These pairs are much closer than any of their kind in the perfect crystal: Bi–Sb at 3.45 Å.

VASP's levels round the last filled one were these, in eV.

```
 k-point     1 :       0.2300    0.2700    0.2080
  band No.  band energies     occupation
    321      -1.9021      2.00000
    322      -1.8762      2.00000
    323      -1.8470      2.00000
    324      -1.8327      2.00000
    325      -1.8115      2.00000
    326      -1.7782      2.00000
    327      -0.4291      0.00000
    328      -0.1720      0.00000
    329      -0.0305      0.00000
    330       0.3555      0.00000
    331       0.5245      0.00000
    332       0.6144      0.00000
```

The mean potential at the atoms differs from the perfect cell's so that −0.141 eV is added to each, and the perfect cell's highest filled level, −2.340 eV, is taken away. The shares are from VASP's projections on the atoms.

| Band | Level (eV) | Filling | Atoms spanned | Largest shares |
|---|---|---|---|---|
| 321 | 0.30 | 1.00 | 22.5 | F22 8%, F52 8%, F78 7% |
| 322 | 0.32 | 1.00 | 18.9 | F22 10%, F11 9%, F52 9% |
| 323 | 0.35 | 1.00 | 17.8 | F35 12%, F28 11%, F65 9% |
| 324 | 0.37 | 1.00 | 6.1 | F11 30%, F44 25%, F38 6% |
| 325 | 0.39 | 1.00 | 11.3 | F53 20%, F11 11%, F35 11% |
| 326 | 0.42 | 1.00 | 5 | F13 40%, F66 17%, F75 10% |
| 327 | 1.77 | 0.00 | 14.1 | Bi95 18%, F67 12%, F5 10% |
| 328 | 2.03 | 0.00 | 9.4 | Bi93 24%, F47 13%, F76 13% |
| 329 | 2.17 | 0.00 | 20.4 | Bi87 11%, Bi86 10%, Bi96 7% |

VASP's potentials at the atoms were these, in eV.

```
       1 -83.8972       2 -83.2761       3 -81.9008       4 -84.4357       5 -83.4786
       6 -82.2653       7 -82.5652       8 -82.4023       9 -82.9951      10 -82.2218
      11 -81.9983      12 -83.1711      13 -81.7126      14 -83.8911      15 -82.9068
      16 -81.7336      17 -82.6454      18 -83.3886      19 -82.9265      20 -83.5392
      21 -81.9637      22 -81.9970      23 -83.1615      24 -82.8618      25 -81.9386
      26 -82.0526      27 -82.3026      28 -82.0817      29 -83.4769      30 -82.4283
      31 -82.3665      32 -82.5381      33 -83.0954      34 -82.7447      35 -82.0344
      36 -83.5790      37 -83.6820      38 -81.9616      39 -82.7621      40 -83.0996
      41 -83.2686      42 -83.4968      43 -83.2787      44 -82.1103      45 -82.3669
      46 -82.6440      47 -83.0092      48 -82.7473      49 -82.2920      50 -83.1584
      51 -82.7759      52 -82.0617      53 -81.8594      54 -82.7192      55 -82.9462
      56 -81.9680      57 -82.3060      58 -83.1594      59 -83.7998      60 -83.0219
      61 -82.2278      62 -83.8693      63 -83.7823      64 -83.0980      65 -81.6695
      66 -82.0381      67 -83.6099      68 -82.6723      69 -82.0968      70 -82.1688
      71 -82.0478      72 -82.2105      73 -82.9130      74 -82.2835      75 -82.0773
      76 -83.1474      77 -83.6129      78 -81.9344      79 -83.2738      80 -83.5723
      81 -97.7962      82 -97.8250      83 -98.9409      84 -48.7734      85 -48.4973
      86 -71.9433      87 -71.8932      88 -72.1719      89 -71.2709      90 -71.1909
      91 -71.1069      92 -72.0280      93 -72.3386      94 -71.2182      95 -72.6137
      96 -71.6723      97 -71.6931
```

F58, 1.9 Å away, lies 2.8 V from the far atoms' median. So the alignment leaves out F56.

The point-charge model gives +7.190 eV for the images. Beyond 4.75 Å the 58 remaining far atoms' potentials differ from the model's by +0.247 V, with a scatter of 0.499 V. So E_corr = 7.190 − (+5)(0.247) = +5.955 eV.

E_defect − E_perfect = −1312.4083 − (−1280.2849) = −32.123 eV.

With the second sampling of k the same atoms gave this.

```
   1 F= -.13123903E+04 E0= -.13123903E+04  d E =-.175548E-36
```

There the difference is −1312.3903 − (−1280.2689) = −32.121 eV. The error bar is √(0.002² + 2.495² + 0.002²), which is rounded to 2.50 eV.

Against the pure elements, with E_F = 0, E_f = −32.123 + (5.955) − (−25.543) + (+5)(−3.459) = −17.92 ± 2.50 eV. It becomes −17.92 − (−14.42) = −3.50 eV when F-rich and −17.92 − (−13.28) = −4.64 eV when F-poor.

##### Charge +4

VASP printed this energy after each step of the relaxation, in eV, and then these last iterations.

```
   1 F= -.13090980E+04 E0= -.13090914E+04  d E =-.132215E-01  mag=     3.0000
   1 F= -.13106142E+04 E0= -.13106090E+04  d E =-.131061E+04  mag=     3.0000
   2 F= -.13110516E+04 E0= -.13110463E+04  d E =-.131105E+04  mag=     2.7888
   3 F= -.13111504E+04 E0= -.13111454E+04  d E =-.131115E+04  mag=     2.8825
   4 F= -.13078081E+04 E0= -.13078046E+04  d E =-.130781E+04  mag=     3.0000
   5 F= -.13110546E+04 E0= -.13110508E+04  d E =-.131105E+04  mag=     2.9989
   6 F= -.13112357E+04 E0= -.13112315E+04  d E =-.131124E+04  mag=     2.8969
   7 F= -.13113175E+04 E0= -.13113138E+04  d E =-.131132E+04  mag=     2.7747
   8 F= -.13104582E+04 E0= -.13104544E+04  d E =-.131046E+04  mag=     2.6361
   9 F= -.13113412E+04 E0= -.13113376E+04  d E =-.131134E+04  mag=     2.6811
  10 F= -.13114629E+04 E0= -.13114590E+04  d E =-.131146E+04  mag=     2.6126
  11 F= -.13105504E+04 E0= -.13105452E+04  d E =-.131055E+04  mag=     2.3185
  12 F= -.13115295E+04 E0= -.13115250E+04  d E =-.131153E+04  mag=     2.5016
  13 F= -.13112908E+04 E0= -.13112855E+04  d E =-.131129E+04  mag=     2.2524
  14 F= -.13115921E+04 E0= -.13115869E+04  d E =-.131159E+04  mag=     2.2798
  15 F= -.13116286E+04 E0= -.13116236E+04  d E =-.131163E+04  mag=     2.3852
  16 F= -.13114197E+04 E0= -.13114191E+04  d E =-.131142E+04  mag=     2.9605
  17 F= -.13117009E+04 E0= -.13116986E+04  d E =-.131170E+04  mag=     2.8138
  18 F= -.13115402E+04 E0= -.13115402E+04  d E =-.131154E+04  mag=     3.0000
  19 F= -.13117816E+04 E0= -.13117816E+04  d E =-.131178E+04  mag=     3.0000
  20 F= -.13118313E+04 E0= -.13118313E+04  d E =-.131183E+04  mag=     3.0000
  21 F= -.13118850E+04 E0= -.13118850E+04  d E =-.131188E+04  mag=     3.0000
  22 F= -.13119180E+04 E0= -.13119180E+04  d E =-.131192E+04  mag=     3.0000
  23 F= -.13119492E+04 E0= -.13119492E+04  d E =-.131195E+04  mag=     3.0000
  24 F= -.13119585E+04 E0= -.13119585E+04  d E =-.131196E+04  mag=     3.0000
  25 F= -.13119659E+04 E0= -.13119659E+04  d E =-.131197E+04  mag=     3.0000
  26 F= -.13119797E+04 E0= -.13119797E+04  d E =-.131198E+04  mag=     3.0000
  27 F= -.13120091E+04 E0= -.13120091E+04  d E =-.131201E+04  mag=     3.0000
  28 F= -.13120107E+04 E0= -.13120107E+04  d E =-.131201E+04  mag=     3.0000
  29 F= -.13120380E+04 E0= -.13120380E+04  d E =-.131204E+04  mag=     3.0000
  30 F= -.13120835E+04 E0= -.13120835E+04  d E =-.131208E+04  mag=     3.0000
  31 F= -.13121129E+04 E0= -.13121129E+04  d E =-.131211E+04  mag=     3.0000
  32 F= -.13121222E+04 E0= -.13121222E+04  d E =-.131212E+04  mag=     3.0000
  33 F= -.13121481E+04 E0= -.13121481E+04  d E =-.131215E+04  mag=     3.0000
  34 F= -.13121550E+04 E0= -.13121550E+04  d E =-.131216E+04  mag=     3.0000
  35 F= -.13121631E+04 E0= -.13121631E+04  d E =-.131216E+04  mag=     3.0000
  36 F= -.13121597E+04 E0= -.13121597E+04  d E =-.131216E+04  mag=     3.0000
  37 F= -.13121679E+04 E0= -.13121679E+04  d E =-.131217E+04  mag=     3.0000
  38 F= -.13121340E+04 E0= -.13121340E+04  d E =-.131213E+04  mag=     3.0000
  39 F= -.13121692E+04 E0= -.13121692E+04  d E =-.131217E+04  mag=     3.0000
  40 F= -.13121663E+04 E0= -.13121663E+04  d E =-.131217E+04  mag=     3.0000
  41 F= -.13120680E+04 E0= -.13120680E+04  d E =-.131207E+04  mag=     3.0000
  42 F= -.13121632E+04 E0= -.13121632E+04  d E =-.131216E+04  mag=     3.0000
  43 F= -.13121478E+04 E0= -.13121478E+04  d E =-.131215E+04  mag=     3.0000
  44 F= -.13121609E+04 E0= -.13121609E+04  d E =-.131216E+04  mag=     3.0000
   1 F= -.13121611E+04 E0= -.13121611E+04  d E =-.161961E-17  mag=     3.0000

       N       E                     dE             d eps       ncg     rms          rms(c)
DAV:   1    -0.131216109320E+04   -0.13122E+04   -0.66133E-06   680   0.418E-03    0.404E-03
DAV:   2    -0.131216109290E+04    0.30168E-06   -0.13857E-06   680   0.196E-03    0.424E-03
DAV:   3    -0.131216109306E+04   -0.16475E-06   -0.42562E-07   680   0.965E-04
   1 F= -.13121611E+04 E0= -.13121611E+04  d E =-.161961E-17  mag=     3.0000

  free  energy   TOTEN  =     -1312.16109306 eV
  energy  without entropy=    -1312.16109306  energy(sigma->0) =    -1312.16109306
```

It has 1 electron more than the nominal charges would give. It started from PET-MAD's structure, with the bonds round one or two ions bent to hold the extra charge, slightly shaken. In 46 steps F fell by 3.06 eV, E0 ended at −1312.1611 eV, and the largest force ended at 0.095 eV/Å. The cell's moment is 3.00 μB. The relaxation and the second sampling of k took 255 min of wall time on 16 CPU cores.

Its atoms are F 1 to 80, Sb 81 to 83, Ta 84 to 85 and Bi 86 to 97. These are the relaxed atoms nearest to the defect, and any others that moved far or hold much spin, with the moments that VASP found in their spheres.

| Atom | From the defect (Å) | Offset x, y, z (Å) | Moved (Å) | Moment (μB) |
|---|---|---|---|---|
| Sb83 (the defect's) | 0.00 | 0.00 0.00 0.00 |  | 0.00 |
| F14 | 1.86 | 1.77 0.12 −0.58 | 0.16 | 0.00 |
| F9 | 1.90 | −0.28 1.84 −0.34 | 0.27 | 0.00 |
| F59 | 1.90 | −0.45 −0.69 −1.71 | 0.27 | 0.02 |
| F58 | 1.92 | 0.37 0.46 1.82 | 0.24 | 0.01 |
| F55 | 1.92 | 0.21 −1.78 0.70 | 0.36 | 0.03 |
| F4 | 1.93 | −1.88 −0.03 0.42 | 0.32 | 0.00 |
| F51 | 3.36 | −1.62 2.27 1.87 | 0.37 | 0.00 |
| F41 | 3.38 | 2.53 −1.10 1.95 | 0.39 | 0.01 |
| F47 | 3.40 | 1.89 −2.35 −1.57 | 0.37 | 0.34 |
| F20 | 3.40 | 1.82 2.77 0.74 | 0.23 | 0.00 |
| F8 | 3.41 | −1.77 −1.48 2.51 | 0.83 | 0.06 |
| F2 | 3.46 | 1.05 1.05 −3.12 | 0.25 | 0.07 |
| F30 | 3.54 | −2.93 0.70 −1.85 | 0.08 | 0.00 |
| Bi86 | 3.60 | 0.46 −1.74 3.12 | 0.83 | 0.15 |
| Bi93 | 3.74 | 1.45 −1.20 −3.23 | 0.98 | 0.16 |
| Bi88 | 3.81 | −0.08 3.48 1.54 | 0.98 | 0.00 |
| Bi95 | 4.05 | −3.64 −0.74 1.62 | 0.36 | 0.01 |
| F23 | 4.17 | 3.89 1.23 0.89 | 0.40 | 0.00 |
| F5 | 4.23 | −4.01 −1.32 −0.22 | 0.44 | 0.01 |
| F65 | 4.41 | −0.18 −2.89 −3.33 | 0.92 | 0.04 |
| F32 | 4.45 | −1.31 0.07 −4.25 | 0.31 | 0.00 |
| F50 | 4.50 | 0.70 2.99 3.28 | 0.35 | 0.00 |
| F73 | 4.52 | 1.32 −0.33 4.31 | 0.29 | 0.27 |
| F12 | 4.57 | −0.51 4.55 −0.04 | 0.59 | 0.00 |
| F40 | 4.78 | 1.36 −3.55 2.89 | 0.35 | 0.28 |
| F76 | 5.57 | 1.03 −1.20 −5.34 | 1.07 | 0.14 |
| F44 | 6.36 | 6.33 0.12 0.63 | 0.60 | 0.51 |
| F11 | 6.63 | 1.41 −6.21 1.87 | 0.40 | 0.41 |

These pairs are much closer than any of their kind in the perfect crystal: F–F at 1.96 Å.

VASP's levels round the last filled one were these, in eV.

```
 spin component 1
 k-point     1 :       0.2300    0.2700    0.2080
  band No.  band energies     occupation
    323      -1.8079      1.00000
    324      -1.7899      1.00000
    325      -1.7754      1.00000
    326      -1.7492      1.00000
    327      -1.6695      1.00000
    328      -1.5937      1.00000
    329      -0.1223      0.00000
    330       0.5344      0.00000
    331       0.5529      0.00000
    332       0.6303      0.00000
    333       0.8447      0.00000
    334       1.1206      0.00000
 spin component 2
 k-point     1 :       0.2300    0.2700    0.2080
  band No.  band energies     occupation
    320      -1.8595      1.00000
    321      -1.8439      1.00000
    322      -1.7894      1.00000
    323      -1.7725      1.00000
    324      -1.7502      1.00000
    325      -1.6667      1.00000
    326      -0.9069      0.00000
    327      -0.7772      0.00000
    328      -0.5641      0.00000
    329      -0.0176      0.00000
    330       0.5669      0.00000
    331       0.5780      0.00000
```

The mean potential at the atoms differs from the perfect cell's so that −0.204 eV is added to each, and the perfect cell's highest filled level, −2.340 eV, is taken away. The shares are from VASP's projections on the atoms.

| Spin | Band | Level (eV) | Filling | Atoms spanned | Largest shares |
|---|---|---|---|---|---|
| up | 323 | 0.33 | 1.00 | 16.1 | F3 13%, Bi86 11%, F38 8% |
| up | 324 | 0.35 | 1.00 | 14.7 | F13 16%, F3 12%, F38 7% |
| up | 325 | 0.36 | 1.00 | 6.8 | F38 28%, F13 23%, F3 8% |
| up | 326 | 0.39 | 1.00 | 11.2 | F3 17%, F13 16%, F31 13% |
| up | 327 | 0.47 | 1.00 | 2.9 | F38 54%, F66 17%, F75 12% |
| up | 328 | 0.54 | 1.00 | 9.9 | Bi93 22%, F47 14%, F76 11% |
| up | 329 | 2.01 | 0.00 | 13.4 | Bi95 18%, F67 11%, F5 11% |
| down | 320 | 0.28 | 1.00 | 7.6 | F3 29%, F21 14%, F28 10% |
| down | 321 | 0.29 | 1.00 | 11 | F28 20%, F3 13%, F35 13% |
| down | 322 | 0.35 | 1.00 | 7.4 | F38 23%, F3 20%, F13 16% |
| down | 323 | 0.36 | 1.00 | 7.7 | F13 25%, F38 20%, F3 12% |
| down | 324 | 0.39 | 1.00 | 8.3 | F3 21%, F13 17%, F31 16% |
| down | 325 | 0.47 | 1.00 | 3 | F38 54%, F66 17%, F75 12% |
| down | 326 | 1.23 | 0.00 | 7.8 | F73 21%, F40 20%, Bi86 19% |
| down | 327 | 1.36 | 0.00 | 7.2 | F47 27%, Bi93 21%, F76 11% |
| down | 328 | 1.57 | 0.00 | 2.8 | F44 46%, F11 37%, F45 3% |
| down | 329 | 2.12 | 0.00 | 17.5 | Bi95 15%, F5 9%, F67 9% |

VASP's potentials at the atoms were these, in eV.

```
       1 -83.0321       2 -82.7324       3 -81.8005       4 -84.0374       5 -82.8361
       6 -82.1826       7 -82.3120       8 -82.8675       9 -83.5227      10 -82.6789
      11 -83.6351      12 -82.9915      13 -81.6640      14 -83.0043      15 -82.5556
      16 -82.5041      17 -82.5822      18 -83.2833      19 -82.4199      20 -83.5878
      21 -81.8281      22 -82.2460      23 -83.4103      24 -83.1207      25 -81.8570
      26 -82.2948      27 -82.6751      28 -82.0393      29 -82.3193      30 -82.1024
      31 -81.8886      32 -82.0806      33 -82.8819      34 -82.5042      35 -82.1232
      36 -83.1907      37 -82.9557      38 -81.5404      39 -83.1002      40 -82.6343
      41 -82.7809      42 -83.3382      43 -83.0339      44 -83.6967      45 -82.5814
      46 -82.5430      47 -82.4964      48 -82.2797      49 -82.7300      50 -82.8114
      51 -82.4945      52 -82.4334      53 -81.9922      54 -82.3108      55 -83.6600
      56 -81.8634      57 -82.5096      58 -83.5954      59 -83.7298      60 -83.2787
      61 -82.1753      62 -83.4916      63 -82.9610      64 -83.0968      65 -82.7336
      66 -81.8873      67 -83.1718      68 -82.5415      69 -82.3314      70 -82.2264
      71 -81.9466      72 -82.1216      73 -82.5438      74 -82.5503      75 -81.8537
      76 -83.2029      77 -83.1834      78 -82.0759      79 -82.9415      80 -83.4456
      81 -97.6282      82 -98.0005      83 -99.0059      84 -48.6893      85 -49.1540
      86 -71.8540      87 -71.5572      88 -71.9910      89 -71.6395      90 -71.2125
      91 -71.0376      92 -71.8278      93 -71.7810      94 -71.7339      95 -72.1872
      96 -71.1789      97 -71.5933
```

The point-charge model gives +4.601 eV for the images. Beyond 4.75 Å the 58 far atoms' potentials differ from the model's by +0.123 V, with a scatter of 0.449 V. So E_corr = 4.601 − (+4)(0.123) = +4.108 eV.

E_defect − E_perfect = −1312.1611 − (−1280.2849) = −31.876 eV.

With the second sampling of k the same atoms gave this.

```
   1 F= -.13121503E+04 E0= -.13121503E+04  d E =-.240183E-19  mag=     3.0000
```

There the difference is −1312.1503 − (−1280.2689) = −31.881 eV. The error bar is √(0.005² + 1.797² + 0.014²), which is rounded to 1.80 eV.

Against the pure elements, with E_F = 0, E_f = −31.876 + (4.108) − (−25.543) + (+4)(−3.459) = −16.06 ± 1.80 eV. It becomes −16.06 − (−14.42) = −1.64 eV when F-rich and −16.06 − (−13.28) = −2.78 eV when F-poor.

##### Charge +3, started with one Sb reduced by two

VASP printed this energy after each step of the relaxation, in eV, and then these last iterations.

```
   1 F= -.13076060E+04 E0= -.13076060E+04  d E =-.292398E-08
   1 F= -.13113342E+04 E0= -.13113342E+04  d E =-.131133E+04
   2 F= -.13122298E+04 E0= -.13122298E+04  d E =-.131223E+04
   3 F= -.13122206E+04 E0= -.13122205E+04  d E =-.131222E+04
   4 F= -.13121260E+04 E0= -.13121260E+04  d E =-.131213E+04
   5 F= -.13130968E+04 E0= -.13130968E+04  d E =-.131310E+04
   6 F= -.13129526E+04 E0= -.13129526E+04  d E =-.131295E+04
   7 F= -.13133191E+04 E0= -.13133191E+04  d E =-.131332E+04
   8 F= -.13133252E+04 E0= -.13133252E+04  d E =-.131333E+04
   9 F= -.13133961E+04 E0= -.13133961E+04  d E =-.131340E+04
  10 F= -.13134326E+04 E0= -.13134326E+04  d E =-.131343E+04
  11 F= -.13134539E+04 E0= -.13134539E+04  d E =-.131345E+04
  12 F= -.13134712E+04 E0= -.13134712E+04  d E =-.131347E+04
  13 F= -.13135444E+04 E0= -.13135444E+04  d E =-.131354E+04
  14 F= -.13135948E+04 E0= -.13135948E+04  d E =-.131359E+04
  15 F= -.13136496E+04 E0= -.13136496E+04  d E =-.131365E+04
  16 F= -.13135633E+04 E0= -.13135633E+04  d E =-.131356E+04
  17 F= -.13137027E+04 E0= -.13137027E+04  d E =-.131370E+04
  18 F= -.13137648E+04 E0= -.13137648E+04  d E =-.131376E+04
  19 F= -.13137616E+04 E0= -.13137616E+04  d E =-.131376E+04
  20 F= -.13138269E+04 E0= -.13138269E+04  d E =-.131383E+04
  21 F= -.13138920E+04 E0= -.13138920E+04  d E =-.131389E+04
  22 F= -.13140167E+04 E0= -.13140167E+04  d E =-.131402E+04
  23 F= -.13140721E+04 E0= -.13140721E+04  d E =-.131407E+04
  24 F= -.13141048E+04 E0= -.13141048E+04  d E =-.131410E+04
  25 F= -.13140690E+04 E0= -.13140690E+04  d E =-.131407E+04
  26 F= -.13141300E+04 E0= -.13141300E+04  d E =-.131413E+04
  27 F= -.13141500E+04 E0= -.13141500E+04  d E =-.131415E+04
  28 F= -.13141600E+04 E0= -.13141600E+04  d E =-.131416E+04
  29 F= -.13141677E+04 E0= -.13141677E+04  d E =-.131417E+04
  30 F= -.13141784E+04 E0= -.13141784E+04  d E =-.131418E+04
  31 F= -.13142098E+04 E0= -.13142098E+04  d E =-.131421E+04
  32 F= -.13142026E+04 E0= -.13142026E+04  d E =-.131420E+04
  33 F= -.13142612E+04 E0= -.13142612E+04  d E =-.131426E+04
  34 F= -.13142972E+04 E0= -.13142972E+04  d E =-.131430E+04
  35 F= -.13142596E+04 E0= -.13142596E+04  d E =-.131426E+04
  36 F= -.13143399E+04 E0= -.13143399E+04  d E =-.131434E+04
  37 F= -.13143577E+04 E0= -.13143577E+04  d E =-.131436E+04
  38 F= -.13143834E+04 E0= -.13143834E+04  d E =-.131438E+04
  39 F= -.13143986E+04 E0= -.13143986E+04  d E =-.131440E+04
  40 F= -.13144204E+04 E0= -.13144204E+04  d E =-.131442E+04
  41 F= -.13144281E+04 E0= -.13144281E+04  d E =-.131443E+04
  42 F= -.13144356E+04 E0= -.13144356E+04  d E =-.131444E+04
  43 F= -.13144412E+04 E0= -.13144412E+04  d E =-.131444E+04
  44 F= -.13144454E+04 E0= -.13144454E+04  d E =-.131445E+04
   1 F= -.13144477E+04 E0= -.13144477E+04  d E =-.126839E-41

       N       E                     dE             d eps       ncg     rms          rms(c)
...
DAV:   4    -0.131445469440E+04    0.89234E-02   -0.19972E-01   700   0.120E+00    0.512E-01
DAV:   5    -0.131445039239E+04    0.43020E-02   -0.27566E-02   700   0.479E-01    0.212E-01
DAV:   6    -0.131444906457E+04    0.13278E-02   -0.39767E-03   704   0.172E-01    0.131E-01
DAV:   7    -0.131444807286E+04    0.99171E-03   -0.14662E-03   676   0.216E-01    0.553E-02
DAV:   8    -0.131444763842E+04    0.43444E-03   -0.23959E-03   796   0.256E-01    0.573E-02
DAV:   9    -0.131444767642E+04   -0.38001E-04   -0.97311E-04   552   0.828E-02
   1 F= -.13144477E+04 E0= -.13144477E+04  d E =-.126839E-41

  free  energy   TOTEN  =     -1314.44767642 eV
  energy  without entropy=    -1314.44767642  energy(sigma->0) =    -1314.44767642
```

It has 2 electrons more than the nominal charges would give. It started from the atoms of charge +5, with that cation's neighbours pushed out. In 46 steps F fell by 6.84 eV, E0 ended at −1314.4477 eV, and the largest force ended at 0.060 eV/Å. Its electrons are even in number, and this run had no unpaired spins. The relaxation and the second sampling of k took 61 min of wall time on 16 CPU cores.

Its atoms are F 1 to 80, Sb 81 to 83, Ta 84 to 85 and Bi 86 to 97. These are the relaxed atoms nearest to the defect, and any others that moved far.

| Atom | From the defect (Å) | Offset x, y, z (Å) | Moved (Å) |
|---|---|---|---|
| Sb83 (the defect's) | 0.00 | 0.00 0.00 0.00 |  |
| F55 | 1.85 | 0.39 −1.69 0.65 | 0.12 |
| F14 | 1.86 | 1.70 0.37 −0.65 | 0.18 |
| F59 | 1.87 | −0.65 −0.49 −1.68 | 0.17 |
| F58 | 1.94 | 0.41 0.88 1.68 | 0.22 |
| F9 | 1.96 | −0.50 1.86 −0.37 | 0.22 |
| F4 | 1.98 | −1.85 −0.23 0.67 | 0.18 |
| F47 | 3.20 | 1.72 −1.90 −1.91 | 0.45 |
| F41 | 3.36 | 2.46 −0.78 2.15 | 0.49 |
| F8 | 3.38 | −0.57 −1.26 3.09 | 0.52 |
| F51 | 3.42 | −1.82 2.20 1.88 | 0.19 |
| F2 | 3.46 | 1.03 1.12 −3.11 | 0.43 |
| F30 | 3.49 | −2.90 1.13 −1.59 | 0.21 |
| F20 | 3.49 | 1.83 2.89 0.70 | 0.15 |
| Bi88 | 3.55 | −0.17 3.23 1.45 | 0.46 |
| Bi93 | 4.05 | 1.88 −0.75 −3.51 | 1.35 |
| Bi86 | 4.17 | 1.32 −1.52 3.65 | 1.28 |
| F45 | 4.20 | 4.05 −1.08 −0.23 | 0.33 |
| F21 | 4.28 | −1.34 2.77 −2.98 | 0.31 |
| F28 | 4.39 | 1.19 3.71 −2.01 | 0.43 |
| F76 | 4.52 | 0.18 −1.35 −4.31 | 0.86 |
| F12 | 4.54 | −0.27 4.53 −0.04 | 0.63 |
| F37 | 4.65 | 3.61 0.16 −2.92 | 0.37 |
| F32 | 4.74 | −1.66 0.45 −4.42 | 0.35 |

These pairs are much closer than any of their kind in the perfect crystal: Bi–Sb at 3.55 Å.

VASP's levels round the last filled one were these, in eV.

```
 k-point     1 :       0.2300    0.2700    0.2080
  band No.  band energies     occupation
    322      -1.7894      2.00000
    323      -1.7574      2.00000
    324      -1.6952      2.00000
    325      -1.6647      2.00000
    326      -1.5593      2.00000
    327      -1.5139      2.00000
    328      -0.0925      0.00000
    329       0.2173      0.00000
    330       0.3057      0.00000
    331       0.5420      0.00000
    332       0.7535      0.00000
    333       1.0165      0.00000
```

The mean potential at the atoms differs from the perfect cell's so that −0.240 eV is added to each, and the perfect cell's highest filled level, −2.340 eV, is taken away. The shares are from VASP's projections on the atoms.

| Band | Level (eV) | Filling | Atoms spanned | Largest shares |
|---|---|---|---|---|
| 322 | 0.31 | 1.00 | 6 | F53 28%, F78 24%, F11 16% |
| 323 | 0.34 | 1.00 | 8.1 | F44 28%, F70 13%, F45 11% |
| 324 | 0.41 | 1.00 | 16.2 | F27 16%, F48 8%, F56 7% |
| 325 | 0.44 | 1.00 | 8.4 | F35 23%, F53 22%, F26 10% |
| 326 | 0.54 | 1.00 | 6 | F35 30%, F78 21%, F26 13% |
| 327 | 0.59 | 1.00 | 4.4 | F22 43%, F52 15%, F48 10% |
| 328 | 2.01 | 0.00 | 14.5 | Bi87 18%, F54 9%, F7 8% |
| 329 | 2.32 | 0.00 | 16 | Bi93 18%, F47 10%, F76 8% |

VASP's potentials at the atoms were these, in eV.

```
       1 -83.2261       2 -83.4399       3 -82.0782       4 -83.9614       5 -83.0991
       6 -82.4034       7 -82.6113       8 -82.2229       9 -83.5671      10 -82.1202
      11 -82.0668      12 -82.6501      13 -82.1777      14 -82.4598      15 -82.7158
      16 -81.8651      17 -82.8559      18 -82.8470      19 -83.0884      20 -83.1272
      21 -82.1647      22 -81.6828      23 -82.6080      24 -83.0256      25 -82.0713
      26 -81.7702      27 -82.0462      28 -82.1825      29 -83.4871      30 -82.5601
      31 -82.4516      32 -82.6071      33 -83.2489      34 -82.8766      35 -81.6606
      36 -83.2043      37 -83.6793      38 -82.3539      39 -82.8576      40 -82.7725
      41 -82.4678      42 -83.3685      43 -83.5593      44 -82.0048      45 -81.7919
      46 -82.8205      47 -82.8634      48 -82.3312      49 -82.3259      50 -82.5990
      51 -82.4329      52 -82.0012      53 -81.6739      54 -82.7443      55 -82.5961
      56 -82.0727      57 -82.5375      58 -83.3817      59 -82.7749      60 -83.1123
      61 -82.4214      62 -82.6815      63 -83.7235      64 -83.3253      65 -81.8297
      66 -82.6187      67 -83.1515      68 -82.7971      69 -82.2488      70 -82.2353
      71 -82.1708      72 -82.3211      73 -82.6090      74 -82.4547      75 -82.3263
      76 -82.9521      77 -83.4197      78 -81.5793      79 -83.3265      80 -82.5167
      81 -98.2269      82 -97.5430      83 -98.5684      84 -48.9502      85 -48.6749
      86 -71.6122      87 -72.0192      88 -71.7926      89 -71.0572      90 -71.3385
      91 -71.2776      92 -71.5735      93 -72.1405      94 -71.2330      95 -72.1201
      96 -71.7690      97 -71.9096
```

F55, 1.9 Å away, lies 2.5 V from the far atoms' median. So the alignment leaves out F26 and F40.

The point-charge model gives +2.588 eV for the images. Beyond 4.75 Å the 58 remaining far atoms' potentials differ from the model's by +0.025 V, with a scatter of 0.427 V. So E_corr = 2.588 − (+3)(0.025) = +2.514 eV.

E_defect − E_perfect = −1314.4477 − (−1280.2849) = −34.163 eV.

With the second sampling of k the same atoms gave this.

```
   1 F= -.13144395E+04 E0= -.13144395E+04  d E =-.116956E-33
```

There the difference is −1314.4395 − (−1280.2689) = −34.171 eV. The error bar is √(0.008² + 1.281² + 0.001²), which is rounded to 1.28 eV.

Against the pure elements, with E_F = 0, E_f = −34.163 + (2.514) − (−25.543) + (+3)(−3.459) = −16.48 ± 1.28 eV. It becomes −16.48 − (−14.42) = −2.06 eV when F-rich and −16.48 − (−13.28) = −3.20 eV when F-poor.

##### Charge +3, another start

VASP printed this energy after each step of the relaxation, in eV, and then these last iterations.

```
   1 F= -.13112772E+04 E0= -.13112654E+04  d E =-.235941E-01
   1 F= -.13120900E+04 E0= -.13120808E+04  d E =-.131209E+04
   2 F= -.13123865E+04 E0= -.13123796E+04  d E =-.131239E+04
   3 F= -.13093325E+04 E0= -.13093300E+04  d E =-.130933E+04
   4 F= -.13032460E+04 E0= -.13032412E+04  d E =-.130325E+04
   5 F= -.13107154E+04 E0= -.13107124E+04  d E =-.131072E+04
   6 F= -.13117376E+04 E0= -.13117352E+04  d E =-.131174E+04
   7 F= -.13119886E+04 E0= -.13119853E+04  d E =-.131199E+04
   8 F= -.13122139E+04 E0= -.13122104E+04  d E =-.131221E+04
   9 F= -.13116861E+04 E0= -.13116844E+04  d E =-.131169E+04
  10 F= -.13124656E+04 E0= -.13124639E+04  d E =-.131247E+04
  11 F= -.13126436E+04 E0= -.13126425E+04  d E =-.131264E+04
  12 F= -.13118045E+04 E0= -.13118045E+04  d E =-.131180E+04
  13 F= -.13127672E+04 E0= -.13127670E+04  d E =-.131277E+04
  14 F= -.13128873E+04 E0= -.13128873E+04  d E =-.131289E+04
  15 F= -.13130927E+04 E0= -.13130927E+04  d E =-.131309E+04
  16 F= -.13131107E+04 E0= -.13131107E+04  d E =-.131311E+04
  17 F= -.13133479E+04 E0= -.13133479E+04  d E =-.131335E+04
  18 F= -.13133854E+04 E0= -.13133854E+04  d E =-.131339E+04
  19 F= -.13135115E+04 E0= -.13135115E+04  d E =-.131351E+04
  20 F= -.13135432E+04 E0= -.13135432E+04  d E =-.131354E+04
  21 F= -.13135930E+04 E0= -.13135930E+04  d E =-.131359E+04
  22 F= -.13136345E+04 E0= -.13136345E+04  d E =-.131363E+04
  23 F= -.13136635E+04 E0= -.13136635E+04  d E =-.131366E+04
  24 F= -.13136832E+04 E0= -.13136832E+04  d E =-.131368E+04
  25 F= -.13136992E+04 E0= -.13136992E+04  d E =-.131370E+04
  26 F= -.13137091E+04 E0= -.13137091E+04  d E =-.131371E+04
  27 F= -.13137183E+04 E0= -.13137183E+04  d E =-.131372E+04
  28 F= -.13137243E+04 E0= -.13137243E+04  d E =-.131372E+04
  29 F= -.13137243E+04 E0= -.13137243E+04  d E =-.131372E+04
  30 F= -.13137208E+04 E0= -.13137208E+04  d E =-.131372E+04
  31 F= -.13137308E+04 E0= -.13137308E+04  d E =-.131373E+04
  32 F= -.13137348E+04 E0= -.13137348E+04  d E =-.131373E+04
  33 F= -.13137388E+04 E0= -.13137388E+04  d E =-.131374E+04
  34 F= -.13136953E+04 E0= -.13136953E+04  d E =-.131370E+04
  35 F= -.13137440E+04 E0= -.13137440E+04  d E =-.131374E+04
  36 F= -.13137426E+04 E0= -.13137426E+04  d E =-.131374E+04
  37 F= -.13137540E+04 E0= -.13137540E+04  d E =-.131375E+04
  38 F= -.13137605E+04 E0= -.13137605E+04  d E =-.131376E+04
  39 F= -.13136334E+04 E0= -.13136334E+04  d E =-.131363E+04
  40 F= -.13137685E+04 E0= -.13137685E+04  d E =-.131377E+04
  41 F= -.13137129E+04 E0= -.13137129E+04  d E =-.131371E+04
  42 F= -.13137770E+04 E0= -.13137770E+04  d E =-.131378E+04
  43 F= -.13137293E+04 E0= -.13137293E+04  d E =-.131373E+04
  44 F= -.13137885E+04 E0= -.13137885E+04  d E =-.131379E+04
  45 F= -.13137369E+04 E0= -.13137369E+04  d E =-.131374E+04
  46 F= -.13138011E+04 E0= -.13138011E+04  d E =-.131380E+04
  47 F= -.13137552E+04 E0= -.13137552E+04  d E =-.131376E+04
  48 F= -.13138108E+04 E0= -.13138108E+04  d E =-.131381E+04
  49 F= -.13137853E+04 E0= -.13137853E+04  d E =-.131379E+04
  50 F= -.13138187E+04 E0= -.13138187E+04  d E =-.131382E+04
  51 F= -.13138177E+04 E0= -.13138177E+04  d E =-.131382E+04
  52 F= -.13138262E+04 E0= -.13138262E+04  d E =-.131383E+04
  53 F= -.13138298E+04 E0= -.13138298E+04  d E =-.131383E+04
  54 F= -.13136433E+04 E0= -.13136433E+04  d E =-.131364E+04
  55 F= -.13138307E+04 E0= -.13138307E+04  d E =-.131383E+04
  56 F= -.13138245E+04 E0= -.13138245E+04  d E =-.131382E+04
  57 F= -.13138342E+04 E0= -.13138342E+04  d E =-.131383E+04
  58 F= -.13135592E+04 E0= -.13135592E+04  d E =-.131356E+04
  59 F= -.13138378E+04 E0= -.13138378E+04  d E =-.131384E+04
   1 F= -.13138387E+04 E0= -.13138387E+04  d E =-.546863E-53

       N       E                     dE             d eps       ncg     rms          rms(c)
DAV:   1    -0.131383871350E+04   -0.13138E+04   -0.48742E-05   352   0.102E-02    0.101E-02
DAV:   2    -0.131383870800E+04    0.55003E-05   -0.92698E-06   340   0.542E-03    0.104E-02
DAV:   3    -0.131383870972E+04   -0.17227E-05   -0.22370E-06   340   0.221E-03
   1 F= -.13138387E+04 E0= -.13138387E+04  d E =-.546863E-53

  free  energy   TOTEN  =     -1313.83870972 eV
  energy  without entropy=    -1313.83870972  energy(sigma->0) =    -1313.83870972
```

It has 2 electrons more than the nominal charges would give. It started from PET-MAD's structure, slightly shaken. In 61 steps F fell by 2.56 eV, E0 ended at −1313.8387 eV, and the largest force ended at 0.176 eV/Å. Its electrons are even in number, and this run had no unpaired spins. The relaxation and the second sampling of k took 157 min of wall time on 16 CPU cores.

Its atoms are F 1 to 80, Sb 81 to 83, Ta 84 to 85 and Bi 86 to 97. These are the relaxed atoms nearest to the defect, and any others that moved far.

| Atom | From the defect (Å) | Offset x, y, z (Å) | Moved (Å) |
|---|---|---|---|
| Sb83 (the defect's) | 0.00 | 0.00 0.00 0.00 |  |
| F14 | 1.86 | 1.77 0.26 −0.51 | 0.10 |
| F59 | 1.88 | −0.44 −0.54 −1.74 | 0.33 |
| F55 | 1.88 | 0.26 −1.75 0.65 | 0.27 |
| F9 | 1.93 | −0.28 1.89 −0.23 | 0.22 |
| F58 | 1.93 | 0.34 0.49 1.84 | 0.28 |
| F4 | 1.94 | −1.90 −0.01 0.39 | 0.46 |
| F47 | 3.25 | 1.82 −2.04 −1.76 | 0.46 |
| F2 | 3.36 | 1.12 1.12 −2.96 | 0.28 |
| F51 | 3.39 | −1.66 2.20 1.98 | 0.36 |
| F8 | 3.40 | −1.87 −1.49 2.41 | 1.06 |
| F41 | 3.43 | 2.60 −0.89 2.05 | 0.19 |
| F20 | 3.47 | 1.86 2.78 0.94 | 0.15 |
| F30 | 3.55 | −2.98 0.83 −1.73 | 0.13 |
| Bi86 | 3.67 | 0.77 −1.56 3.23 | 0.60 |
| Bi88 | 3.76 | −0.12 3.41 1.60 | 0.82 |
| Bi93 | 3.86 | 1.85 −0.79 −3.29 | 1.26 |
| F52 | 4.40 | 2.91 −3.27 0.43 | 0.39 |
| F76 | 4.51 | 0.30 −1.51 −4.24 | 0.71 |
| F37 | 4.55 | 3.60 0.08 −2.78 | 0.46 |
| F12 | 4.55 | −0.64 4.51 0.07 | 0.68 |
| F40 | 4.79 | 1.80 −3.45 2.79 | 0.59 |
| F46 | 4.81 | −0.97 1.41 4.49 | 0.34 |
| F73 | 4.83 | 1.35 −0.20 4.63 | 0.42 |

VASP's levels round the last filled one were these, in eV.

```
 k-point     1 :       0.2300    0.2700    0.2080
  band No.  band energies     occupation
    322      -1.6751      2.00000
    323      -1.6434      2.00000
    324      -1.5877      2.00000
    325      -1.5565      2.00000
    326      -1.5073      2.00000
    327      -1.3690      2.00000
    328      -0.3980      0.00000
    329      -0.0008      0.00000
    330       0.3298      0.00000
    331       0.4938      0.00000
    332       0.7106      0.00000
    333       0.9642      0.00000
```

The mean potential at the atoms differs from the perfect cell's so that −0.241 eV is added to each, and the perfect cell's highest filled level, −2.340 eV, is taken away. The shares are from VASP's projections on the atoms.

| Band | Level (eV) | Filling | Atoms spanned | Largest shares |
|---|---|---|---|---|
| 322 | 0.42 | 1.00 | 6.2 | F38 33%, F13 18%, F73 8% |
| 323 | 0.46 | 1.00 | 4.8 | F38 36%, F13 24%, F22 10% |
| 324 | 0.51 | 1.00 | 2.9 | F73 58%, F56 8%, F36 5% |
| 325 | 0.54 | 1.00 | 7.7 | F13 27%, F66 14%, F75 11% |
| 326 | 0.59 | 1.00 | 8 | F11 28%, F44 13%, F49 8% |
| 327 | 0.73 | 1.00 | 5.2 | F73 37%, Bi86 15%, F40 13% |
| 328 | 1.70 | 0.00 | 21.3 | Bi93 12%, Bi92 9%, F76 6% |
| 329 | 2.10 | 0.00 | 18.5 | Bi93 13%, Bi95 9%, Bi88 7% |

VASP's potentials at the atoms were these, in eV.

```
       1 -83.5469       2 -83.5221       3 -82.1721       4 -83.9442       5 -82.9818
       6 -82.3312       7 -82.4715       8 -82.5301       9 -83.7056      10 -82.0357
      11 -81.6276      12 -83.1264      13 -81.4662      14 -82.8691      15 -82.6465
      16 -81.9043      17 -82.7957      18 -83.0271      19 -83.0041      20 -83.5288
      21 -82.1398      22 -81.9180      23 -83.1098      24 -82.9593      25 -81.9298
      26 -82.2714      27 -82.0528      28 -82.2702      29 -82.4757      30 -82.1287
      31 -82.0006      32 -82.0843      33 -83.8403      34 -82.6500      35 -82.0801
      36 -83.1750      37 -83.9589      38 -81.4893      39 -82.8310      40 -82.2136
      41 -82.5666      42 -83.5412      43 -83.6068      44 -81.7404      45 -82.1144
      46 -82.8750      47 -82.9922      48 -82.7431      49 -81.7445      50 -82.9493
      51 -82.5627      52 -82.0580      53 -82.1641      54 -82.6448      55 -83.2205
      56 -81.9518      57 -82.5446      58 -83.5580      59 -83.2713      60 -82.4189
      61 -82.4733      62 -83.4619      63 -83.0035      64 -83.3188      65 -81.8617
      66 -81.7451      67 -82.9549      68 -82.8041      69 -82.2721      70 -82.3850
      71 -82.2312      72 -82.5429      73 -81.1694      74 -82.4675      75 -81.7623
      76 -83.3431      77 -83.4350      78 -82.1132      79 -83.0787      80 -83.6794
      81 -97.4525      82 -98.0195      83 -98.8681      84 -48.8297      85 -48.6678
      86 -71.2074      87 -71.8438      88 -72.1579      89 -71.0652      90 -71.4811
      91 -71.3157      92 -72.0726      93 -72.4600      94 -71.0413      95 -72.1735
      96 -71.2622      97 -71.9371
```

F55, 1.9 Å away, lies 1.7 V from the far atoms' median. So the alignment leaves out F40.

The point-charge model gives +2.588 eV for the images. Beyond 4.75 Å the 59 remaining far atoms' potentials differ from the model's by −0.043 V, with a scatter of 0.562 V. So E_corr = 2.588 − (+3)(−0.043) = +2.718 eV.

E_defect − E_perfect = −1313.8387 − (−1280.2849) = −33.554 eV.

With the second sampling of k the same atoms gave this.

```
   1 F= -.13138198E+04 E0= -.13138198E+04  d E =-.908053E-12
```

There the difference is −1313.8198 − (−1280.2689) = −33.551 eV. The error bar is √(0.003² + 1.687² + 0.005²), which is rounded to 1.69 eV.

Against the pure elements, with E_F = 0, E_f = −33.554 + (2.718) − (−25.543) + (+3)(−3.459) = −15.67 ± 1.69 eV. It becomes −15.67 − (−14.42) = −1.25 eV when F-rich and −15.67 − (−13.28) = −2.39 eV when F-poor. The first start shown for this charge has a formation energy lower by 0.813 eV, and that one counts.

##### Its transition levels

Its lowest states cross where E_F = (−16.48 − (−17.92))/2 = 0.72 eV, from +5 to +3.

#### The Sb-on-Ta antisite, on site Ta1

##### Charge 0

VASP printed this energy after each step of the relaxation, in eV, and then these last iterations.

```
   1 F= -.12512298E+04 E0= -.12512298E+04  d E =-.543283E-11
   1 F= -.12512844E+04 E0= -.12512844E+04  d E =-.125128E+04
   2 F= -.12514392E+04 E0= -.12514392E+04  d E =-.125144E+04
   3 F= -.12514459E+04 E0= -.12514459E+04  d E =-.125145E+04
   4 F= -.12514607E+04 E0= -.12514607E+04  d E =-.125146E+04
   5 F= -.12514610E+04 E0= -.12514610E+04  d E =-.125146E+04
   6 F= -.12514614E+04 E0= -.12514614E+04  d E =-.125146E+04
   1 F= -.12514613E+04 E0= -.12514613E+04  d E =-.744163E-18
   1 F= -.12514616E+04 E0= -.12514616E+04  d E =-.546950E-18

       N       E                     dE             d eps       ncg     rms          rms(c)
DAV:   1    -0.125147120770E+04   -0.12515E+04   -0.54995E-01   672   0.195E+00    0.495E-01
DAV:   2    -0.125146544314E+04    0.57646E-02   -0.25097E-02   688   0.399E-01    0.315E-01
DAV:   3    -0.125146161496E+04    0.38282E-02   -0.67946E-03   688   0.327E-01    0.819E-02
DAV:   4    -0.125146165979E+04   -0.44835E-04   -0.34110E-03   696   0.150E-01    0.626E-02
DAV:   5    -0.125146160666E+04    0.53130E-04   -0.40393E-04   368   0.647E-02
   1 F= -.12514616E+04 E0= -.12514616E+04  d E =-.546950E-18

  free  energy   TOTEN  =     -1251.46160666 eV
  energy  without entropy=    -1251.46160666  energy(sigma->0) =    -1251.46160666
```

At this charge every ion could keep its nominal one. It started from PET-MAD's structure, slightly shaken. In 9 steps F fell by 0.23 eV, E0 ended at −1251.4616 eV, and the largest force ended at 0.023 eV/Å. Its electrons are even in number, and this run had no unpaired spins. The relaxation and the second sampling of k took 10 min of wall time on 16 CPU cores.

Its atoms are F 1 to 80, Sb 81 to 83, Ta 84 and Bi 85 to 96. These are the relaxed atoms nearest to the defect, and any others that moved far.

| Atom | From the defect (Å) | Offset x, y, z (Å) | Moved (Å) |
|---|---|---|---|
| Sb82 (the defect's) | 0.00 | 0.00 0.00 0.00 | 0.07 |
| F34 | 1.86 | −0.57 1.70 −0.50 | 0.07 |
| F17 | 1.86 | 1.79 0.15 −0.51 | 0.05 |
| F56 | 1.87 | −0.53 −0.79 −1.60 | 0.05 |
| F25 | 1.87 | 0.35 0.52 1.76 | 0.04 |
| F64 | 2.00 | −1.85 −0.42 0.63 | 0.05 |
| F79 | 2.00 | 0.34 −1.87 0.63 | 0.05 |
| F26 | 3.42 | 0.81 1.19 −3.10 | 0.02 |
| F50 | 3.46 | −2.81 0.72 −1.89 | 0.01 |
| F27 | 3.47 | 1.75 −2.33 −1.89 | 0.01 |
| F71 | 3.49 | −2.01 2.18 1.85 | 0.04 |
| F21 | 3.49 | 2.79 −1.02 1.84 | 0.03 |
| F36 | 3.50 | 1.93 2.88 0.45 | 0.04 |
| F73 | 3.63 | −1.97 −2.96 −0.71 | 0.01 |

VASP's levels round the last filled one were these, in eV.

```
 k-point     1 :       0.2300    0.2700    0.2080
  band No.  band energies     occupation
    318      -2.2944      2.00000
    319      -2.2859      2.00000
    320      -2.2796      2.00000
    321      -2.2643      2.00000
    322      -2.2619      2.00000
    323      -2.2385      2.00000
    324       0.2037      0.00000
    325       0.3430      0.00000
    326       0.4201      0.00000
    327       0.5613      0.00000
    328       0.9199      0.00000
    329       0.9526      0.00000
```

The mean potential at the atoms differs from the perfect cell's so that −0.092 eV is added to each, and the perfect cell's highest filled level, −2.340 eV, is taken away. The shares are from VASP's projections on the atoms.

| Band | Level (eV) | Filling | Atoms spanned | Largest shares |
|---|---|---|---|---|
| 323 | 0.01 | 1.00 | 24 | F34 9%, F53 9%, F26 7% |
| 324 | 2.45 | 0.00 | 49.1 | Bi86 5%, Bi91 4%, Bi93 3% |

E_defect − E_perfect = −1251.4616 − (−1280.2849) = 28.823 eV.

With the second sampling of k the same atoms gave this.

```
   1 F= -.12514447E+04 E0= -.12514447E+04  d E =-.236155E-15
```

There the difference is −1251.4447 − (−1280.2689) = 28.824 eV. The error bar is √(0.001² + 0.000²), which is rounded to 0.01 eV.

Against the pure elements, with E_F = 0, E_f = 28.823 + (−48.415) − (−25.543) = 5.95 ± 0.01 eV. It becomes 5.95 + (−20.43) − (−14.42) = −0.05 eV when F-rich and 5.95 + (−19.28) − (−13.28) = −0.05 eV when F-poor.

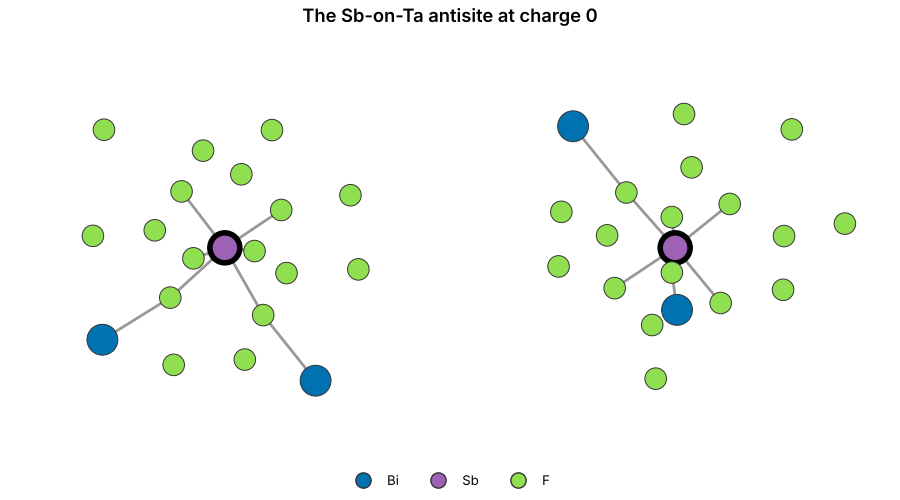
The relaxed atoms within 4.4 Å of the Sb-on-Ta antisite at charge 0, in two views. The defect's own atom has a thick black ring. No atom here has moved over 0.1 Å.

##### Charge −1

VASP printed this energy after each step of the relaxation, in eV, and then these last iterations.

```
   1 F= -.12498528E+04 E0= -.12498527E+04  d E =-.123251E-03  mag=     0.9974
   1 F= -.12508106E+04 E0= -.12508105E+04  d E =-.125081E+04  mag=     0.9987
   2 F= -.12511422E+04 E0= -.12511422E+04  d E =-.125114E+04  mag=     0.9991
   3 F= -.12511703E+04 E0= -.12511703E+04  d E =-.125117E+04  mag=     0.9989
   4 F= -.12512837E+04 E0= -.12512837E+04  d E =-.125128E+04  mag=     0.9992
   5 F= -.12512900E+04 E0= -.12512900E+04  d E =-.125129E+04  mag=     0.9993
   6 F= -.12512955E+04 E0= -.12512955E+04  d E =-.125130E+04  mag=     0.9993
   7 F= -.12512830E+04 E0= -.12512830E+04  d E =-.125128E+04  mag=     0.9994
   8 F= -.12512954E+04 E0= -.12512954E+04  d E =-.125130E+04  mag=     0.9994
   9 F= -.12512130E+04 E0= -.12512130E+04  d E =-.125121E+04  mag=     0.9994
  10 F= -.12512951E+04 E0= -.12512951E+04  d E =-.125130E+04  mag=     0.9994
  11 F= -.12512968E+04 E0= -.12512968E+04  d E =-.125130E+04  mag=     0.9994
  12 F= -.12512854E+04 E0= -.12512854E+04  d E =-.125129E+04  mag=     0.9994
  13 F= -.12512940E+04 E0= -.12512939E+04  d E =-.125129E+04  mag=     0.9994
   1 F= -.12512950E+04 E0= -.12512950E+04  d E =-.313920E-04  mag=     0.9994

       N       E                     dE             d eps       ncg     rms          rms(c)
DAV:   1    -0.125129501704E+04   -0.12513E+04   -0.21445E-05   720   0.700E-03    0.126E-02
DAV:   2    -0.125129501734E+04   -0.29961E-06   -0.27757E-06   720   0.282E-03    0.130E-02
DAV:   3    -0.125129501754E+04   -0.19587E-06   -0.10373E-06   672   0.159E-03
   1 F= -.12512950E+04 E0= -.12512950E+04  d E =-.313920E-04  mag=     0.9994

  free  energy   TOTEN  =     -1251.29501754 eV
  energy  without entropy=    -1251.29498614  energy(sigma->0) =    -1251.29500184
```

It started from the perfect crystal's positions, with the bonds round one or two ions bent to hold the extra charge, slightly shaken. In 15 steps F fell by 1.44 eV, E0 ended at −1251.2950 eV, and the largest force ended at 0.067 eV/Å. The cell's moment is 1.00 μB. The relaxation and the second sampling of k took 48 min of wall time on 16 CPU cores.

Its atoms are F 1 to 80, Sb 81 to 83, Ta 84 and Bi 85 to 96. These are the relaxed atoms nearest to the defect, and any others that moved far or hold much spin, with the moments that VASP found in their spheres.

| Atom | From the defect (Å) | Offset x, y, z (Å) | Moved (Å) | Moment (μB) |
|---|---|---|---|---|
| Sb82 (the defect's) | 0.00 | 0.00 0.00 0.00 | 0.07 | 0.00 |
| F34 | 1.87 | −0.56 1.71 −0.51 | 0.05 | 0.00 |
| F17 | 1.87 | 1.79 0.14 −0.51 | 0.05 | 0.00 |
| F56 | 1.87 | −0.52 −0.78 −1.61 | 0.06 | 0.00 |
| F25 | 1.87 | 0.36 0.54 1.75 | 0.05 | 0.00 |
| F64 | 1.99 | −1.85 −0.40 0.63 | 0.05 | 0.00 |
| F79 | 1.99 | 0.34 −1.86 0.63 | 0.05 | 0.00 |
| F26 | 3.42 | 0.81 1.21 −3.10 | 0.04 | 0.00 |
| F50 | 3.46 | −2.82 0.75 −1.87 | 0.04 | 0.02 |
| F27 | 3.47 | 1.77 −2.32 −1.87 | 0.04 | 0.01 |
| F36 | 3.49 | 1.93 2.88 0.46 | 0.03 | 0.03 |
| F21 | 3.50 | 2.79 −1.03 1.84 | 0.03 | 0.01 |
| F71 | 3.50 | −2.02 2.19 1.84 | 0.03 | 0.00 |
| F73 | 3.62 | −1.97 −2.96 −0.68 | 0.02 | 0.02 |

VASP's levels round the last filled one were these, in eV.

```
 spin component 1
 k-point     1 :       0.2300    0.2700    0.2080
  band No.  band energies     occupation
    319      -2.2651      1.00000
    320      -2.2522      1.00000
    321      -2.2421      1.00000
    322      -2.2406      1.00000
    323      -2.2148      1.00000
    324       0.1301      0.99970
    325       0.2731      0.00000
    326       0.3434      0.00000
    327       0.4771      0.00000
    328       0.8567      0.00000
    329       0.8851      0.00000
    330       0.9386      0.00000
 spin component 2
 k-point     1 :       0.2300    0.2700    0.2080
  band No.  band energies     occupation
    318      -2.2655      1.00000
    319      -2.2547      1.00000
    320      -2.2398      1.00000
    321      -2.2304      1.00000
    322      -2.2266      1.00000
    323      -2.2020      1.00000
    324       0.2272      0.00030
    325       0.3658      0.00000
    326       0.4445      0.00000
    327       0.5334      0.00000
    328       0.9325      0.00000
    329       0.9552      0.00000
```

The mean potential at the atoms differs from the perfect cell's so that −0.141 eV is added to each, and the perfect cell's highest filled level, −2.340 eV, is taken away. The shares are from VASP's projections on the atoms.

| Spin | Band | Level (eV) | Filling | Atoms spanned | Largest shares |
|---|---|---|---|---|---|
| up | 324 | 2.33 | 1.00 | 49.2 | Bi86 5%, Bi91 4%, Bi96 4% |
| up | 325 | 2.47 | 0.00 | 36 | Bi85 6%, Bi91 6%, Bi88 5% |
| down | 323 | 0.00 | 1.00 | 32.2 | F19 7%, F11 5%, F34 5% |
| down | 324 | 2.43 | 0.00 | 54.9 | Bi85 4%, Bi91 4%, Bi86 3% |

The orbital that holds the electron, or part of it, spans 49.2 atoms and lies near the conduction band's edge, so the electron has gone to the band. From this start the defect doesn't localise that carrier, so this isn't counted as a charge state of its own. The carrier is taken as free, which leaves out any weaker binding.

##### Charge −2, started with one Sb reduced by two

VASP printed this energy after each step of the relaxation, in eV, and then these last iterations.

```
   1 F= -.12451881E+04 E0= -.12451881E+04  d E =-.544475E-06
   1 F= -.12490752E+04 E0= -.12490752E+04  d E =-.124908E+04
   2 F= -.12502978E+04 E0= -.12502978E+04  d E =-.125030E+04
   3 F= -.12505901E+04 E0= -.12505901E+04  d E =-.125059E+04
   4 F= -.12507224E+04 E0= -.12507224E+04  d E =-.125072E+04
   5 F= -.12508285E+04 E0= -.12508285E+04  d E =-.125083E+04
   6 F= -.12508354E+04 E0= -.12508354E+04  d E =-.125084E+04
   7 F= -.12510242E+04 E0= -.12510242E+04  d E =-.125102E+04
   8 F= -.12510638E+04 E0= -.12510638E+04  d E =-.125106E+04
   9 F= -.12510932E+04 E0= -.12510932E+04  d E =-.125109E+04
  10 F= -.12511001E+04 E0= -.12511001E+04  d E =-.125110E+04
  11 F= -.12510917E+04 E0= -.12510917E+04  d E =-.125109E+04
  12 F= -.12511079E+04 E0= -.12511079E+04  d E =-.125111E+04
  13 F= -.12511114E+04 E0= -.12511114E+04  d E =-.125111E+04
  14 F= -.12511130E+04 E0= -.12511130E+04  d E =-.125111E+04
  15 F= -.12511131E+04 E0= -.12511131E+04  d E =-.125111E+04
  16 F= -.12511132E+04 E0= -.12511132E+04  d E =-.125111E+04
   1 F= -.12511132E+04 E0= -.12511132E+04  d E =-.604388E-07

       N       E                     dE             d eps       ncg     rms          rms(c)
DAV:   1    -0.125112376145E+04   -0.12511E+04   -0.58977E-01   672   0.202E+00    0.576E-01
DAV:   2    -0.125111780067E+04    0.59608E-02   -0.43789E-02   672   0.462E-01    0.540E-01
DAV:   3    -0.125111542439E+04    0.23763E-02   -0.14078E-02   712   0.221E-01    0.281E-01
DAV:   4    -0.125111309627E+04    0.23281E-02   -0.87867E-03   696   0.290E-01    0.867E-02
DAV:   5    -0.125111327566E+04   -0.17939E-03   -0.26749E-03   688   0.112E-01    0.867E-02
DAV:   6    -0.125111323799E+04    0.37666E-04   -0.22523E-04   360   0.363E-02
   1 F= -.12511132E+04 E0= -.12511132E+04  d E =-.604388E-07

  free  energy   TOTEN  =     -1251.11323799 eV
  energy  without entropy=    -1251.11323793  energy(sigma->0) =    -1251.11323796
```

It started from the atoms of charge 0, with that cation's neighbours pushed out. In 18 steps F fell by 5.93 eV, E0 ended at −1251.1132 eV, and the largest force ended at 0.028 eV/Å. Its electrons are even in number, and this run had no unpaired spins. The relaxation and the second sampling of k took 17 min of wall time on 16 CPU cores.

Its atoms are F 1 to 80, Sb 81 to 83, Ta 84 and Bi 85 to 96. These are the relaxed atoms nearest to the defect, and any others that moved far.

| Atom | From the defect (Å) | Offset x, y, z (Å) | Moved (Å) |
|---|---|---|---|
| Sb82 (the defect's) | 0.00 | 0.00 0.00 0.00 | 0.07 |
| F34 | 1.86 | −0.55 1.71 −0.51 | 0.05 |
| F17 | 1.87 | 1.79 0.15 −0.51 | 0.04 |
| F56 | 1.87 | −0.52 −0.78 −1.62 | 0.07 |
| F25 | 1.87 | 0.37 0.54 1.75 | 0.07 |
| F64 | 1.98 | −1.84 −0.40 0.63 | 0.06 |
| F79 | 1.99 | 0.34 −1.86 0.63 | 0.05 |
| F26 | 3.43 | 0.82 1.22 −3.10 | 0.06 |
| F50 | 3.45 | −2.82 0.76 −1.85 | 0.06 |
| F27 | 3.46 | 1.77 −2.32 −1.85 | 0.05 |
| F36 | 3.47 | 1.92 2.86 0.45 | 0.03 |
| F21 | 3.47 | 2.77 −1.02 1.83 | 0.03 |
| F71 | 3.48 | −2.01 2.17 1.83 | 0.03 |
| F73 | 3.61 | −1.97 −2.96 −0.65 | 0.05 |

VASP's levels round the last filled one were these, in eV.

```
 k-point     1 :       0.2300    0.2700    0.2080
  band No.  band energies     occupation
    319      -2.2132      2.00000
    320      -2.1997      2.00000
    321      -2.1942      2.00000
    322      -2.1780      2.00000
    323      -2.1638      2.00000
    324       0.1481      2.00000
    325       0.2914      0.00000
    326       0.3606      0.00000
    327       0.4544      0.00000
    328       0.8564      0.00000
    329       0.8813      0.00000
    330       0.9368      0.00000
```

The mean potential at the atoms differs from the perfect cell's so that −0.190 eV is added to each, and the perfect cell's highest filled level, −2.340 eV, is taken away. The shares are from VASP's projections on the atoms.

| Band | Level (eV) | Filling | Atoms spanned | Largest shares |
|---|---|---|---|---|
| 324 | 2.30 | 1.00 | 53.8 | Bi86 4%, Bi91 4%, Bi85 3% |
| 325 | 2.44 | 0.00 | 39.9 | Bi85 5%, Bi91 5%, Bi88 4% |

The orbital that holds the electron, or part of it, spans 53.8 atoms and lies near the conduction band's edge, so the electron has gone to the band. From this start the defect doesn't localise that carrier, so this isn't counted as a charge state of its own. The carrier is taken as free, which leaves out any weaker binding.

##### Its transition levels

Only charge 0 counts as a state of its own, so no level is found.

#### The Sb-on-Bi antisite, on site Bi2

##### Charge 0

VASP printed this energy after each step of the relaxation, in eV, and then these last iterations.

```
   1 F= -.12506368E+04 E0= -.12506368E+04  d E =-.507667E-30
   1 F= -.12506576E+04 E0= -.12506576E+04  d E =-.125066E+04
   2 F= -.12507514E+04 E0= -.12507514E+04  d E =-.125075E+04
   3 F= -.12507527E+04 E0= -.12507527E+04  d E =-.125075E+04
   4 F= -.12507577E+04 E0= -.12507577E+04  d E =-.125076E+04
   5 F= -.12507578E+04 E0= -.12507578E+04  d E =-.125076E+04
   6 F= -.12507580E+04 E0= -.12507580E+04  d E =-.125076E+04
   1 F= -.12507581E+04 E0= -.12507581E+04  d E =-.912130E-13
   1 F= -.12503774E+04 E0= -.12503774E+04  d E =-.878202E-15
   1 F= -.12507574E+04 E0= -.12507574E+04  d E =-.360530E-42
   1 F= -.12507580E+04 E0= -.12507580E+04  d E =-.176776E-22

       N       E                     dE             d eps       ncg     rms          rms(c)
DAV:   1    -0.125077353337E+04   -0.12508E+04   -0.82067E-01   688   0.247E+00    0.639E-01
DAV:   2    -0.125076485627E+04    0.86771E-02   -0.50009E-02   688   0.564E-01    0.415E-01
DAV:   3    -0.125075871685E+04    0.61394E-02   -0.88539E-03   728   0.446E-01    0.167E-01
DAV:   4    -0.125075818377E+04    0.53308E-03   -0.76294E-03   728   0.262E-01    0.982E-02
DAV:   5    -0.125075802945E+04    0.15432E-03   -0.11025E-03   648   0.969E-02
   1 F= -.12507580E+04 E0= -.12507580E+04  d E =-.176776E-22

  free  energy   TOTEN  =     -1250.75802945 eV
  energy  without entropy=    -1250.75802945  energy(sigma->0) =    -1250.75802945
```

At this charge every ion could keep its nominal one. It started from PET-MAD's structure, slightly shaken. In 11 steps F fell by 0.12 eV, E0 ended at −1250.7580 eV, and the largest force ended at 0.047 eV/Å. Its electrons are even in number, and this run had no unpaired spins. The relaxation and the second sampling of k took 16 min of wall time on 16 CPU cores.

Its atoms are F 1 to 80, Sb 81 to 83, Ta 84 to 85 and Bi 86 to 96. These are the relaxed atoms nearest to the defect, and any others that moved far.

| Atom | From the defect (Å) | Offset x, y, z (Å) | Moved (Å) |
|---|---|---|---|
| Sb82 (the defect's) | 0.00 | 0.00 0.00 0.00 | 0.12 |
| F19 | 1.86 | −1.79 −0.15 0.48 | 0.21 |
| F7 | 1.86 | 0.55 −1.71 0.48 | 0.21 |
| F54 | 1.87 | 0.50 0.75 1.63 | 0.13 |
| F36 | 1.87 | −0.34 −0.51 −1.77 | 0.14 |
| F42 | 2.00 | −0.32 1.88 −0.61 | 0.05 |
| F77 | 2.00 | 1.86 0.42 −0.61 | 0.06 |
| F15 | 3.38 | −0.86 −1.29 3.01 | 0.01 |
| F49 | 3.48 | −1.74 2.37 1.87 | 0.01 |
| F72 | 3.49 | −2.77 1.01 −1.86 | 0.02 |
| F5 | 3.49 | 2.86 −0.70 1.87 | 0.01 |
| F3 | 3.49 | 1.99 −2.18 −1.87 | 0.03 |
| F73 | 3.59 | 0.98 1.47 −3.13 | 0.04 |
| F75 | 3.62 | 1.96 2.93 0.84 | 0.01 |

VASP's levels round the last filled one were these, in eV.

```
 k-point     1 :       0.2300    0.2700    0.2080
  band No.  band energies     occupation
    321      -2.4150      2.00000
    322      -2.4058      2.00000
    323      -2.3936      2.00000
    324      -2.3783      2.00000
    325      -2.3707      2.00000
    326      -2.3535      2.00000
    327       0.1640      0.00000
    328       0.2607      0.00000
    329       0.4465      0.00000
    330       0.6851      0.00000
    331       0.8255      0.00000
    332       0.8528      0.00000
```

The mean potential at the atoms differs from the perfect cell's so that +0.012 eV is added to each, and the perfect cell's highest filled level, −2.340 eV, is taken away. The shares are from VASP's projections on the atoms.

| Band | Level (eV) | Filling | Atoms spanned | Largest shares |
|---|---|---|---|---|
| 326 | 0.00 | 1.00 | 33.6 | F19 6%, F54 6%, F72 6% |
| 327 | 2.52 | 0.00 | 37.1 | Bi86 7%, Bi87 5%, Bi88 5% |

E_defect − E_perfect = −1250.7580 − (−1280.2849) = 29.527 eV.

With the second sampling of k the same atoms gave this.

```
   1 F= -.12507421E+04 E0= -.12507421E+04  d E =-.610936E-11
```

There the difference is −1250.7421 − (−1280.2689) = 29.527 eV. The error bar is √(0.000² + 0.001²), which is rounded to 0.01 eV.

Against the pure elements, with E_F = 0, E_f = 29.527 + (−58.217) − (−25.543) = −3.15 ± 0.01 eV. It becomes −3.15 + (−11.31) − (−14.42) = −0.04 eV when F-rich and −3.15 + (−10.17) − (−13.28) = −0.03 eV when F-poor.

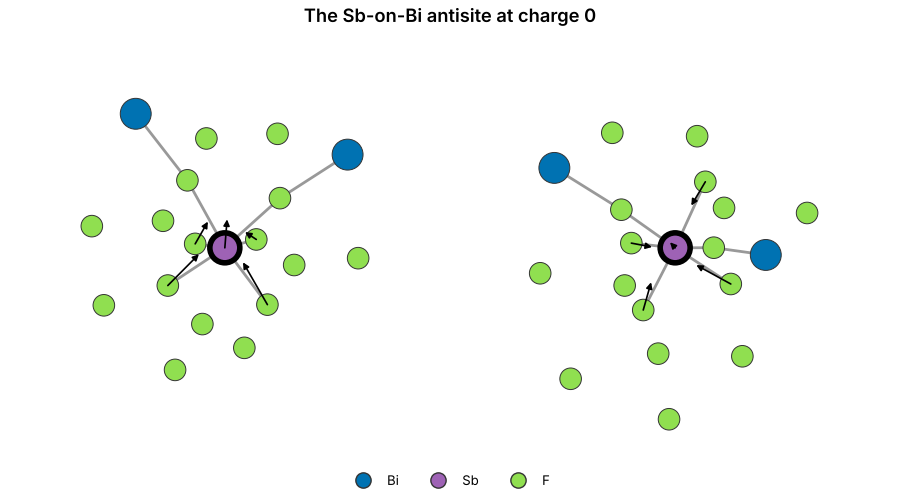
The relaxed atoms within 4.4 Å of the Sb-on-Bi antisite at charge 0, in two views. The defect's own atom has a thick black ring. An arrow starts at an atom's new place and shows the move that brought it there, 6 times enlarged, where that is over 0.1 Å.

##### Charge −1

VASP printed this energy after each step of the relaxation, in eV, and then these last iterations.

```
   1 F= -.12474767E+04 E0= -.12474767E+04  d E =-.207025E-06  mag=     1.0000
   1 F= -.12501379E+04 E0= -.12501379E+04  d E =-.125014E+04  mag=     0.9998
   2 F= -.12488310E+04 E0= -.12488310E+04  d E =-.124883E+04  mag=     1.0000
   3 F= -.12504881E+04 E0= -.12504881E+04  d E =-.125049E+04  mag=     0.9999
   4 F= -.12504636E+04 E0= -.12504636E+04  d E =-.125046E+04  mag=     1.0000
   5 F= -.12505872E+04 E0= -.12505872E+04  d E =-.125059E+04  mag=     1.0000
   6 F= -.12505691E+04 E0= -.12505691E+04  d E =-.125057E+04  mag=     1.0000
   7 F= -.12506080E+04 E0= -.12506080E+04  d E =-.125061E+04  mag=     1.0000
   8 F= -.12506054E+04 E0= -.12506054E+04  d E =-.125061E+04  mag=     1.0000
   9 F= -.12506305E+04 E0= -.12506305E+04  d E =-.125063E+04  mag=     1.0000
  10 F= -.12506245E+04 E0= -.12506245E+04  d E =-.125062E+04  mag=     1.0000
  11 F= -.12506321E+04 E0= -.12506321E+04  d E =-.125063E+04  mag=     1.0000
  12 F= -.12504066E+04 E0= -.12504066E+04  d E =-.125041E+04  mag=     1.0000
  13 F= -.12506263E+04 E0= -.12506263E+04  d E =-.125063E+04  mag=     0.9999
  14 F= -.12506298E+04 E0= -.12506298E+04  d E =-.125063E+04  mag=     1.0000
  15 F= -.12488805E+04 E0= -.12488805E+04  d E =-.124888E+04  mag=     1.0000
  16 F= -.12506220E+04 E0= -.12506220E+04  d E =-.125062E+04  mag=     0.9999
   1 F= -.12506240E+04 E0= -.12506240E+04  d E =-.486877E-05  mag=     0.9999

       N       E                     dE             d eps       ncg     rms          rms(c)
DAV:   1    -0.125062395784E+04   -0.12506E+04   -0.25459E-04   704   0.183E-02    0.454E-02
DAV:   2    -0.125062396258E+04   -0.47427E-05   -0.42213E-05   704   0.993E-03    0.466E-02
DAV:   3    -0.125062396255E+04    0.25066E-07   -0.12465E-05   704   0.483E-03
   1 F= -.12506240E+04 E0= -.12506240E+04  d E =-.486877E-05  mag=     0.9999

  free  energy   TOTEN  =     -1250.62396255 eV
  energy  without entropy=    -1250.62395768  energy(sigma->0) =    -1250.62396012
```

It started from the perfect crystal's positions, with the bonds round one or two ions bent to hold the extra charge, slightly shaken. In 18 steps F fell by 3.15 eV, E0 ended at −1250.6240 eV, and the largest force ended at 0.286 eV/Å. The cell's moment is 1.00 μB. The relaxation and the second sampling of k took 39 min of wall time on 16 CPU cores.

Its atoms are F 1 to 80, Sb 81 to 83, Ta 84 to 85 and Bi 86 to 96. These are the relaxed atoms nearest to the defect, and any others that moved far or hold much spin, with the moments that VASP found in their spheres.

| Atom | From the defect (Å) | Offset x, y, z (Å) | Moved (Å) | Moment (μB) |
|---|---|---|---|---|
| Sb82 (the defect's) | 0.00 | 0.00 0.00 0.00 | 0.12 | 0.00 |
| F19 | 1.86 | −1.78 −0.16 0.50 | 0.21 | 0.00 |
| F7 | 1.86 | 0.56 −1.71 0.49 | 0.21 | 0.00 |
| F54 | 1.86 | 0.51 0.75 1.63 | 0.12 | 0.00 |
| F36 | 1.87 | −0.35 −0.55 −1.75 | 0.13 | 0.00 |
| F42 | 1.99 | −0.33 1.87 −0.61 | 0.05 | 0.00 |
| F77 | 1.99 | 1.85 0.40 −0.61 | 0.06 | 0.00 |
| F15 | 3.39 | −0.86 −1.29 3.01 | 0.01 | 0.02 |
| F72 | 3.48 | −2.78 0.98 −1.85 | 0.02 | 0.00 |
| F3 | 3.49 | 1.98 −2.19 −1.86 | 0.01 | 0.00 |
| F49 | 3.49 | −1.73 2.38 1.87 | 0.03 | 0.02 |
| F5 | 3.50 | 2.88 −0.69 1.87 | 0.03 | 0.01 |
| F73 | 3.57 | 0.96 1.42 −3.13 | 0.03 | 0.05 |
| F75 | 3.62 | 1.96 2.92 0.83 | 0.01 | 0.00 |

VASP's levels round the last filled one were these, in eV.

```
 spin component 1
 k-point     1 :       0.2300    0.2700    0.2080
  band No.  band energies     occupation
    322      -2.3590      1.00000
    323      -2.3427      1.00000
    324      -2.3324      1.00000
    325      -2.3280      1.00000
    326      -2.3069      1.00000
    327       0.0776      0.99996
    328       0.1920      0.00002
    329       0.3326      0.00000
    330       0.5665      0.00000
    331       0.7259      0.00000
    332       0.7763      0.00000
    333       0.8083      0.00000
 spin component 2
 k-point     1 :       0.2300    0.2700    0.2080
  band No.  band energies     occupation
    321      -2.3590      1.00000
    322      -2.3411      1.00000
    323      -2.3243      1.00000
    324      -2.3175      1.00000
    325      -2.3065      1.00000
    326      -2.2864      1.00000
    327       0.1908      0.00002
    328       0.3115      0.00000
    329       0.4326      0.00000
    330       0.5938      0.00000
    331       0.7539      0.00000
    332       0.8515      0.00000
```

The mean potential at the atoms differs from the perfect cell's so that −0.039 eV is added to each, and the perfect cell's highest filled level, −2.340 eV, is taken away. The shares are from VASP's projections on the atoms.

| Spin | Band | Level (eV) | Filling | Atoms spanned | Largest shares |
|---|---|---|---|---|---|
| up | 327 | 2.38 | 1.00 | 36.9 | Bi86 7%, Bi87 5%, Bi88 5% |
| up | 328 | 2.49 | 0.00 | 27.5 | Bi91 8%, Bi94 7%, Bi93 6% |
| down | 326 | 0.02 | 1.00 | 20.7 | F8 12%, F55 9%, F73 8% |
| down | 327 | 2.49 | 0.00 | 41.9 | Bi91 6%, Bi93 5%, Bi92 4% |

The orbital that holds the electron, or part of it, spans 36.9 atoms and lies near the conduction band's edge, so the electron has gone to the band. From this start the defect doesn't localise that carrier, so this isn't counted as a charge state of its own. The carrier is taken as free, which leaves out any weaker binding.

##### Charge −2, started with one Sb reduced by two

VASP printed this energy after each step of the relaxation, in eV, and then these last iterations.

```
   1 F= -.12447031E+04 E0= -.12447031E+04  d E =-.706612E-06
   1 F= -.12482919E+04 E0= -.12482919E+04  d E =-.124829E+04
   2 F= -.12496949E+04 E0= -.12496949E+04  d E =-.124969E+04
   3 F= -.12498585E+04 E0= -.12498585E+04  d E =-.124986E+04
   4 F= -.12501525E+04 E0= -.12501525E+04  d E =-.125015E+04
   5 F= -.12503246E+04 E0= -.12503246E+04  d E =-.125032E+04
   6 F= -.12501388E+04 E0= -.12501388E+04  d E =-.125014E+04
   7 F= -.12504265E+04 E0= -.12504265E+04  d E =-.125043E+04
   8 F= -.12504513E+04 E0= -.12504513E+04  d E =-.125045E+04
   9 F= -.12504440E+04 E0= -.12504440E+04  d E =-.125044E+04
  10 F= -.12504599E+04 E0= -.12504599E+04  d E =-.125046E+04
  11 F= -.12504663E+04 E0= -.12504662E+04  d E =-.125047E+04
  12 F= -.12504731E+04 E0= -.12504731E+04  d E =-.125047E+04
  13 F= -.12504740E+04 E0= -.12504740E+04  d E =-.125047E+04
  14 F= -.12504744E+04 E0= -.12504744E+04  d E =-.125047E+04
  15 F= -.12504748E+04 E0= -.12504748E+04  d E =-.125047E+04
  16 F= -.12504752E+04 E0= -.12504752E+04  d E =-.125048E+04
   1 F= -.12504755E+04 E0= -.12504755E+04  d E =-.254388E-05

       N       E                     dE             d eps       ncg     rms          rms(c)
...
DAV:   3    -0.125049746852E+04    0.22195E-01   -0.18771E-01   752   0.664E-01    0.925E-01
DAV:   4    -0.125047868556E+04    0.18783E-01   -0.73875E-02   736   0.837E-01    0.617E-01
DAV:   5    -0.125047662297E+04    0.20626E-02   -0.27892E-02   720   0.495E-01    0.309E-01
DAV:   6    -0.125047596772E+04    0.65525E-03   -0.41617E-03   704   0.177E-01    0.181E-01
DAV:   7    -0.125047561750E+04    0.35022E-03   -0.24224E-03   688   0.115E-01    0.100E-01
DAV:   8    -0.125047549212E+04    0.12538E-03   -0.27313E-04   352   0.676E-02
   1 F= -.12504755E+04 E0= -.12504755E+04  d E =-.254388E-05

  free  energy   TOTEN  =     -1250.47549212 eV
  energy  without entropy=    -1250.47548958  energy(sigma->0) =    -1250.47549085
```

It started from the atoms of charge 0, with that cation's neighbours pushed out. In 18 steps F fell by 5.77 eV, E0 ended at −1250.4755 eV, and the largest force ended at 0.045 eV/Å. Its electrons are even in number, and this run had no unpaired spins. The relaxation and the second sampling of k took 32 min of wall time on 16 CPU cores.

Its atoms are F 1 to 80, Sb 81 to 83, Ta 84 to 85 and Bi 86 to 96. These are the relaxed atoms nearest to the defect, and any others that moved far.

| Atom | From the defect (Å) | Offset x, y, z (Å) | Moved (Å) |
|---|---|---|---|
| Sb82 (the defect's) | 0.00 | 0.00 0.00 0.00 | 0.13 |
| F7 | 1.86 | 0.55 −1.71 0.49 | 0.21 |
| F19 | 1.86 | −1.79 −0.15 0.50 | 0.21 |
| F54 | 1.86 | 0.51 0.76 1.62 | 0.12 |
| F36 | 1.87 | −0.36 −0.54 −1.75 | 0.14 |
| F42 | 2.00 | −0.33 1.87 −0.62 | 0.06 |
| F77 | 2.00 | 1.85 0.41 −0.62 | 0.05 |
| F15 | 3.40 | −0.88 −1.31 3.01 | 0.02 |
| F72 | 3.48 | −2.78 0.98 −1.85 | 0.02 |
| F3 | 3.49 | 1.96 −2.20 −1.87 | 0.02 |
| F49 | 3.49 | −1.73 2.40 1.85 | 0.05 |
| F5 | 3.49 | 2.88 −0.69 1.85 | 0.05 |
| F73 | 3.57 | 0.95 1.42 −3.13 | 0.02 |
| F75 | 3.62 | 1.97 2.93 0.81 | 0.03 |

VASP's levels round the last filled one were these, in eV.

```
 k-point     1 :       0.2300    0.2700    0.2080
  band No.  band energies     occupation
    322      -2.2770      2.00000
    323      -2.2553      2.00000
    324      -2.2515      2.00000
    325      -2.2434      2.00000
    326      -2.2234      2.00000
    327       0.1155      1.99998
    328       0.2361      0.00002
    329       0.3513      0.00000
    330       0.5175      0.00000
    331       0.6777      0.00000
    332       0.7944      0.00000
    333       0.8207      0.00000
```

The mean potential at the atoms differs from the perfect cell's so that −0.087 eV is added to each, and the perfect cell's highest filled level, −2.340 eV, is taken away. The shares are from VASP's projections on the atoms.

| Band | Level (eV) | Filling | Atoms spanned | Largest shares |
|---|---|---|---|---|
| 327 | 2.37 | 1.00 | 45.2 | Bi86 5%, Bi92 5%, Bi87 4% |
| 328 | 2.49 | 0.00 | 29.4 | Bi91 7%, Bi94 6%, Bi86 5% |

The orbital that holds the electron, or part of it, spans 45.2 atoms and lies near the conduction band's edge, so the electron has gone to the band. From this start the defect doesn't localise that carrier, so this isn't counted as a charge state of its own. The carrier is taken as free, which leaves out any weaker binding.

##### Its transition levels

Only charge 0 counts as a state of its own, so no level is found.

#### The F vacancy, on site F6

##### Charge +1

VASP printed this energy after each step of the relaxation, in eV, and then these last iterations.

```
   1 F= -.12738053E+04 E0= -.12738053E+04  d E =-.929516E-10
   1 F= -.12743848E+04 E0= -.12743848E+04  d E =-.127438E+04
   2 F= -.12747538E+04 E0= -.12747538E+04  d E =-.127475E+04
   3 F= -.12748259E+04 E0= -.12748259E+04  d E =-.127483E+04
   4 F= -.12748929E+04 E0= -.12748929E+04  d E =-.127489E+04
   5 F= -.12749198E+04 E0= -.12749198E+04  d E =-.127492E+04
   6 F= -.12749663E+04 E0= -.12749663E+04  d E =-.127497E+04
   7 F= -.12750037E+04 E0= -.12750037E+04  d E =-.127500E+04
   8 F= -.12750469E+04 E0= -.12750469E+04  d E =-.127505E+04
   9 F= -.12750700E+04 E0= -.12750700E+04  d E =-.127507E+04
  10 F= -.12750834E+04 E0= -.12750834E+04  d E =-.127508E+04
  11 F= -.12751003E+04 E0= -.12751003E+04  d E =-.127510E+04
  12 F= -.12751112E+04 E0= -.12751112E+04  d E =-.127511E+04
  13 F= -.12751195E+04 E0= -.12751195E+04  d E =-.127512E+04
  14 F= -.12751244E+04 E0= -.12751244E+04  d E =-.127512E+04
  15 F= -.12751296E+04 E0= -.12751296E+04  d E =-.127513E+04
  16 F= -.12751321E+04 E0= -.12751321E+04  d E =-.127513E+04
  17 F= -.12751340E+04 E0= -.12751340E+04  d E =-.127513E+04
  18 F= -.12751345E+04 E0= -.12751345E+04  d E =-.127513E+04
   1 F= -.12751356E+04 E0= -.12751356E+04  d E =-.138932E-39
   1 F= -.12750960E+04 E0= -.12750960E+04  d E =-.488848E-13
   1 F= -.12751346E+04 E0= -.12751346E+04  d E =-.216418E-45

       N       E                     dE             d eps       ncg     rms          rms(c)
...
DAV:   5    -0.127514901261E+04    0.31329E-01   -0.45775E-01   712   0.183E+00    0.913E-01
DAV:   6    -0.127514431770E+04    0.46949E-02   -0.37296E-02   744   0.622E-01    0.667E-01
DAV:   7    -0.127513679934E+04    0.75184E-02   -0.13361E-02   728   0.519E-01    0.211E-01
DAV:   8    -0.127513465135E+04    0.21480E-02   -0.11498E-02   832   0.480E-01    0.163E-01
DAV:   9    -0.127513467150E+04   -0.20148E-04   -0.53523E-03   704   0.217E-01    0.124E-01
DAV:  10    -0.127513460087E+04    0.70622E-04   -0.39991E-04   424   0.522E-02
   1 F= -.12751346E+04 E0= -.12751346E+04  d E =-.216418E-45

  free  energy   TOTEN  =     -1275.13460087 eV
  energy  without entropy=    -1275.13460087  energy(sigma->0) =    -1275.13460087
```

At this charge every ion could keep its nominal one. It started from the perfect crystal's positions, slightly shaken. In 22 steps F fell by 1.33 eV, E0 ended at −1275.1346 eV, and the largest force ended at 0.066 eV/Å. Its electrons are even in number, and this run had no unpaired spins. The relaxation and the second sampling of k took 22 min of wall time on 16 CPU cores.

Its atoms are F 1 to 79, Sb 80 to 81, Ta 82 to 83 and Bi 84 to 95. These are the relaxed atoms nearest to the defect, and any others that moved far.

| Atom | From the defect (Å) | Offset x, y, z (Å) | Moved (Å) |
|---|---|---|---|
| F3 | 2.26 | −0.09 2.19 0.58 | 0.71 |
| F32 | 2.54 | 2.08 −1.46 −0.18 | 0.24 |
| Bi89 | 2.63 | 0.40 1.29 2.26 | 0.67 |
| F2 | 2.67 | 0.86 −0.86 2.38 | 0.28 |
| F10 | 2.72 | −1.05 0.92 −2.34 | 0.13 |
| F23 | 2.77 | 2.25 0.98 1.28 | 0.12 |
| F20 | 2.77 | −1.38 0.43 2.37 | 0.20 |
| F31 | 2.84 | −1.52 −2.15 1.07 | 0.11 |
| F9 | 2.86 | 1.44 2.01 −1.44 | 0.15 |
| F47 | 2.92 | −0.27 −2.54 −1.41 | 0.09 |
| F16 | 2.98 | −2.59 1.48 0.00 | 0.11 |
| F17 | 3.02 | 1.39 −0.48 −2.64 | 0.15 |
| F26 | 3.10 | −2.62 −1.05 −1.27 | 0.09 |
| Bi90 | 3.49 | 1.67 −2.45 −1.85 | 0.04 |
| F6 | 4.40 | −0.97 2.93 3.13 | 0.59 |
| F30 | 4.44 | 1.74 3.38 2.29 | 0.52 |
| F27 | 4.47 | 1.15 1.48 4.05 | 0.54 |
| F18 | 6.58 | 0.34 −2.22 −6.19 | 0.36 |

VASP's levels round the last filled one were these, in eV.

```
 k-point     1 :       0.2300    0.2700    0.2080
  band No.  band energies     occupation
    317      -2.3827      2.00000
    318      -2.3670      2.00000
    319      -2.3416      2.00000
    320      -2.3197      2.00000
    321      -2.3131      2.00000
    322      -2.2976      2.00000
    323      -0.4451      0.00000
    324       0.1000      0.00000
    325       0.2772      0.00000
    326       0.3763      0.00000
    327       0.6124      0.00000
    328       0.6859      0.00000
```

The mean potential at the atoms differs from the perfect cell's so that +0.066 eV is added to each, and the perfect cell's highest filled level, −2.340 eV, is taken away. The shares are from VASP's projections on the atoms.

| Band | Level (eV) | Filling | Atoms spanned | Largest shares |
|---|---|---|---|---|
| 322 | 0.11 | 1.00 | 13 | F37 21%, F65 9%, F74 8% |
| 323 | 1.96 | 0.00 | 11.2 | Bi89 20%, F27 12%, F3 11% |

VASP's potentials at the atoms were these, in eV.

```
       1 -83.4951       2 -83.4618       3 -83.4083       4 -82.5518       5 -82.7150
       6 -83.6435       7 -82.5752       8 -82.8684       9 -82.6275      10 -82.5173
      11 -82.6272      12 -82.3034      13 -82.8356      14 -82.6605      15 -82.5804
      16 -83.0096      17 -83.4388      18 -83.0251      19 -83.6683      20 -83.0107
      21 -82.5315      22 -83.7055      23 -83.7454      24 -82.4448      25 -82.5887
      26 -82.7676      27 -83.7738      28 -83.1077      29 -83.1078      30 -83.3920
      31 -82.9228      32 -82.6843      33 -83.1349      34 -82.6061      35 -83.2969
      36 -83.6019      37 -82.2919      38 -83.6004      39 -82.5757      40 -83.5269
      41 -83.6974      42 -82.4764      43 -82.5738      44 -82.7437      45 -82.7387
      46 -82.3631      47 -82.4507      48 -82.7880      49 -82.8423      50 -82.5219
      51 -82.5723      52 -82.4323      53 -83.2538      54 -82.7741      55 -82.4897
      56 -83.3520      57 -83.6110      58 -82.5978      59 -83.5908      60 -82.5001
      61 -82.5393      62 -83.6268      63 -83.5175      64 -82.5593      65 -82.4507
      66 -82.7951      67 -82.7635      68 -82.7592      69 -82.7136      70 -82.4732
      71 -82.5222      72 -82.8137      73 -83.1813      74 -82.4391      75 -82.7867
      76 -83.9991      77 -82.4227      78 -83.5797      79 -82.5140      80 -98.2729
      81 -98.4199      82 -49.2623      83 -49.4108      84 -71.8081      85 -72.3665
      86 -71.8706      87 -71.8017      88 -71.7592      89 -72.6294      90 -71.7005
      91 -71.8062      92 -71.7630      93 -71.8012      94 -72.2338      95 -71.7677
```

The point-charge model gives +0.288 eV for the images. Beyond 4.75 Å the 65 far atoms' potentials differ from the model's by +0.106 V, with a scatter of 0.166 V. So E_corr = 0.288 − (+1)(0.106) = +0.182 eV.

E_defect − E_perfect = −1275.1346 − (−1280.2849) = 5.150 eV.

With the second sampling of k the same atoms gave this.

```
   1 F= -.12751183E+04 E0= -.12751183E+04  d E =-.269394E-53
```

There the difference is −1275.1182 − (−1280.2689) = 5.151 eV. The error bar is √(0.000² + 0.166² + 0.002²), which is rounded to 0.17 eV.

Against the pure elements, with E_F = 0, E_f = 5.150 + (0.182) + (−2.857) + (+1)(−3.459) = −0.98 ± 0.17 eV. It becomes −0.98 + (0.00) = −0.98 eV when F-rich and −0.98 + (−0.23) = −1.21 eV when F-poor.

##### Charge 0

VASP printed this energy after each step of the relaxation, in eV, and then these last iterations.

```
   1 F= -.12752087E+04 E0= -.12752087E+04  d E =-.531422E-13  mag=     1.0000
   1 F= -.12755453E+04 E0= -.12755453E+04  d E =-.127555E+04  mag=     1.0000
   2 F= -.12757202E+04 E0= -.12757202E+04  d E =-.127572E+04  mag=     1.0000
   3 F= -.12757474E+04 E0= -.12757474E+04  d E =-.127575E+04  mag=     1.0000
   4 F= -.12757895E+04 E0= -.12757895E+04  d E =-.127579E+04  mag=     1.0000
   5 F= -.12757995E+04 E0= -.12757995E+04  d E =-.127580E+04  mag=     1.0000
   6 F= -.12758061E+04 E0= -.12758061E+04  d E =-.127581E+04  mag=     1.0000
   7 F= -.12756346E+04 E0= -.12756346E+04  d E =-.127563E+04  mag=     1.0000
   8 F= -.12758078E+04 E0= -.12758078E+04  d E =-.127581E+04  mag=     1.0000
   9 F= -.12756615E+04 E0= -.12756615E+04  d E =-.127566E+04  mag=     1.0000
  10 F= -.12758030E+04 E0= -.12758030E+04  d E =-.127580E+04  mag=     1.0000
  11 F= -.12757923E+04 E0= -.12757923E+04  d E =-.127579E+04  mag=     1.0000
  12 F= -.12758015E+04 E0= -.12758015E+04  d E =-.127580E+04  mag=     1.0000
  13 F= -.12756921E+04 E0= -.12756921E+04  d E =-.127569E+04  mag=     1.0000
   1 F= -.12758018E+04 E0= -.12758018E+04  d E =-.584537E-16  mag=     1.0000

       N       E                     dE             d eps       ncg     rms          rms(c)
DAV:   1    -0.127580179749E+04   -0.12758E+04   -0.38115E-04   720   0.483E-02    0.272E-02
DAV:   2    -0.127580180228E+04   -0.47835E-05   -0.74877E-05   704   0.182E-02    0.328E-02
DAV:   3    -0.127580179944E+04    0.28408E-05   -0.17340E-05   672   0.690E-03
   1 F= -.12758018E+04 E0= -.12758018E+04  d E =-.584537E-16  mag=     1.0000

  free  energy   TOTEN  =     -1275.80179944 eV
  energy  without entropy=    -1275.80179944  energy(sigma->0) =    -1275.80179944
```

It has 1 electron more than the nominal charges would give. It started from PET-MAD's structure, slightly shaken. In 15 steps F fell by 0.59 eV, E0 ended at −1275.8018 eV, and the largest force ended at 0.091 eV/Å. The cell's moment is 1.00 μB. The relaxation and the second sampling of k took 47 min of wall time on 16 CPU cores.

Its atoms are F 1 to 79, Sb 80 to 81, Ta 82 to 83 and Bi 84 to 95. These are the relaxed atoms nearest to the defect, and any others that moved far or hold much spin, with the moments that VASP found in their spheres.

| Atom | From the defect (Å) | Offset x, y, z (Å) | Moved (Å) | Moment (μB) |
|---|---|---|---|---|
| Bi89 | 2.57 | 0.26 1.19 2.26 | 0.61 | 0.15 |
| F32 | 2.59 | 2.11 −1.49 −0.17 | 0.18 | 0.00 |
| F2 | 2.69 | 0.85 −1.05 2.33 | 0.11 | 0.02 |
| F10 | 2.74 | −1.06 0.94 −2.35 | 0.12 | 0.00 |
| F31 | 2.76 | −1.47 −2.09 1.05 | 0.08 | 0.00 |
| F3 | 2.77 | −0.06 2.63 0.84 | 0.23 | 0.23 |
| F23 | 2.78 | 2.31 0.96 1.20 | 0.03 | 0.04 |
| F9 | 2.79 | 1.40 1.99 −1.37 | 0.09 | 0.00 |
| F20 | 2.86 | −1.60 0.32 2.35 | 0.09 | 0.19 |
| F47 | 2.88 | −0.27 −2.50 −1.41 | 0.10 | 0.00 |
| F16 | 2.98 | −2.58 1.49 0.03 | 0.06 | 0.00 |
| F17 | 2.98 | 1.39 −0.47 −2.60 | 0.09 | 0.00 |
| F26 | 3.09 | −2.62 −1.00 −1.32 | 0.05 | 0.00 |
| Bi90 | 3.50 | 1.67 −2.46 −1.85 | 0.01 | 0.00 |
| F27 | 4.51 | 1.03 1.57 4.10 | 0.60 | 0.20 |

VASP's levels round the last filled one were these, in eV.

```
 spin component 1
 k-point     1 :       0.2300    0.2700    0.2080
  band No.  band energies     occupation
    318      -2.3657      1.00000
    319      -2.3541      1.00000
    320      -2.3353      1.00000
    321      -2.3229      1.00000
    322      -2.2931      1.00000
    323      -0.9728      1.00000
    324       0.0978      0.00000
    325       0.1963      0.00000
    326       0.2885      0.00000
    327       0.7022      0.00000
    328       0.7739      0.00000
    329       0.8140      0.00000
 spin component 2
 k-point     1 :       0.2300    0.2700    0.2080
  band No.  band energies     occupation
    317      -2.3257      1.00000
    318      -2.2858      1.00000
    319      -2.2741      1.00000
    320      -2.2277      1.00000
    321      -2.1910      1.00000
    322      -2.1536      1.00000
    323      -0.1195      0.00000
    324       0.1557      0.00000
    325       0.1996      0.00000
    326       0.3036      0.00000
    327       0.7298      0.00000
    328       0.7935      0.00000
```

The mean potential at the atoms differs from the perfect cell's so that +0.011 eV is added to each, and the perfect cell's highest filled level, −2.340 eV, is taken away. The shares are from VASP's projections on the atoms.

| Spin | Band | Level (eV) | Filling | Atoms spanned | Largest shares |
|---|---|---|---|---|---|
| up | 323 | 1.38 | 1.00 | 6.3 | Bi89 25%, F3 18%, F20 17% |
| up | 324 | 2.45 | 0.00 | 39 | Bi85 6%, Bi86 6%, Bi84 5% |
| down | 320 | 0.12 | 1.00 | 6.8 | F27 31%, F3 14%, F20 11% |
| down | 321 | 0.16 | 1.00 | 4.6 | F3 33%, F20 32%, F27 6% |
| down | 322 | 0.20 | 1.00 | 3.4 | F20 48%, F3 24%, F31 7% |
| down | 323 | 2.23 | 0.00 | 11.5 | Bi89 16%, F3 14%, F27 13% |

E_defect − E_perfect = −1275.8018 − (−1280.2849) = 4.483 eV.

With the second sampling of k the same atoms gave this.

```
   1 F= -.12757866E+04 E0= -.12757866E+04  d E =-.273155E-22  mag=     1.0000
```

There the difference is −1275.7866 − (−1280.2689) = 4.482 eV. The error bar is √(0.001² + 0.012²), which is rounded to 0.01 eV.

Against the pure elements, with E_F = 0, E_f = 4.483 + (−2.857) = 1.63 ± 0.01 eV. It becomes 1.63 + (0.00) = 1.63 eV when F-rich and 1.63 + (−0.23) = 1.40 eV when F-poor.

Another start, from the atoms of charge −1, ended at nearly the same energy, in 61 min of wall time on 16 CPU cores.

```
1 F= -.12758007E+04 E0= -.12758007E+04  d E =-.357207E-22  mag=     1.0000
```

##### Charge −1

VASP printed this energy after each step of the relaxation, in eV, and then these last iterations.

```
   1 F= -.12753334E+04 E0= -.12753334E+04  d E =-.243345E-09
   1 F= -.12758026E+04 E0= -.12758026E+04  d E =-.127580E+04
   2 F= -.12760685E+04 E0= -.12760685E+04  d E =-.127607E+04
   3 F= -.12761446E+04 E0= -.12761446E+04  d E =-.127614E+04
   4 F= -.12762120E+04 E0= -.12762120E+04  d E =-.127621E+04
   5 F= -.12762414E+04 E0= -.12762414E+04  d E =-.127624E+04
   6 F= -.12762707E+04 E0= -.12762707E+04  d E =-.127627E+04
   7 F= -.12763323E+04 E0= -.12763323E+04  d E =-.127633E+04
   8 F= -.12763690E+04 E0= -.12763690E+04  d E =-.127637E+04
   9 F= -.12764320E+04 E0= -.12764320E+04  d E =-.127643E+04
  10 F= -.12764968E+04 E0= -.12764968E+04  d E =-.127650E+04
  11 F= -.12765348E+04 E0= -.12765348E+04  d E =-.127653E+04
  12 F= -.12765349E+04 E0= -.12765349E+04  d E =-.127653E+04
  13 F= -.12765494E+04 E0= -.12765494E+04  d E =-.127655E+04
  14 F= -.12765612E+04 E0= -.12765612E+04  d E =-.127656E+04
  15 F= -.12765658E+04 E0= -.12765658E+04  d E =-.127657E+04
  16 F= -.12765669E+04 E0= -.12765669E+04  d E =-.127657E+04
  17 F= -.12765674E+04 E0= -.12765674E+04  d E =-.127657E+04
  18 F= -.12765677E+04 E0= -.12765677E+04  d E =-.127657E+04
   1 F= -.12765680E+04 E0= -.12765680E+04  d E =-.140925E-11
   1 F= -.12763356E+04 E0= -.12763356E+04  d E =-.104471E-15
   1 F= -.12765668E+04 E0= -.12765668E+04  d E =-.182714E-14

       N       E                     dE             d eps       ncg     rms          rms(c)
...
DAV:   9    -0.127656910305E+04    0.54517E-02   -0.50291E-02   816   0.703E-01    0.320E-01
DAV:  10    -0.127656846861E+04    0.63443E-03   -0.11578E-02   696   0.271E-01    0.191E-01
DAV:  11    -0.127656739466E+04    0.10740E-02   -0.37122E-03   704   0.240E-01    0.977E-02
DAV:  12    -0.127656682232E+04    0.57234E-03   -0.20332E-03   704   0.229E-01    0.955E-02
DAV:  13    -0.127656681837E+04    0.39493E-05   -0.21289E-03   632   0.127E-01    0.463E-02
DAV:  14    -0.127656679589E+04    0.22475E-04   -0.27105E-04   384   0.493E-02
   1 F= -.12765668E+04 E0= -.12765668E+04  d E =-.182714E-14

  free  energy   TOTEN  =     -1276.56679589 eV
  energy  without entropy=    -1276.56679589  energy(sigma->0) =    -1276.56679589
```

It has 2 electrons more than the nominal charges would give. It started from the perfect crystal's positions, slightly shaken. In 22 steps F fell by 1.23 eV, E0 ended at −1276.5668 eV, and the largest force ended at 0.059 eV/Å. Its electrons are even in number, and this run had no unpaired spins. The relaxation and the second sampling of k took 29 min of wall time on 16 CPU cores.

Its atoms are F 1 to 79, Sb 80 to 81, Ta 82 to 83 and Bi 84 to 95. These are the relaxed atoms nearest to the defect, and any others that moved far.

| Atom | From the defect (Å) | Offset x, y, z (Å) | Moved (Å) |
|---|---|---|---|
| Bi89 | 2.07 | 0.10 1.03 1.79 | 0.27 |
| F32 | 2.64 | 2.19 −1.46 −0.12 | 0.18 |
| F9 | 2.69 | 1.34 1.97 −1.26 | 0.14 |
| F47 | 2.72 | −0.25 −2.40 −1.26 | 0.20 |
| F2 | 2.73 | 0.89 −1.15 2.31 | 0.06 |
| F10 | 2.73 | −1.05 0.98 −2.32 | 0.10 |
| F31 | 2.74 | −1.50 −2.02 1.09 | 0.07 |
| F17 | 2.94 | 1.42 −0.46 −2.53 | 0.04 |
| F23 | 2.97 | 2.53 0.99 1.21 | 0.20 |
| F16 | 2.99 | −2.53 1.58 0.09 | 0.06 |
| F20 | 3.04 | −1.69 0.35 2.50 | 0.16 |
| F26 | 3.07 | −2.61 −0.96 −1.30 | 0.03 |
| Bi90 | 3.46 | 1.68 −2.47 −1.75 | 0.09 |
| Bi92 | 3.50 | 0.71 1.48 −3.09 | 0.03 |
| F3 | 3.69 | −0.56 3.17 1.81 | 1.05 |
| F6 | 5.16 | −1.96 2.82 3.85 | 0.66 |

VASP's levels round the last filled one were these, in eV.

```
 k-point     1 :       0.2300    0.2700    0.2080
  band No.  band energies     occupation
    318      -2.0033      2.00000
    319      -1.8659      2.00000
    320      -1.7832      2.00000
    321      -1.5971      2.00000
    322      -1.5344      2.00000
    323      -1.2092      2.00000
    324       0.0406      0.00000
    325       0.0910      0.00000
    326       0.5566      0.00000
    327       0.6619      0.00000
    328       0.6930      0.00000
    329       0.8015      0.00000
```

The mean potential at the atoms differs from the perfect cell's so that −0.037 eV is added to each, and the perfect cell's highest filled level, −2.340 eV, is taken away. The shares are from VASP's projections on the atoms.

| Band | Level (eV) | Filling | Atoms spanned | Largest shares |
|---|---|---|---|---|
| 318 | 0.30 | 1.00 | 8 | F27 21%, F18 20%, F6 16% |
| 319 | 0.44 | 1.00 | 6.2 | F6 31%, F18 15%, F3 12% |
| 320 | 0.52 | 1.00 | 2 | F27 70%, F6 10%, F18 3% |
| 321 | 0.71 | 1.00 | 2.1 | F20 65%, F27 20%, F6 5% |
| 322 | 0.77 | 1.00 | 2.7 | F20 55%, F27 26%, F6 6% |
| 323 | 1.09 | 1.00 | 4.1 | F20 41%, Bi89 22%, F27 15% |
| 324 | 2.34 | 0.00 | 30.9 | Bi92 6%, Bi90 6%, Bi84 6% |

VASP's potentials at the atoms were these, in eV.

```
       1 -83.8039       2 -82.9451       3 -82.5726       4 -82.7705       5 -83.0059
       6 -81.9446       7 -82.8106       8 -82.9791       9 -83.1218      10 -82.8643
      11 -82.7467      12 -82.5709      13 -82.5399      14 -82.9219      15 -82.1653
      16 -83.2366      17 -83.7791      18 -81.8854      19 -83.9214      20 -81.0601
      21 -82.8115      22 -83.9333      23 -82.5408      24 -82.5731      25 -82.7828
      26 -83.0609      27 -81.2939      28 -82.6866      29 -82.7702      30 -82.5628
      31 -82.6531      32 -83.0973      33 -83.2136      34 -82.7259      35 -82.5214
      36 -83.4163      37 -82.5943      38 -83.2962      39 -82.8277      40 -83.8057
      41 -82.9967      42 -82.3468      43 -82.8470      44 -83.0357      45 -82.5557
      46 -82.3788      47 -82.7542      48 -83.0428      49 -82.8994      50 -82.6379
      51 -82.9611      52 -82.5959      53 -82.3074      54 -82.9576      55 -82.5954
      56 -82.4494      57 -83.7329      58 -82.4040      59 -84.0339      60 -82.3683
      61 -82.7353      62 -83.9189      63 -83.5162      64 -82.1515      65 -82.7844
      66 -82.9564      67 -82.5066      68 -82.5842      69 -82.6596      70 -82.4524
      71 -82.4502      72 -83.0494      73 -82.9022      74 -82.7081      75 -82.5848
      76 -83.3811      77 -82.5704      78 -83.6014      79 -82.8229      80 -98.6243
      81 -98.6261      82 -49.4442      83 -48.9180      84 -72.0835      85 -71.5303
      86 -72.0236      87 -72.1355      88 -71.6984      89 -70.6055      90 -72.0574
      91 -71.6009      92 -72.1843      93 -72.0726      94 -71.8383      95 -71.6102
```

The point-charge model gives +0.288 eV for the images. Beyond 4.75 Å the 68 far atoms' potentials differ from the model's by −0.085 V, with a scatter of 0.234 V. So E_corr = 0.288 − (−1)(−0.085) = +0.203 eV.

E_defect − E_perfect = −1276.5668 − (−1280.2849) = 3.718 eV.

With the second sampling of k the same atoms gave this.

```
   1 F= -.12765513E+04 E0= -.12765513E+04  d E =-.346846E-19
```

There the difference is −1276.5513 − (−1280.2689) = 3.718 eV. The error bar is √(0.000² + 0.234² + 0.002²), which is rounded to 0.24 eV.

Against the pure elements, with E_F = 0, E_f = 3.718 + (0.203) + (−2.857) + (−1)(−3.459) = 4.52 ± 0.24 eV. It becomes 4.52 + (0.00) = 4.53 eV when F-rich and 4.52 + (−0.23) = 4.30 eV when F-poor.

##### Charge −1, another start, from the atoms of charge 0

VASP printed this energy after each step of the relaxation, in eV, and then these last iterations.

```
   1 F= -.12758017E+04 E0= -.12758017E+04  d E =-.302193E-12
   1 F= -.12758804E+04 E0= -.12758804E+04  d E =-.127588E+04
   2 F= -.12759194E+04 E0= -.12759194E+04  d E =-.127592E+04
   3 F= -.12759402E+04 E0= -.12759402E+04  d E =-.127594E+04
   4 F= -.12759724E+04 E0= -.12759724E+04  d E =-.127597E+04
   5 F= -.12760787E+04 E0= -.12760787E+04  d E =-.127608E+04
   6 F= -.12760465E+04 E0= -.12760465E+04  d E =-.127605E+04
   7 F= -.12761217E+04 E0= -.12761217E+04  d E =-.127612E+04
   8 F= -.12761550E+04 E0= -.12761550E+04  d E =-.127616E+04
   9 F= -.12761954E+04 E0= -.12761954E+04  d E =-.127620E+04
  10 F= -.12762488E+04 E0= -.12762488E+04  d E =-.127625E+04
  11 F= -.12764085E+04 E0= -.12764085E+04  d E =-.127641E+04
  12 F= -.12764332E+04 E0= -.12764332E+04  d E =-.127643E+04
  13 F= -.12764681E+04 E0= -.12764681E+04  d E =-.127647E+04
  14 F= -.12764889E+04 E0= -.12764889E+04  d E =-.127649E+04
  15 F= -.12765124E+04 E0= -.12765124E+04  d E =-.127651E+04
  16 F= -.12765304E+04 E0= -.12765304E+04  d E =-.127653E+04
  17 F= -.12765426E+04 E0= -.12765426E+04  d E =-.127654E+04
  18 F= -.12765554E+04 E0= -.12765554E+04  d E =-.127656E+04
  19 F= -.12765669E+04 E0= -.12765669E+04  d E =-.127657E+04
  20 F= -.12765770E+04 E0= -.12765770E+04  d E =-.127658E+04
  21 F= -.12765821E+04 E0= -.12765821E+04  d E =-.127658E+04
  22 F= -.12765847E+04 E0= -.12765847E+04  d E =-.127658E+04
  23 F= -.12765866E+04 E0= -.12765866E+04  d E =-.127659E+04
  24 F= -.12765893E+04 E0= -.12765893E+04  d E =-.127659E+04
   1 F= -.12765897E+04 E0= -.12765897E+04  d E =-.226150E-16

       N       E                     dE             d eps       ncg     rms          rms(c)
...
DAV:   4    -0.127659346086E+04   -0.54640E-02   -0.17116E-01   688   0.975E-01    0.472E-01
DAV:   5    -0.127659089545E+04    0.25654E-02   -0.21435E-02   680   0.429E-01    0.180E-01
DAV:   6    -0.127659045038E+04    0.44507E-03   -0.23875E-03   712   0.135E-01    0.128E-01
DAV:   7    -0.127658983959E+04    0.61079E-03   -0.95839E-04   520   0.178E-01    0.464E-02
DAV:   8    -0.127658973359E+04    0.10600E-03   -0.22166E-03   752   0.213E-01    0.721E-02
DAV:   9    -0.127658969767E+04    0.35916E-04   -0.65824E-04   432   0.764E-02
   1 F= -.12765897E+04 E0= -.12765897E+04  d E =-.226150E-16

  free  energy   TOTEN  =     -1276.58969767 eV
  energy  without entropy=    -1276.58969767  energy(sigma->0) =    -1276.58969767
```

It has 2 electrons more than the nominal charges would give. It started from an earlier relaxed structure of charge 0, whose atoms had ended in other places. In 26 steps F fell by 0.79 eV, E0 ended at −1276.5897 eV, and the largest force ended at 0.053 eV/Å. Its electrons are even in number, and this run had no unpaired spins. The relaxation and the second sampling of k took 33 min of wall time on 16 CPU cores.

Its atoms are F 1 to 79, Sb 80 to 81, Ta 82 to 83 and Bi 84 to 95. These are the relaxed atoms nearest to the defect, and any others that moved far.

| Atom | From the defect (Å) | Offset x, y, z (Å) | Moved (Å) |
|---|---|---|---|
| F20 | 2.61 | −1.38 0.39 2.18 | 0.33 |
| F23 | 2.72 | 2.33 0.89 1.07 | 0.14 |
| F3 | 2.73 | −0.04 2.56 0.95 | 0.17 |
| F9 | 2.77 | 1.40 1.97 −1.36 | 0.11 |
| F31 | 2.77 | −1.43 −2.13 1.06 | 0.13 |
| F2 | 2.78 | 0.91 −1.12 2.38 | 0.02 |
| F32 | 2.79 | 2.21 −1.67 −0.32 | 0.21 |
| Bi89 | 2.83 | 0.42 1.29 2.48 | 0.85 |
| F10 | 2.85 | −1.09 0.98 −2.44 | 0.10 |
| F47 | 2.97 | −0.22 −2.53 −1.55 | 0.23 |
| F17 | 2.98 | 1.40 −0.52 −2.58 | 0.13 |
| F16 | 3.00 | −2.56 1.56 −0.05 | 0.13 |
| F26 | 3.06 | −2.57 −0.99 −1.32 | 0.09 |
| Bi92 | 3.50 | 0.73 1.39 −3.13 | 0.16 |
| F79 | 4.84 | 1.85 −4.37 −0.91 | 0.62 |
| F27 | 5.18 | 0.49 1.50 4.93 | 1.44 |
| F11 | 6.09 | 3.12 −4.26 −3.02 | 0.96 |
| F19 | 6.58 | 2.03 0.07 6.26 | 0.31 |

VASP's levels round the last filled one were these, in eV.

```
 k-point     1 :       0.2300    0.2700    0.2080
  band No.  band energies     occupation
    318      -2.0110      2.00000
    319      -1.9529      2.00000
    320      -1.7877      2.00000
    321      -1.6291      2.00000
    322      -1.4033      2.00000
    323      -1.1391      2.00000
    324       0.0404      0.00000
    325       0.1949      0.00000
    326       0.3039      0.00000
    327       0.6695      0.00000
    328       0.7713      0.00000
    329       0.8441      0.00000
```

The mean potential at the atoms differs from the perfect cell's so that −0.026 eV is added to each, and the perfect cell's highest filled level, −2.340 eV, is taken away. The shares are from VASP's projections on the atoms.

| Band | Level (eV) | Filling | Atoms spanned | Largest shares |
|---|---|---|---|---|
| 318 | 0.30 | 1.00 | 6.6 | F79 29%, F20 18%, F75 11% |
| 319 | 0.36 | 1.00 | 5.8 | F20 31%, F79 21%, F3 14% |
| 320 | 0.53 | 1.00 | 2.8 | F20 54%, F3 23%, F31 4% |
| 321 | 0.69 | 1.00 | 2.1 | F3 64%, F20 27% |
| 322 | 0.91 | 1.00 | 2.2 | F3 58%, F20 35% |
| 323 | 1.18 | 1.00 | 5.2 | F3 29%, Bi89 24%, F20 21% |
| 324 | 2.35 | 0.00 | 32.4 | Bi85 8%, Bi90 7%, Bi93 5% |

VASP's potentials at the atoms were these, in eV.

```
       1 -83.6961       2 -82.7440       3 -81.0428       4 -82.7930       5 -82.9865
       6 -83.3322       7 -82.5290       8 -82.6672       9 -82.7259      10 -82.5366
      11 -82.8032      12 -82.6747      13 -82.5552      14 -82.8837      15 -82.3008
      16 -83.1369      17 -83.2087      18 -82.8894      19 -83.6161      20 -81.1800
      21 -82.7083      22 -83.8253      23 -82.7601      24 -82.6225      25 -82.6628
      26 -82.9437      27 -82.9160      28 -82.8822      29 -82.9844      30 -82.9741
      31 -82.7395      32 -82.5479      33 -83.1991      34 -82.8032      35 -83.1318
      36 -83.4191      37 -82.6192      38 -83.4332      39 -82.3964      40 -83.5936
      41 -83.7870      42 -82.6413      43 -82.6823      44 -82.8328      45 -82.8088
      46 -82.2833      47 -82.2115      48 -82.8020      49 -82.7803      50 -82.3825
      51 -82.5601      52 -82.5165      53 -83.1321      54 -82.7180      55 -82.6049
      56 -82.6073      57 -83.1818      58 -82.3470      59 -83.8496      60 -82.5654
      61 -82.8459      62 -83.9379      63 -83.5160      64 -82.2392      65 -82.7969
      66 -83.0158      67 -82.8229      68 -82.7573      69 -82.6808      70 -82.5406
      71 -82.5282      72 -82.7320      73 -83.0391      74 -82.8054      75 -82.3843
      76 -83.8420      77 -82.5726      78 -83.6523      79 -82.3362      80 -98.6632
      81 -98.5368      82 -49.3901      83 -49.0633      84 -71.7649      85 -72.2550
      86 -71.9568      87 -71.9886      88 -71.7811      89 -70.7859      90 -71.8443
      91 -71.4994      92 -71.8227      93 -72.0901      94 -72.0763      95 -71.8951
```

The point-charge model gives +0.288 eV for the images. Beyond 4.75 Å the 66 far atoms' potentials differ from the model's by −0.032 V, with a scatter of 0.185 V. So E_corr = 0.288 − (−1)(−0.032) = +0.255 eV.

E_defect − E_perfect = −1276.5897 − (−1280.2849) = 3.695 eV.

With the second sampling of k the same atoms gave this.

```
   1 F= -.12765630E+04 E0= -.12765630E+04  d E =-.875124E-16
```

There the difference is −1276.5630 − (−1280.2689) = 3.706 eV. The error bar is √(0.011² + 0.185² + 0.001²), which is rounded to 0.19 eV.

Against the pure elements, with E_F = 0, E_f = 3.695 + (0.255) + (−2.857) + (−1)(−3.459) = 4.55 ± 0.19 eV. It becomes 4.55 + (0.00) = 4.56 eV when F-rich and 4.55 + (−0.23) = 4.33 eV when F-poor. The first start shown for this charge has a formation energy lower by 0.029 eV, and that one counts.

##### Its transition levels

Its lowest states cross where E_F = (1.63 − (−0.98))/1 = 2.61 eV, from +1 to 0 and E_F = (4.52 − (1.63))/1 = 2.90 eV, from 0 to −1.

#### The F interstitial, from void 7

##### Charge +1, from the atoms of charge 0

VASP printed this energy after each step of the relaxation, in eV, and then these last iterations.

```
   1 F= -.12795511E+04 E0= -.12795423E+04  d E =-.175812E-01
   1 F= -.12796018E+04 E0= -.12795972E+04  d E =-.127960E+04
   2 F= -.12796542E+04 E0= -.12796513E+04  d E =-.127965E+04
   3 F= -.12796911E+04 E0= -.12796896E+04  d E =-.127969E+04
   4 F= -.12797096E+04 E0= -.12797087E+04  d E =-.127971E+04
   5 F= -.12796662E+04 E0= -.12796662E+04  d E =-.127967E+04
   6 F= -.12797343E+04 E0= -.12797343E+04  d E =-.127973E+04
   7 F= -.12797828E+04 E0= -.12797828E+04  d E =-.127978E+04
   8 F= -.12796186E+04 E0= -.12796186E+04  d E =-.127962E+04
   9 F= -.12798657E+04 E0= -.12798657E+04  d E =-.127987E+04
  10 F= -.12798657E+04 E0= -.12798657E+04  d E =-.127987E+04
  11 F= -.12800568E+04 E0= -.12800568E+04  d E =-.128006E+04
  12 F= -.12801597E+04 E0= -.12801597E+04  d E =-.128016E+04
  13 F= -.12802689E+04 E0= -.12802689E+04  d E =-.128027E+04
  14 F= -.12803166E+04 E0= -.12803166E+04  d E =-.128032E+04
  15 F= -.12803381E+04 E0= -.12803381E+04  d E =-.128034E+04
  16 F= -.12803556E+04 E0= -.12803556E+04  d E =-.128036E+04
  17 F= -.12803723E+04 E0= -.12803723E+04  d E =-.128037E+04
  18 F= -.12803821E+04 E0= -.12803821E+04  d E =-.128038E+04
  19 F= -.12803903E+04 E0= -.12803903E+04  d E =-.128039E+04
  20 F= -.12803940E+04 E0= -.12803940E+04  d E =-.128039E+04
  21 F= -.12803980E+04 E0= -.12803980E+04  d E =-.128040E+04
   1 F= -.12803996E+04 E0= -.12803996E+04  d E =-.668139E-13

       N       E                     dE             d eps       ncg     rms          rms(c)
...
DAV:   4    -0.128040165912E+04    0.15012E-02   -0.72880E-02   704   0.714E-01    0.314E-01
DAV:   5    -0.128040068652E+04    0.97260E-03   -0.82283E-03   704   0.254E-01    0.167E-01
DAV:   6    -0.128040009335E+04    0.59317E-03   -0.22345E-03   704   0.119E-01    0.901E-02
DAV:   7    -0.128039976953E+04    0.32382E-03   -0.33671E-04   408   0.105E-01    0.386E-02
DAV:   8    -0.128039954400E+04    0.22553E-03   -0.87784E-04   536   0.178E-01    0.313E-02
DAV:   9    -0.128039958647E+04   -0.42471E-04   -0.68297E-04   488   0.605E-02
   1 F= -.12803996E+04 E0= -.12803996E+04  d E =-.668139E-13

  free  energy   TOTEN  =     -1280.39958647 eV
  energy  without entropy=    -1280.39958647  energy(sigma->0) =    -1280.39958647
```

It has 2 holes more than the nominal charges would give. It started from an earlier relaxed structure of charge 0, whose atoms had ended in other places. In 23 steps F fell by 0.85 eV, E0 ended at −1280.3996 eV, and the largest force ended at 0.049 eV/Å. Its electrons are even in number, and this run had no unpaired spins. The relaxation and the second sampling of k took 45 min of wall time on 16 CPU cores.

Its atoms are F 1 to 81, Sb 82 to 83, Ta 84 to 85 and Bi 86 to 97. These are the relaxed atoms nearest to the defect, and any others that moved far.

| Atom | From the defect (Å) | Offset x, y, z (Å) | Moved (Å) |
|---|---|---|---|
| F81 (the defect's) | 0.00 | 0.00 0.00 0.00 |  |
| Ta85 | 1.83 | 0.45 −1.68 0.59 | 0.37 |
| F74 | 2.63 | 2.35 −1.07 −0.51 | 2.44 |
| F10 | 2.66 | −2.05 −1.04 −1.33 | 0.09 |
| F65 | 2.68 | 1.19 −1.04 2.17 | 0.23 |
| F31 | 2.73 | −1.23 0.47 2.39 | 0.05 |
| F24 | 2.74 | −1.27 −2.11 1.21 | 0.16 |
| F16 | 2.75 | 0.33 −2.51 −1.07 | 0.12 |
| F29 | 2.81 | −2.18 1.77 −0.03 | 0.06 |
| F22 | 2.83 | −0.80 1.17 −2.45 | 0.04 |
| F66 | 2.98 | 1.51 −0.42 −2.54 | 0.09 |
| F32 | 2.99 | 0.31 2.78 1.07 | 0.06 |
| F48 | 3.12 | 1.60 2.25 −1.44 | 0.05 |
| F76 | 3.14 | 2.69 1.22 1.05 | 0.04 |
| F57 | 3.54 | 2.96 −1.84 0.65 | 0.81 |
| Bi91 | 4.56 | −3.49 −2.23 1.89 | 0.33 |
| F21 | 5.71 | 0.01 5.14 2.49 | 0.31 |

These pairs are much closer than any of their kind in the perfect crystal: F–F at 1.52 Å and F–F at 1.99 Å.

VASP's levels round the last filled one were these, in eV.

```
 k-point     1 :       0.2300    0.2700    0.2080
  band No.  band energies     occupation
    324      -2.2920      2.00000
    325      -2.2828      2.00000
    326      -2.2683      2.00000
    327      -2.2497      2.00000
    328      -2.2447      2.00000
    329      -2.2271      2.00000
    330       0.0290      0.00000
    331       0.2219      0.00000
    332       0.3686      0.00000
    333       0.4427      0.00000
    334       0.5158      0.00000
    335       0.8339      0.00000
```

The mean potential at the atoms differs from the perfect cell's so that +0.011 eV is added to each, and the perfect cell's highest filled level, −2.340 eV, is taken away. The shares are from VASP's projections on the atoms.

| Band | Level (eV) | Filling | Atoms spanned | Largest shares |
|---|---|---|---|---|
| 327 | 0.10 | 1.00 | 15.1 | F62 17%, F12 12%, F13 7% |
| 328 | 0.11 | 1.00 | 18.1 | F38 16%, F78 8%, F75 6% |
| 329 | 0.12 | 1.00 | 17.4 | F78 17%, F62 7%, F35 6% |
| 330 | 2.38 | 0.00 | 2.9 | F57 44%, F74 38%, F61 10% |

VASP's potentials at the atoms were these, in eV.

```
       1 -83.4468       2 -83.5041       3 -82.6489       4 -82.4568       5 -82.6380
       6 -82.7847       7 -82.6209       8 -82.4033       9 -82.6696      10 -82.7517
      11 -82.4830      12 -82.4591      13 -82.2777      14 -82.6933      15 -82.6702
      16 -83.0801      17 -83.1800      18 -83.4950      19 -82.5215      20 -83.5951
      21 -82.9127      22 -82.3953      23 -83.5692      24 -84.7536      25 -82.3646
      26 -82.4441      27 -82.6410      28 -82.8672      29 -82.5511      30 -82.6035
      31 -82.3683      32 -82.4235      33 -82.6919      34 -82.9971      35 -82.4502
      36 -82.7305      37 -83.5034      38 -82.2608      39 -83.6513      40 -82.4145
      41 -83.4336      42 -83.5733      43 -82.5598      44 -82.4634      45 -82.6613
      46 -82.7414      47 -82.4326      48 -82.4624      49 -82.7327      50 -82.6603
      51 -82.4488      52 -82.5635      53 -82.2801      54 -82.7647      55 -82.6167
      56 -82.4026      57 -85.7980      58 -83.4236      59 -82.4690      60 -83.6029
      61 -83.2440      62 -82.3914      63 -83.5777      64 -83.6776      65 -83.0804
      66 -82.6105      67 -82.6529      68 -82.8919      69 -82.6760      70 -82.7071
      71 -82.4628      72 -82.4378      73 -82.6195      74 -85.6629      75 -82.4493
      76 -82.6819      77 -83.4957      78 -82.2383      79 -83.3382      80 -82.5016
      81 -83.5090      82 -98.3030      83 -98.2661      84 -49.2474      85 -50.1477
      86 -71.6450      87 -71.7844      88 -71.7078      89 -71.6946      90 -71.7203
      91 -71.9690      92 -71.7111      93 -71.7088      94 -71.7800      95 -71.6990
      96 -71.6268      97 -71.9118
```

The point-charge model gives +0.288 eV for the images. Beyond 4.75 Å the 65 far atoms' potentials differ from the model's by +0.005 V, with a scatter of 0.156 V. So E_corr = 0.288 − (+1)(0.005) = +0.283 eV.

E_defect − E_perfect = −1280.3996 − (−1280.2849) = −0.115 eV.

With the second sampling of k the same atoms gave this.

```
   1 F= -.12803788E+04 E0= -.12803788E+04  d E =-.645989E-11
```

There the difference is −1280.3788 − (−1280.2689) = −0.110 eV. The error bar is √(0.005² + 0.156² + 0.001²), which is rounded to 0.16 eV.

Against the pure elements, with E_F = 0, E_f = −0.115 + (0.283) − (−2.857) + (+1)(−3.459) = −0.43 ± 0.16 eV. It becomes −0.43 − (0.00) = −0.44 eV when F-rich and −0.43 − (−0.23) = −0.21 eV when F-poor.

##### Charge +1, another start

VASP printed this energy after each step of the relaxation, in eV, and then these last iterations.

```
   1 F= -.12778361E+04 E0= -.12778304E+04  d E =-.114565E-01  mag=     2.0000
   1 F= -.12791136E+04 E0= -.12791080E+04  d E =-.127911E+04  mag=     2.0000
   2 F= -.12792803E+04 E0= -.12792748E+04  d E =-.127928E+04  mag=     2.0000
   3 F= -.12793720E+04 E0= -.12793668E+04  d E =-.127937E+04  mag=     2.0000
   4 F= -.12794376E+04 E0= -.12794326E+04  d E =-.127944E+04  mag=     2.0000
   5 F= -.12792956E+04 E0= -.12792936E+04  d E =-.127930E+04  mag=     2.0000
   6 F= -.12795194E+04 E0= -.12795161E+04  d E =-.127952E+04  mag=     2.0000
   7 F= -.12795833E+04 E0= -.12795832E+04  d E =-.127958E+04  mag=     1.9997
   8 F= -.12797696E+04 E0= -.12797696E+04  d E =-.127977E+04  mag=     2.0000
   9 F= -.12794655E+04 E0= -.12794655E+04  d E =-.127947E+04  mag=     2.0000
  10 F= -.12799091E+04 E0= -.12799091E+04  d E =-.127991E+04  mag=     2.0000
  11 F= -.12799488E+04 E0= -.12799488E+04  d E =-.127995E+04  mag=     2.0000
  12 F= -.12799984E+04 E0= -.12799984E+04  d E =-.128000E+04  mag=     2.0000
  13 F= -.12800126E+04 E0= -.12800126E+04  d E =-.128001E+04  mag=     2.0000
  14 F= -.12800154E+04 E0= -.12800154E+04  d E =-.128002E+04  mag=     2.0000
  15 F= -.12800148E+04 E0= -.12800148E+04  d E =-.128001E+04  mag=     2.0000
  16 F= -.12800188E+04 E0= -.12800188E+04  d E =-.128002E+04  mag=     2.0000
  17 F= -.12792669E+04 E0= -.12792669E+04  d E =-.127927E+04  mag=     2.0000
  18 F= -.12800092E+04 E0= -.12800092E+04  d E =-.128001E+04  mag=     2.0000
  19 F= -.12800157E+04 E0= -.12800157E+04  d E =-.128002E+04  mag=     2.0000
  20 F= -.12799071E+04 E0= -.12799071E+04  d E =-.127991E+04  mag=     2.0000
  21 F= -.12800203E+04 E0= -.12800203E+04  d E =-.128002E+04  mag=     2.0000
   1 F= -.12800210E+04 E0= -.12800210E+04  d E =-.386943E-11  mag=     2.0000

       N       E                     dE             d eps       ncg     rms          rms(c)
DAV:   1    -0.128002100052E+04   -0.12800E+04   -0.20621E-05   736   0.771E-03    0.115E-02
DAV:   2    -0.128002100106E+04   -0.54501E-06   -0.39746E-06   712   0.326E-03    0.113E-02
DAV:   3    -0.128002100118E+04   -0.11993E-06   -0.12568E-06   688   0.164E-03
   1 F= -.12800210E+04 E0= -.12800210E+04  d E =-.386943E-11  mag=     2.0000

  free  energy   TOTEN  =     -1280.02100118 eV
  energy  without entropy=    -1280.02100118  energy(sigma->0) =    -1280.02100118
```

It has 2 holes more than the nominal charges would give. It started from PET-MAD's structure, with the bonds round one or two ions bent to hold the extra charge, slightly shaken. In 23 steps F fell by 2.18 eV, E0 ended at −1280.0210 eV, and the largest force ended at 0.060 eV/Å. The cell's moment is 2.00 μB. The relaxation and the second sampling of k took 116 min of wall time on 16 CPU cores.

Its atoms are F 1 to 81, Sb 82 to 83, Ta 84 to 85 and Bi 86 to 97. These are the relaxed atoms nearest to the defect, and any others that moved far or hold much spin, with the moments that VASP found in their spheres.

| Atom | From the defect (Å) | Offset x, y, z (Å) | Moved (Å) | Moment (μB) |
|---|---|---|---|---|
| F81 (the defect's) | 0.00 | 0.00 0.00 0.00 |  | 0.01 |
| Ta85 | 2.00 | 1.79 −0.87 −0.13 | 0.55 | −0.03 |
| Bi91 | 2.28 | −1.57 −1.32 1.00 | 0.25 | −0.01 |
| F24 | 2.28 | 0.46 −2.12 0.72 | 1.14 | 0.00 |
| F10 | 2.43 | −0.66 0.07 −2.34 | 0.17 | 0.00 |
| F74 | 2.48 | 2.11 0.93 −0.90 | 0.45 | 0.44 |
| F31 | 2.48 | 0.20 1.71 1.79 | 0.32 | 0.00 |
| F3 | 2.56 | −2.35 0.72 0.73 | 0.59 | 0.51 |
| F6 | 2.80 | −1.90 −1.85 −0.87 | 0.19 | 0.00 |
| F16 | 2.81 | 1.45 −1.54 −1.84 | 0.21 | 0.00 |
| F65 | 2.81 | 2.34 −0.23 1.54 | 0.22 | 0.00 |
| F29 | 2.91 | −0.71 2.71 −0.76 | 0.19 | 0.01 |
| F28 | 2.91 | −0.89 −0.62 2.70 | 0.19 | −0.01 |
| Bi96 | 3.61 | −0.01 3.48 0.94 | 0.12 | 0.00 |
| F57 | 3.73 | 3.62 −0.34 −0.81 | 0.41 | 0.49 |
| F2 | 3.99 | −1.42 −3.31 1.70 | 0.42 | 0.00 |
| F7 | 4.20 | −3.29 0.95 2.43 | 0.26 | 0.43 |

These pairs are much closer than any of their kind in the perfect crystal: F–F at 1.96 Å, F–F at 1.98 Å and Bi–Ta at 3.58 Å.

VASP's levels round the last filled one were these, in eV.

```
 spin component 1
 k-point     1 :       0.2300    0.2700    0.2080
  band No.  band energies     occupation
    325      -2.2695      1.00000
    326      -2.2577      1.00000
    327      -2.2340      1.00000
    328      -2.2249      1.00000
    329      -2.2092      1.00000
    330      -2.2051      1.00000
    331       0.1101      0.00000
    332       0.2100      0.00000
    333       0.4373      0.00000
    334       0.4664      0.00000
    335       0.7151      0.00000
    336       0.9948      0.00000
 spin component 2
 k-point     1 :       0.2300    0.2700    0.2080
  band No.  band energies     occupation
    323      -2.2680      1.00000
    324      -2.2554      1.00000
    325      -2.2325      1.00000
    326      -2.2226      1.00000
    327      -2.2072      1.00000
    328      -2.2045      1.00000
    329      -1.1296      0.00000
    330      -1.0333      0.00000
    331       0.1330      0.00000
    332       0.2437      0.00000
    333       0.4399      0.00000
    334       0.4747      0.00000
```

The mean potential at the atoms differs from the perfect cell's so that +0.003 eV is added to each, and the perfect cell's highest filled level, −2.340 eV, is taken away. The shares are from VASP's projections on the atoms.

| Spin | Band | Level (eV) | Filling | Atoms spanned | Largest shares |
|---|---|---|---|---|---|
| up | 327 | 0.11 | 1.00 | 22.7 | F53 9%, F13 9%, F52 8% |
| up | 328 | 0.12 | 1.00 | 19.6 | F38 12%, F78 10%, F31 9% |
| up | 329 | 0.13 | 1.00 | 12.8 | F13 22%, F66 10%, F51 5% |
| up | 330 | 0.14 | 1.00 | 19.3 | F38 13%, F66 11%, F51 6% |
| up | 331 | 2.45 | 0.00 | 23.5 | Bi87 13%, F36 7%, F54 7% |
| down | 325 | 0.11 | 1.00 | 23.4 | F13 9%, F53 8%, F52 7% |
| down | 326 | 0.12 | 1.00 | 20 | F38 12%, F31 9%, F78 9% |
| down | 327 | 0.14 | 1.00 | 13.8 | F13 21%, F66 10%, F51 6% |
| down | 328 | 0.14 | 1.00 | 19.4 | F38 12%, F66 12%, F13 6% |
| down | 329 | 1.21 | 0.00 | 2.6 | F3 48%, F7 39%, F57 4% |
| down | 330 | 1.31 | 0.00 | 2.5 | F57 47%, F74 43%, F3 4% |

VASP's potentials at the atoms were these, in eV.

```
       1 -83.4402       2 -83.5729       3 -84.2794       4 -82.4526       5 -82.6382
       6 -83.2484       7 -84.2964       8 -82.4046       9 -82.6396      10 -82.5812
      11 -82.4488      12 -82.4797      13 -82.1975      14 -82.7106      15 -82.7734
      16 -82.7402      17 -82.9801      18 -83.4351      19 -82.9102      20 -83.5349
      21 -82.6258      22 -82.4181      23 -83.5662      24 -83.9120      25 -82.3662
      26 -82.5069      27 -82.6680      28 -83.2219      29 -82.6337      30 -82.6784
      31 -82.3577      32 -82.4608      33 -82.6789      34 -83.0498      35 -82.4234
      36 -83.1762      37 -83.4724      38 -82.2040      39 -83.8519      40 -82.3830
      41 -83.3882      42 -83.7913      43 -82.5625      44 -82.4831      45 -82.6192
      46 -82.5951      47 -82.5521      48 -82.4831      49 -82.8107      50 -82.7290
      51 -82.4567      52 -82.4164      53 -82.3080      54 -83.1769      55 -82.6246
      56 -82.4006      57 -84.1655      58 -83.4109      59 -82.3321      60 -83.5140
      61 -82.3982      62 -82.4150      63 -83.5222      64 -83.4018      65 -82.7174
      66 -82.3078      67 -82.6707      68 -82.7157      69 -82.7385      70 -82.7224
      71 -82.5759      72 -82.4528      73 -82.6468      74 -84.1582      75 -82.4285
      76 -82.5618      77 -83.6815      78 -82.2451      79 -83.5074      80 -82.4742
      81 -83.8150      82 -98.1853      83 -98.2535      84 -49.1985      85 -49.8007
      86 -71.6471      87 -72.2802      88 -71.7221      89 -71.6982      90 -71.7777
      91 -72.2885      92 -71.7039      93 -71.6683      94 -71.6983      95 -71.6860
      96 -71.6753      97 -71.7082
```

F7, 4.2 Å away, lies 1.8 V from the far atoms' median, and its moment has gone from 0.00 to 0.43 μB, so it holds a carrier. So the alignment leaves out Bi87.

The point-charge model gives +0.288 eV for the images. Beyond 4.75 Å the 61 remaining far atoms' potentials differ from the model's by −0.006 V, with a scatter of 0.142 V. So E_corr = 0.288 − (+1)(−0.006) = +0.294 eV.

E_defect − E_perfect = −1280.0210 − (−1280.2849) = 0.264 eV.

With the second sampling of k the same atoms gave this.

```
   1 F= -.12800023E+04 E0= -.12800023E+04  d E =-.750656E-15  mag=     2.0000
```

There the difference is −1280.0023 − (−1280.2689) = 0.267 eV. The error bar is √(0.003² + 0.142² + 0.001²), which is rounded to 0.14 eV.

Against the pure elements, with E_F = 0, E_f = 0.264 + (0.294) − (−2.857) + (+1)(−3.459) = −0.04 ± 0.14 eV. It becomes −0.04 − (0.00) = −0.05 eV when F-rich and −0.04 − (−0.23) = 0.18 eV when F-poor. The first start shown for this charge has a formation energy lower by 0.390 eV, and that one counts.

##### Charge 0

VASP printed this energy after each step of the relaxation, in eV, and then these last iterations.

```
   1 F= -.12809997E+04 E0= -.12809963E+04  d E =-.686930E-02  mag=     1.0000
   1 F= -.12813561E+04 E0= -.12813519E+04  d E =-.128136E+04  mag=     1.0000
   2 F= -.12810560E+04 E0= -.12810509E+04  d E =-.128106E+04  mag=     1.0000
   3 F= -.12814803E+04 E0= -.12814755E+04  d E =-.128148E+04  mag=     1.0000
   4 F= -.12813302E+04 E0= -.12813257E+04  d E =-.128133E+04  mag=     1.0000
   5 F= -.12815400E+04 E0= -.12815356E+04  d E =-.128154E+04  mag=     1.0000
   6 F= -.12816037E+04 E0= -.12816025E+04  d E =-.128160E+04  mag=     1.0000
   7 F= -.12796685E+04 E0= -.12796679E+04  d E =-.127967E+04  mag=     1.0000
   8 F= -.12815938E+04 E0= -.12815930E+04  d E =-.128159E+04  mag=     1.0000
   9 F= -.12815911E+04 E0= -.12815907E+04  d E =-.128159E+04  mag=     1.0000
  10 F= -.12813524E+04 E0= -.12813524E+04  d E =-.128135E+04  mag=     1.0000
  11 F= -.12816588E+04 E0= -.12816587E+04  d E =-.128166E+04  mag=     1.0000
  12 F= -.12816613E+04 E0= -.12816613E+04  d E =-.128166E+04  mag=     1.0000
  13 F= -.12817774E+04 E0= -.12817774E+04  d E =-.128178E+04  mag=     1.0000
  14 F= -.12818709E+04 E0= -.12818709E+04  d E =-.128187E+04  mag=     1.0000
  15 F= -.12819232E+04 E0= -.12819232E+04  d E =-.128192E+04  mag=     1.0000
  16 F= -.12819426E+04 E0= -.12819426E+04  d E =-.128194E+04  mag=     1.0000
  17 F= -.12819534E+04 E0= -.12819534E+04  d E =-.128195E+04  mag=     1.0000
  18 F= -.12819627E+04 E0= -.12819627E+04  d E =-.128196E+04  mag=     1.0000
  19 F= -.12819628E+04 E0= -.12819628E+04  d E =-.128196E+04  mag=     1.0000
  20 F= -.12819646E+04 E0= -.12819646E+04  d E =-.128196E+04  mag=     1.0000
  21 F= -.12819717E+04 E0= -.12819717E+04  d E =-.128197E+04  mag=     1.0000
  22 F= -.12819739E+04 E0= -.12819739E+04  d E =-.128197E+04  mag=     1.0000
  23 F= -.12819317E+04 E0= -.12819317E+04  d E =-.128193E+04  mag=     1.0000
  24 F= -.12819748E+04 E0= -.12819748E+04  d E =-.128197E+04  mag=     1.0000
  25 F= -.12819635E+04 E0= -.12819635E+04  d E =-.128196E+04  mag=     1.0000
  26 F= -.12819767E+04 E0= -.12819767E+04  d E =-.128198E+04  mag=     1.0000
  27 F= -.12819798E+04 E0= -.12819798E+04  d E =-.128198E+04  mag=     1.0000
  28 F= -.12819020E+04 E0= -.12819020E+04  d E =-.128190E+04  mag=     1.0000
  29 F= -.12819910E+04 E0= -.12819910E+04  d E =-.128199E+04  mag=     1.0000
  30 F= -.12820155E+04 E0= -.12820155E+04  d E =-.128202E+04  mag=     1.0000
  31 F= -.12820286E+04 E0= -.12820286E+04  d E =-.128203E+04  mag=     1.0000
  32 F= -.12820648E+04 E0= -.12820648E+04  d E =-.128206E+04  mag=     1.0000
  33 F= -.12820987E+04 E0= -.12820987E+04  d E =-.128210E+04  mag=     1.0000
  34 F= -.12821521E+04 E0= -.12821521E+04  d E =-.128215E+04  mag=     1.0000
  35 F= -.12821621E+04 E0= -.12821621E+04  d E =-.128216E+04  mag=     1.0000
  36 F= -.12821978E+04 E0= -.12821978E+04  d E =-.128220E+04  mag=     1.0000
  37 F= -.12822157E+04 E0= -.12822157E+04  d E =-.128222E+04  mag=     1.0000
  38 F= -.12822411E+04 E0= -.12822411E+04  d E =-.128224E+04  mag=     1.0000
  39 F= -.12822482E+04 E0= -.12822482E+04  d E =-.128225E+04  mag=     1.0000
  40 F= -.12822605E+04 E0= -.12822605E+04  d E =-.128226E+04  mag=     1.0000
  41 F= -.12822699E+04 E0= -.12822699E+04  d E =-.128227E+04  mag=     1.0000
  42 F= -.12822013E+04 E0= -.12822013E+04  d E =-.128220E+04  mag=     1.0000
  43 F= -.12822869E+04 E0= -.12822869E+04  d E =-.128229E+04  mag=     1.0000
  44 F= -.12822667E+04 E0= -.12822667E+04  d E =-.128227E+04  mag=     1.0000
  45 F= -.12822983E+04 E0= -.12822983E+04  d E =-.128230E+04  mag=     1.0000
  46 F= -.12823016E+04 E0= -.12823016E+04  d E =-.128230E+04  mag=     1.0000
  47 F= -.12823152E+04 E0= -.12823152E+04  d E =-.128232E+04  mag=     1.0000
  48 F= -.12823237E+04 E0= -.12823237E+04  d E =-.128232E+04  mag=     1.0000
  49 F= -.12823345E+04 E0= -.12823345E+04  d E =-.128233E+04  mag=     1.0000
  50 F= -.12823345E+04 E0= -.12823345E+04  d E =-.128233E+04  mag=     1.0000
  51 F= -.12810659E+04 E0= -.12810659E+04  d E =-.128107E+04  mag=     1.0000
  52 F= -.12823154E+04 E0= -.12823154E+04  d E =-.128232E+04  mag=     1.0000
  53 F= -.12823292E+04 E0= -.12823292E+04  d E =-.128233E+04  mag=     1.0000
  54 F= -.12823067E+04 E0= -.12823067E+04  d E =-.128231E+04  mag=     1.0000
  55 F= -.12823417E+04 E0= -.12823417E+04  d E =-.128234E+04  mag=     1.0000
  56 F= -.12823331E+04 E0= -.12823331E+04  d E =-.128233E+04  mag=     1.0000
  57 F= -.12823449E+04 E0= -.12823449E+04  d E =-.128234E+04  mag=     1.0000
  58 F= -.12823458E+04 E0= -.12823458E+04  d E =-.128235E+04  mag=     1.0000
  59 F= -.12821604E+04 E0= -.12821604E+04  d E =-.128216E+04  mag=     1.0000
   1 F= -.12823472E+04 E0= -.12823472E+04  d E =-.123155E-31  mag=     1.0000

       N       E                     dE             d eps       ncg     rms          rms(c)
DAV:   1    -0.128234721188E+04   -0.12823E+04   -0.34745E-04   736   0.366E-02    0.134E-02
DAV:   2    -0.128234723337E+04   -0.21486E-04   -0.67271E-05   720   0.152E-02    0.147E-02
DAV:   3    -0.128234723521E+04   -0.18428E-05   -0.22814E-05   688   0.724E-03
   1 F= -.12823472E+04 E0= -.12823472E+04  d E =-.123155E-31  mag=     1.0000

  free  energy   TOTEN  =     -1282.34723521 eV
  energy  without entropy=    -1282.34723521  energy(sigma->0) =    -1282.34723521
```

It has 1 hole more than the nominal charges would give. It started from PET-MAD's structure, with the bonds round one or two ions bent to hold the extra charge, slightly shaken. In 61 steps F fell by 1.35 eV, E0 ended at −1282.3472 eV, and the largest force ended at 0.084 eV/Å. The cell's moment is 1.00 μB. The relaxation and the second sampling of k took 221 min of wall time on 16 CPU cores.

Its atoms are F 1 to 81, Sb 82 to 83, Ta 84 to 85 and Bi 86 to 97. These are the relaxed atoms nearest to the defect, and any others that moved far or hold much spin, with the moments that VASP found in their spheres.

| Atom | From the defect (Å) | Offset x, y, z (Å) | Moved (Å) | Moment (μB) |
|---|---|---|---|---|
| F81 (the defect's) | 0.00 | 0.00 0.00 0.00 |  | 0.02 |
| Ta85 | 1.86 | 0.99 −1.54 0.33 | 0.09 | −0.02 |
| F74 | 2.36 | 2.27 −0.30 −0.56 | 1.85 | 0.47 |
| F24 | 2.51 | −0.83 −2.13 1.05 | 0.13 | 0.00 |
| F31 | 2.58 | −1.03 0.56 2.30 | 0.15 | 0.00 |
| F10 | 2.59 | −1.80 −0.98 −1.58 | 0.07 | 0.00 |
| F29 | 2.71 | −1.95 1.86 −0.28 | 0.05 | 0.00 |
| F65 | 2.76 | 1.49 −1.05 2.07 | 0.18 | 0.00 |
| F16 | 2.79 | 0.56 −2.42 −1.27 | 0.11 | 0.00 |
| F32 | 2.94 | 0.58 2.76 0.82 | 0.06 | 0.00 |
| F22 | 2.95 | −0.51 1.19 −2.66 | 0.03 | 0.00 |
| Bi96 | 3.07 | −1.24 2.37 1.50 | 0.03 | 0.00 |
| F3 | 3.33 | −3.20 −0.35 0.84 | 0.05 | 0.00 |
| F48 | 3.34 | 1.86 2.25 −1.63 | 0.09 | 0.01 |
| F57 | 3.57 | 2.96 −1.99 −0.01 | 0.57 | 0.46 |

These pairs are much closer than any of their kind in the perfect crystal: F–F at 1.90 Å.

VASP's levels round the last filled one were these, in eV.

```
 spin component 1
 k-point     1 :       0.2300    0.2700    0.2080
  band No.  band energies     occupation
    325      -2.3416      1.00000
    326      -2.3250      1.00000
    327      -2.3088      1.00000
    328      -2.2967      1.00000
    329      -2.2745      1.00000
    330      -2.2598      1.00000
    331       0.1900      0.00000
    332       0.3179      0.00000
    333       0.5068      0.00000
    334       0.5543      0.00000
    335       0.8630      0.00000
    336       0.9442      0.00000
 spin component 2
 k-point     1 :       0.2300    0.2700    0.2080
  band No.  band energies     occupation
    324      -2.3356      1.00000
    325      -2.3217      1.00000
    326      -2.3016      1.00000
    327      -2.2898      1.00000
    328      -2.2636      1.00000
    329      -2.2369      1.00000
    330      -0.4138      0.00000
    331       0.1909      0.00000
    332       0.3204      0.00000
    333       0.5107      0.00000
    334       0.5563      0.00000
    335       0.8631      0.00000
```

The mean potential at the atoms differs from the perfect cell's so that −0.034 eV is added to each, and the perfect cell's highest filled level, −2.340 eV, is taken away. The shares are from VASP's projections on the atoms.

| Spin | Band | Level (eV) | Filling | Atoms spanned | Largest shares |
|---|---|---|---|---|---|
| up | 330 | 0.05 | 1.00 | 14.9 | F38 18%, F71 11%, F66 8% |
| up | 331 | 2.50 | 0.00 | 30.4 | Bi86 9%, Bi88 7%, Bi89 6% |
| down | 329 | 0.07 | 1.00 | 17.1 | F61 13%, F38 13%, F31 9% |
| down | 330 | 1.89 | 0.00 | 2.3 | F74 47%, F57 46% |

E_defect − E_perfect = −1282.3472 − (−1280.2849) = −2.062 eV.

With the second sampling of k the same atoms gave this.

```
   1 F= -.12823294E+04 E0= -.12823294E+04  d E =-.313749E-13  mag=     1.0000
```

There the difference is −1282.3294 − (−1280.2689) = −2.061 eV. The error bar is √(0.002² + 0.002²), which is rounded to 0.01 eV.

Against the pure elements, with E_F = 0, E_f = −2.062 − (−2.857) = 0.79 ± 0.01 eV. It becomes 0.79 − (0.00) = 0.79 eV when F-rich and 0.79 − (−0.23) = 1.02 eV when F-poor.

##### Charge 0, another start, from the atoms of charge −1

VASP printed this energy after each step of the relaxation, in eV, and then these last iterations.

```
   1 F= -.12814643E+04 E0= -.12814579E+04  d E =-.128013E-01  mag=     0.9997
   1 F= -.12815740E+04 E0= -.12815738E+04  d E =-.128157E+04  mag=     1.0000
   2 F= -.12803460E+04 E0= -.12803460E+04  d E =-.128035E+04  mag=     1.0000
   3 F= -.12816281E+04 E0= -.12816280E+04  d E =-.128163E+04  mag=     1.0000
   4 F= -.12816324E+04 E0= -.12816323E+04  d E =-.128163E+04  mag=     1.0000
   5 F= -.12813839E+04 E0= -.12813833E+04  d E =-.128138E+04  mag=     1.0000
   6 F= -.12806841E+04 E0= -.12806809E+04  d E =-.128068E+04  mag=     1.0000
   7 F= -.12814686E+04 E0= -.12814675E+04  d E =-.128147E+04  mag=     1.0000
   8 F= -.12815537E+04 E0= -.12815529E+04  d E =-.128155E+04  mag=     1.0000
   9 F= -.12815170E+04 E0= -.12815169E+04  d E =-.128152E+04  mag=     1.0000
  10 F= -.12816378E+04 E0= -.12816375E+04  d E =-.128164E+04  mag=     1.0000
  11 F= -.12816523E+04 E0= -.12816520E+04  d E =-.128165E+04  mag=     1.0000
  12 F= -.12805186E+04 E0= -.12805185E+04  d E =-.128052E+04  mag=     1.0000
  13 F= -.12815781E+04 E0= -.12815779E+04  d E =-.128158E+04  mag=     1.0000
  14 F= -.12815661E+04 E0= -.12815661E+04  d E =-.128157E+04  mag=     1.0000
  15 F= -.12816175E+04 E0= -.12816175E+04  d E =-.128162E+04  mag=     1.0000
  16 F= -.12817319E+04 E0= -.12817319E+04  d E =-.128173E+04  mag=     1.0000
  17 F= -.12816944E+04 E0= -.12816944E+04  d E =-.128169E+04  mag=     1.0000
  18 F= -.12818573E+04 E0= -.12818573E+04  d E =-.128186E+04  mag=     1.0000
  19 F= -.12817697E+04 E0= -.12817697E+04  d E =-.128177E+04  mag=     1.0000
  20 F= -.12819289E+04 E0= -.12819289E+04  d E =-.128193E+04  mag=     1.0000
  21 F= -.12817096E+04 E0= -.12817096E+04  d E =-.128171E+04  mag=     1.0000
  22 F= -.12819513E+04 E0= -.12819513E+04  d E =-.128195E+04  mag=     1.0000
  23 F= -.12819571E+04 E0= -.12819571E+04  d E =-.128196E+04  mag=     1.0000
  24 F= -.12819634E+04 E0= -.12819634E+04  d E =-.128196E+04  mag=     1.0000
  25 F= -.12819483E+04 E0= -.12819483E+04  d E =-.128195E+04  mag=     1.0000
  26 F= -.12819694E+04 E0= -.12819694E+04  d E =-.128197E+04  mag=     1.0000
  27 F= -.12819716E+04 E0= -.12819716E+04  d E =-.128197E+04  mag=     1.0000
  28 F= -.12819740E+04 E0= -.12819740E+04  d E =-.128197E+04  mag=     1.0000
  29 F= -.12819756E+04 E0= -.12819756E+04  d E =-.128198E+04  mag=     1.0000
  30 F= -.12819668E+04 E0= -.12819668E+04  d E =-.128197E+04  mag=     1.0000
  31 F= -.12819754E+04 E0= -.12819754E+04  d E =-.128198E+04  mag=     1.0000
   1 F= -.12819757E+04 E0= -.12819757E+04  d E =-.115766E-11  mag=     1.0000

       N       E                     dE             d eps       ncg     rms          rms(c)
DAV:   1    -0.128197571801E+04   -0.12820E+04   -0.19537E-04   712   0.281E-02    0.137E-02
DAV:   2    -0.128197572177E+04   -0.37512E-05   -0.39056E-05   712   0.116E-02    0.162E-02
DAV:   3    -0.128197572294E+04   -0.11786E-05   -0.11996E-05   688   0.511E-03
   1 F= -.12819757E+04 E0= -.12819757E+04  d E =-.115766E-11  mag=     1.0000

  free  energy   TOTEN  =     -1281.97572294 eV
  energy  without entropy=    -1281.97572294  energy(sigma->0) =    -1281.97572294
```

It has 1 hole more than the nominal charges would give. It started from an earlier relaxed structure of charge −1, whose atoms had ended in other places. In 33 steps F fell by 0.51 eV, E0 ended at −1281.9757 eV, and the largest force ended at 0.065 eV/Å. The cell's moment is 1.00 μB. The relaxation and the second sampling of k took 150 min of wall time on 16 CPU cores.

Its atoms are F 1 to 81, Sb 82 to 83, Ta 84 to 85 and Bi 86 to 97. These are the relaxed atoms nearest to the defect, and any others that moved far or hold much spin, with the moments that VASP found in their spheres.

| Atom | From the defect (Å) | Offset x, y, z (Å) | Moved (Å) | Moment (μB) |
|---|---|---|---|---|
| F81 (the defect's) | 0.00 | 0.00 0.00 0.00 |  | 0.01 |
| Ta85 | 1.92 | 1.65 −0.99 −0.04 | 0.47 | −0.03 |
| F24 | 2.29 | 0.22 −2.13 0.79 | 0.98 | 0.00 |
| F10 | 2.38 | −0.85 −0.10 −2.22 | 0.16 | 0.00 |
| F74 | 2.41 | 2.12 0.78 −0.83 | 0.66 | 0.45 |
| F31 | 2.46 | −0.03 1.50 1.95 | 0.34 | 0.00 |
| Bi91 | 2.51 | −1.86 −1.35 1.01 | 0.10 | 0.00 |
| F3 | 2.54 | −2.45 0.47 0.45 | 0.23 | 0.00 |
| F16 | 2.78 | 1.35 −1.68 −1.75 | 0.11 | 0.00 |
| F65 | 2.79 | 2.23 −0.38 1.63 | 0.12 | 0.00 |
| F29 | 2.84 | −0.93 2.60 −0.69 | 0.12 | 0.00 |
| F6 | 3.07 | −2.04 −2.16 −0.79 | 0.18 | 0.00 |
| F28 | 3.11 | −1.15 −0.80 2.78 | 0.13 | 0.00 |
| Bi96 | 3.43 | −0.26 3.26 1.06 | 0.08 | 0.00 |
| F57 | 3.65 | 3.54 −0.57 −0.68 | 0.28 | 0.48 |
| F2 | 4.16 | −1.61 −3.40 1.77 | 0.36 | 0.00 |

These pairs are much closer than any of their kind in the perfect crystal: F–F at 1.96 Å.

VASP's levels round the last filled one were these, in eV.

```
 spin component 1
 k-point     1 :       0.2300    0.2700    0.2080
  band No.  band energies     occupation
    325      -2.3104      1.00000
    326      -2.2886      1.00000
    327      -2.2746      1.00000
    328      -2.2320      1.00000
    329      -2.2113      1.00000
    330      -2.1642      1.00000
    331       0.2091      0.00000
    332       0.3180      0.00000
    333       0.5017      0.00000
    334       0.5541      0.00000
    335       0.8856      0.00000
    336       0.9240      0.00000
 spin component 2
 k-point     1 :       0.2300    0.2700    0.2080
  band No.  band energies     occupation
    324      -2.3094      1.00000
    325      -2.2866      1.00000
    326      -2.2735      1.00000
    327      -2.2312      1.00000
    328      -2.2093      1.00000
    329      -2.1621      1.00000
    330      -0.7919      0.00000
    331       0.2107      0.00000
    332       0.3194      0.00000
    333       0.5037      0.00000
    334       0.5556      0.00000
    335       0.8865      0.00000
```

The mean potential at the atoms differs from the perfect cell's so that −0.036 eV is added to each, and the perfect cell's highest filled level, −2.340 eV, is taken away. The shares are from VASP's projections on the atoms.

| Spin | Band | Level (eV) | Filling | Atoms spanned | Largest shares |
|---|---|---|---|---|---|
| up | 330 | 0.14 | 1.00 | 4.7 | F3 40%, F21 18%, F7 10% |
| up | 331 | 2.51 | 0.00 | 44.4 | Bi86 6%, Bi88 5%, Bi89 4% |
| down | 329 | 0.14 | 1.00 | 4.6 | F3 41%, F21 17%, F7 10% |
| down | 330 | 1.51 | 0.00 | 2.2 | F57 49%, F74 46% |

E_defect − E_perfect = −1281.9757 − (−1280.2849) = −1.691 eV.

With the second sampling of k the same atoms gave this.

```
   1 F= -.12819577E+04 E0= -.12819577E+04  d E =-.411188E-12  mag=     1.0000
```

There the difference is −1281.9577 − (−1280.2689) = −1.689 eV. The error bar is √(0.002² + 0.001²), which is rounded to 0.01 eV.

Against the pure elements, with E_F = 0, E_f = −1.691 − (−2.857) = 1.17 ± 0.01 eV. It becomes 1.17 − (0.00) = 1.16 eV when F-rich and 1.17 − (−0.23) = 1.39 eV when F-poor. The first start shown for this charge has a formation energy lower by 0.372 eV, and that one counts.

##### Charge −1

VASP printed this energy after each step of the relaxation, in eV, and then these last iterations.

```
   1 F= -.12833932E+04 E0= -.12833932E+04  d E =-.234953E-35
   1 F= -.12834108E+04 E0= -.12834108E+04  d E =-.128341E+04
   2 F= -.12835215E+04 E0= -.12835215E+04  d E =-.128352E+04
   3 F= -.12835277E+04 E0= -.12835277E+04  d E =-.128353E+04
   4 F= -.12835360E+04 E0= -.12835360E+04  d E =-.128354E+04
   5 F= -.12835379E+04 E0= -.12835379E+04  d E =-.128354E+04
   6 F= -.12835394E+04 E0= -.12835394E+04  d E =-.128354E+04
   1 F= -.12835399E+04 E0= -.12835399E+04  d E =-.884490E-49
   1 F= -.12832113E+04 E0= -.12832113E+04  d E =-.164096E-26
   1 F= -.12835395E+04 E0= -.12835395E+04  d E =-.107741E-11

       N       E                     dE             d eps       ncg     rms          rms(c)
...
DAV:   7    -0.128356234227E+04    0.35320E-01   -0.91245E-02   784   0.124E+00    0.752E-01
DAV:   8    -0.128354180877E+04    0.20534E-01   -0.64363E-02   848   0.128E+00    0.316E-01
DAV:   9    -0.128354108087E+04    0.72789E-03   -0.38209E-02   792   0.581E-01    0.262E-01
DAV:  10    -0.128354068257E+04    0.39830E-03   -0.50799E-03   712   0.171E-01    0.176E-01
DAV:  11    -0.128353962164E+04    0.10609E-02   -0.38012E-03   712   0.267E-01    0.683E-02
DAV:  12    -0.128353949819E+04    0.12346E-03   -0.16671E-03   648   0.166E-01
   1 F= -.12835395E+04 E0= -.12835395E+04  d E =-.107741E-11

  free  energy   TOTEN  =     -1283.53949819 eV
  energy  without entropy=    -1283.53949819  energy(sigma->0) =    -1283.53949819
```

At this charge every ion could keep its nominal one. It started from PET-MAD's structure, slightly shaken. In 10 steps F fell by 0.15 eV, E0 ended at −1283.5395 eV, and the largest force ended at 0.051 eV/Å. Its electrons are even in number, and this run had no unpaired spins. The relaxation and the second sampling of k took 18 min of wall time on 16 CPU cores.

Its atoms are F 1 to 81, Sb 82 to 83, Ta 84 to 85 and Bi 86 to 97. These are the relaxed atoms nearest to the defect, and any others that moved far.

| Atom | From the defect (Å) | Offset x, y, z (Å) | Moved (Å) |
|---|---|---|---|
| F81 (the defect's) | 0.00 | 0.00 0.00 0.00 |  |
| Ta85 | 2.10 | 1.93 −0.81 −0.16 | 0.23 |
| Bi91 | 2.19 | −1.54 −1.26 0.90 | 0.34 |
| F24 | 2.26 | 0.46 −2.09 0.71 | 0.91 |
| F74 | 2.32 | 1.97 0.94 −0.81 | 0.39 |
| F10 | 2.37 | −0.75 −0.08 −2.25 | 0.18 |
| F31 | 2.47 | 0.09 1.50 1.96 | 0.39 |
| F3 | 2.50 | −2.39 0.52 0.50 | 0.32 |
| F16 | 2.81 | 1.41 −1.69 −1.75 | 0.16 |
| F29 | 2.82 | −0.80 2.60 −0.73 | 0.09 |
| F65 | 2.83 | 2.27 −0.40 1.65 | 0.21 |
| F6 | 2.96 | −1.88 −2.12 −0.87 | 0.26 |
| F28 | 3.05 | −1.00 −0.82 2.76 | 0.17 |
| Bi96 | 3.39 | −0.09 3.23 1.01 | 0.08 |
| F21 | 4.12 | −3.38 −1.80 1.51 | 0.33 |

VASP's levels round the last filled one were these, in eV.

```
 k-point     1 :       0.2300    0.2700    0.2080
  band No.  band energies     occupation
    325      -2.1167      2.00000
    326      -2.0828      2.00000
    327      -1.9680      2.00000
    328      -1.9123      2.00000
    329      -1.7646      2.00000
    330      -1.6587      2.00000
    331       0.1181      0.00000
    332       0.2132      0.00000
    333       0.4651      0.00000
    334       0.7606      0.00000
    335       0.7967      0.00000
    336       0.8577      0.00000
```

The mean potential at the atoms differs from the perfect cell's so that −0.075 eV is added to each, and the perfect cell's highest filled level, −2.340 eV, is taken away. The shares are from VASP's projections on the atoms.

| Band | Level (eV) | Filling | Atoms spanned | Largest shares |
|---|---|---|---|---|
| 325 | 0.15 | 1.00 | 11.8 | F31 15%, F57 15%, F65 12% |
| 326 | 0.18 | 1.00 | 5.6 | F3 38%, F21 11%, F81 8% |
| 327 | 0.30 | 1.00 | 3.8 | F3 39%, F21 30%, F7 14% |
| 328 | 0.35 | 1.00 | 2.8 | F21 58%, F6 8%, F7 7% |
| 329 | 0.50 | 1.00 | 4.5 | F74 32%, F57 31%, F81 12% |
| 330 | 0.61 | 1.00 | 3 | F3 44%, F21 37%, F74 4% |
| 331 | 2.38 | 0.00 | 27.2 | Bi86 9%, Bi88 7%, Bi89 6% |

VASP's potentials at the atoms were these, in eV.

```
       1 -83.6639       2 -82.8967       3 -81.7182       4 -82.7273       5 -82.9029
       6 -82.2805       7 -82.4769       8 -82.7207       9 -82.9044      10 -82.8664
      11 -82.6796      12 -82.7426      13 -82.4882      14 -82.5171      15 -82.9134
      16 -82.1247      17 -83.1014      18 -83.6282      19 -82.4918      20 -83.8382
      21 -81.6740      22 -82.6991      23 -83.8728      24 -82.6589      25 -82.5613
      26 -82.7604      27 -82.9569      28 -82.2640      29 -82.6729      30 -82.6426
      31 -82.4471      32 -82.4579      33 -82.8859      34 -83.1639      35 -82.6373
      36 -82.8280      37 -83.3652      38 -82.4937      39 -82.9525      40 -82.6867
      41 -83.7091      42 -83.5260      43 -82.5352      44 -82.7651      45 -82.8923
      46 -82.7360      47 -82.3503      48 -82.6884      49 -83.0230      50 -82.9574
      51 -82.7045      52 -82.6174      53 -82.5520      54 -82.7163      55 -82.8911
      56 -82.5433      57 -82.0108      58 -83.7254      59 -82.2595      60 -83.7909
      61 -82.4816      62 -82.6917      63 -83.8172      64 -83.4848      65 -82.0982
      66 -82.6039      67 -82.9480      68 -82.7250      69 -82.4737      70 -82.5058
      71 -82.3707      72 -82.3128      73 -82.9536      74 -82.1377      75 -82.6735
      76 -82.4298      77 -83.5452      78 -82.5164      79 -83.5782      80 -82.6412
      81 -82.6510      82 -98.5040      83 -98.5439      84 -49.3508      85 -48.7728
      86 -71.9932      87 -71.8237      88 -72.0232      89 -72.0235      90 -71.5520
      91 -71.2356      92 -71.9322      93 -71.5129      94 -71.9606      95 -71.9933
      96 -71.7541      97 -71.7965
```

The point-charge model gives +0.288 eV for the images. Beyond 4.75 Å the 63 far atoms' potentials differ from the model's by −0.068 V, with a scatter of 0.109 V. So E_corr = 0.288 − (−1)(−0.068) = +0.219 eV.

E_defect − E_perfect = −1283.5395 − (−1280.2849) = −3.255 eV.

With the second sampling of k the same atoms gave this.

```
   1 F= -.12835226E+04 E0= -.12835226E+04  d E =-.287155E-14
```

There the difference is −1283.5226 − (−1280.2689) = −3.254 eV. The error bar is √(0.001² + 0.109² + 0.001²), which is rounded to 0.11 eV.

Against the pure elements, with E_F = 0, E_f = −3.255 + (0.219) − (−2.857) + (−1)(−3.459) = 3.28 ± 0.11 eV. It becomes 3.28 − (0.00) = 3.28 eV when F-rich and 3.28 − (−0.23) = 3.51 eV when F-poor.

##### Charge −1, another start, from the atoms of charge 0

VASP printed this energy after each step of the relaxation, in eV, and then these last iterations.

```
   1 F= -.12820281E+04 E0= -.12820200E+04  d E =-.161470E-01
   1 F= -.12829113E+04 E0= -.12829111E+04  d E =-.128291E+04
   2 F= -.12826547E+04 E0= -.12826547E+04  d E =-.128265E+04
   3 F= -.12832868E+04 E0= -.12832868E+04  d E =-.128329E+04
   4 F= -.12833563E+04 E0= -.12833563E+04  d E =-.128336E+04
   5 F= -.12833773E+04 E0= -.12833773E+04  d E =-.128338E+04
   6 F= -.12833895E+04 E0= -.12833895E+04  d E =-.128339E+04
   7 F= -.12833815E+04 E0= -.12833815E+04  d E =-.128338E+04
   8 F= -.12834079E+04 E0= -.12834079E+04  d E =-.128341E+04
   9 F= -.12834166E+04 E0= -.12834166E+04  d E =-.128342E+04
  10 F= -.12832961E+04 E0= -.12832961E+04  d E =-.128330E+04
  11 F= -.12834272E+04 E0= -.12834272E+04  d E =-.128343E+04
  12 F= -.12834011E+04 E0= -.12834011E+04  d E =-.128340E+04
  13 F= -.12834367E+04 E0= -.12834367E+04  d E =-.128344E+04
  14 F= -.12834417E+04 E0= -.12834417E+04  d E =-.128344E+04
  15 F= -.12834495E+04 E0= -.12834495E+04  d E =-.128345E+04
  16 F= -.12834529E+04 E0= -.12834529E+04  d E =-.128345E+04
  17 F= -.12834576E+04 E0= -.12834576E+04  d E =-.128346E+04
  18 F= -.12832624E+04 E0= -.12832624E+04  d E =-.128326E+04
  19 F= -.12834619E+04 E0= -.12834619E+04  d E =-.128346E+04
  20 F= -.12833886E+04 E0= -.12833886E+04  d E =-.128339E+04
  21 F= -.12834674E+04 E0= -.12834674E+04  d E =-.128347E+04
  22 F= -.12834276E+04 E0= -.12834276E+04  d E =-.128343E+04
  23 F= -.12834711E+04 E0= -.12834711E+04  d E =-.128347E+04
  24 F= -.12834469E+04 E0= -.12834469E+04  d E =-.128345E+04
  25 F= -.12834738E+04 E0= -.12834738E+04  d E =-.128347E+04
  26 F= -.12834707E+04 E0= -.12834707E+04  d E =-.128347E+04
  27 F= -.12834737E+04 E0= -.12834737E+04  d E =-.128347E+04
  28 F= -.12830888E+04 E0= -.12830888E+04  d E =-.128309E+04
  29 F= -.12834615E+04 E0= -.12834615E+04  d E =-.128346E+04
  30 F= -.12834477E+04 E0= -.12834477E+04  d E =-.128345E+04
   1 F= -.12834484E+04 E0= -.12834484E+04  d E =-.113076E-27
   1 F= -.12834742E+04 E0= -.12834742E+04  d E =-.373516E-12

       N       E                     dE             d eps       ncg     rms          rms(c)
DAV:   1    -0.128347417537E+04   -0.12835E+04   -0.18671E-04   368   0.271E-02    0.116E-02
DAV:   2    -0.128347418149E+04   -0.61261E-05   -0.38241E-05   344   0.115E-02    0.141E-02
DAV:   3    -0.128347418227E+04   -0.78112E-06   -0.12238E-05   344   0.539E-03
   1 F= -.12834742E+04 E0= -.12834742E+04  d E =-.373516E-12

  free  energy   TOTEN  =     -1283.47418227 eV
  energy  without entropy=    -1283.47418227  energy(sigma->0) =    -1283.47418227
```

At this charge every ion could keep its nominal one. It started from an earlier relaxed structure of charge 0, whose atoms had ended in other places. In 33 steps F fell by 1.45 eV, E0 ended at −1283.4742 eV, and the largest force ended at 0.093 eV/Å. Its electrons are even in number, and this run had no unpaired spins. The relaxation and the second sampling of k took 72 min of wall time on 16 CPU cores.

Its atoms are F 1 to 81, Sb 82 to 83, Ta 84 to 85 and Bi 86 to 97. These are the relaxed atoms nearest to the defect, and any others that moved far.

| Atom | From the defect (Å) | Offset x, y, z (Å) | Moved (Å) |
|---|---|---|---|
| F81 (the defect's) | 0.00 | 0.00 0.00 0.00 |  |
| Ta85 | 1.88 | 1.17 −1.46 0.13 | 0.34 |
| F74 | 2.41 | 2.19 −0.34 −0.93 | 1.98 |
| F24 | 2.50 | −0.91 −2.15 0.90 | 0.19 |
| F31 | 2.58 | −1.23 0.57 2.20 | 0.24 |
| F65 | 2.62 | 1.35 −1.08 1.97 | 0.20 |
| F10 | 2.68 | −1.86 −0.93 −1.70 | 0.11 |
| F29 | 2.77 | −2.06 1.80 −0.47 | 0.03 |
| F16 | 2.80 | 0.48 −2.43 −1.32 | 0.23 |
| F32 | 2.89 | 0.42 2.79 0.65 | 0.02 |
| Bi96 | 3.03 | −1.39 2.35 1.32 | 0.03 |
| F22 | 3.15 | −0.65 1.17 −2.85 | 0.04 |
| F76 | 3.16 | 2.80 1.27 0.74 | 0.13 |
| F48 | 3.38 | 1.69 2.31 −1.80 | 0.05 |
| F57 | 3.76 | 3.10 −2.10 0.29 | 1.00 |
| F61 | 5.41 | 3.77 −2.99 2.47 | 0.59 |

VASP's levels round the last filled one were these, in eV.

```
 k-point     1 :       0.2300    0.2700    0.2080
  band No.  band energies     occupation
    325      -2.1862      2.00000
    326      -2.1399      2.00000
    327      -2.1304      2.00000
    328      -2.0850      2.00000
    329      -1.9801      2.00000
    330      -1.6008      2.00000
    331       0.0996      0.00000
    332       0.2393      0.00000
    333       0.5716      0.00000
    334       0.6053      0.00000
    335       0.7591      0.00000
    336       0.8662      0.00000
```

The mean potential at the atoms differs from the perfect cell's so that −0.076 eV is added to each, and the perfect cell's highest filled level, −2.340 eV, is taken away. The shares are from VASP's projections on the atoms.

| Band | Level (eV) | Filling | Atoms spanned | Largest shares |
|---|---|---|---|---|
| 326 | 0.12 | 1.00 | 11.8 | F68 20%, F61 16%, F74 8% |
| 327 | 0.13 | 1.00 | 7.7 | F21 32%, F32 9%, F81 8% |
| 328 | 0.18 | 1.00 | 10.9 | F74 24%, F66 9%, F57 8% |
| 329 | 0.28 | 1.00 | 7.1 | F61 26%, F81 20%, F68 14% |
| 330 | 0.66 | 1.00 | 4.4 | F74 34%, F57 26%, F81 16% |
| 331 | 2.36 | 0.00 | 20 | Bi86 11%, Bi88 9%, Bi89 7% |

VASP's potentials at the atoms were these, in eV.

```
       1 -83.6600       2 -83.4212       3 -82.2994       4 -82.7011       5 -82.8615
       6 -82.4030       7 -82.4385       8 -82.7344       9 -82.9438      10 -82.9195
      11 -82.6056      12 -82.7140      13 -82.3755      14 -82.8826      15 -82.8315
      16 -82.3832      17 -82.5889      18 -83.6197      19 -82.4943      20 -83.8770
      21 -82.1338      22 -82.6696      23 -83.8712      24 -82.7382      25 -82.3166
      26 -82.6804      27 -82.9281      28 -82.4290      29 -82.6692      30 -82.5438
      31 -82.3985      32 -82.4684      33 -82.8338      34 -82.9181      35 -82.6858
      36 -82.6634      37 -83.4638      38 -82.3575      39 -83.0589      40 -82.6855
      41 -83.7271      42 -83.3067      43 -82.3474      44 -82.7326      45 -82.9261
      46 -82.6381      47 -82.6046      48 -82.6745      49 -82.8122      50 -82.9858
      51 -82.7305      52 -82.6855      53 -82.5390      54 -82.6398      55 -82.9438
      56 -82.2998      57 -82.4348      58 -83.7095      59 -82.5489      60 -83.6964
      61 -82.3084      62 -82.6038      63 -83.7184      64 -82.9086      65 -82.1841
      66 -82.4976      67 -82.9026      68 -82.1767      69 -82.5113      70 -82.5946
      71 -82.2926      72 -82.5151      73 -82.9583      74 -82.2591      75 -82.7121
      76 -82.7676      77 -83.4563      78 -82.5075      79 -83.2732      80 -82.7036
      81 -82.2084      82 -98.4023      83 -98.5511      84 -49.0795      85 -48.9900
      86 -72.0088      87 -71.7128      88 -72.0419      89 -72.0098      90 -71.6429
      91 -71.4687      92 -71.9380      93 -71.8125      94 -71.9220      95 -71.9554
      96 -71.7110      97 -71.6538
```

The point-charge model gives +0.288 eV for the images. Beyond 4.75 Å the 65 far atoms' potentials differ from the model's by −0.131 V, with a scatter of 0.161 V. So E_corr = 0.288 − (−1)(−0.131) = +0.156 eV.

E_defect − E_perfect = −1283.4742 − (−1280.2849) = −3.189 eV.

With the second sampling of k the same atoms gave this.

```
   1 F= -.12834580E+04 E0= -.12834580E+04  d E =-.152082E-18
```

There the difference is −1283.4580 − (−1280.2689) = −3.189 eV. The error bar is √(0.000² + 0.161² + 0.006²), which is rounded to 0.16 eV.

Against the pure elements, with E_F = 0, E_f = −3.189 + (0.156) − (−2.857) + (−1)(−3.459) = 3.28 ± 0.16 eV. It becomes 3.28 − (0.00) = 3.28 eV when F-rich and 3.28 − (−0.23) = 3.51 eV when F-poor. The first start shown for this charge has a formation energy lower by 0.002 eV, and that one counts.

##### Its transition levels

Its lowest states cross where E_F = (0.79 − (−0.43))/1 = 1.23 eV, from +1 to 0 and E_F = (3.28 − (0.79))/1 = 2.49 eV, from 0 to −1.

### Self-trapping

A carrier can trap itself in the perfect crystal, if the ions' relaxation pays for its confinement. To test that, it's added to the perfect supercell and started on one ion of the kind that makes up its band's edge, which needn't be the best site.

#### An added hole

VASP printed this energy after each step of the relaxation, in eV, and then these last iterations.

```
   1 F= -.12767448E+04 E0= -.12767392E+04  d E =-.111157E-01  mag=     1.0000
   1 F= -.12777552E+04 E0= -.12777494E+04  d E =-.127776E+04  mag=     1.0000
   2 F= -.12776675E+04 E0= -.12776611E+04  d E =-.127767E+04  mag=     1.0000
   3 F= -.12778290E+04 E0= -.12778231E+04  d E =-.127783E+04  mag=     1.0000
   4 F= -.12778370E+04 E0= -.12778307E+04  d E =-.127784E+04  mag=     1.0000
   5 F= -.12775833E+04 E0= -.12775771E+04  d E =-.127758E+04  mag=     1.0000
   6 F= -.12778424E+04 E0= -.12778364E+04  d E =-.127784E+04  mag=     1.0000
   7 F= -.12778732E+04 E0= -.12778674E+04  d E =-.127787E+04  mag=     1.0000
   8 F= -.12773250E+04 E0= -.12773191E+04  d E =-.127733E+04  mag=     1.0000
   9 F= -.12778800E+04 E0= -.12778744E+04  d E =-.127788E+04  mag=     1.0000
  10 F= -.12779188E+04 E0= -.12779131E+04  d E =-.127792E+04  mag=     1.0000
  11 F= -.12765144E+04 E0= -.12765075E+04  d E =-.127651E+04  mag=     1.0000
  12 F= -.12778589E+04 E0= -.12778529E+04  d E =-.127786E+04  mag=     1.0000
  13 F= -.12779235E+04 E0= -.12779178E+04  d E =-.127792E+04  mag=     1.0000
  14 F= -.12779299E+04 E0= -.12779242E+04  d E =-.127793E+04  mag=     1.0000
  15 F= -.12776931E+04 E0= -.12776867E+04  d E =-.127769E+04  mag=     1.0000
  16 F= -.12779145E+04 E0= -.12779087E+04  d E =-.127791E+04  mag=     1.0000
  17 F= -.12779229E+04 E0= -.12779172E+04  d E =-.127792E+04  mag=     1.0000
  18 F= -.12771919E+04 E0= -.12771870E+04  d E =-.127719E+04  mag=     1.0000
  19 F= -.12778334E+04 E0= -.12778284E+04  d E =-.127783E+04  mag=     1.0000
  20 F= -.12779187E+04 E0= -.12779134E+04  d E =-.127792E+04  mag=     1.0000
  21 F= -.12779199E+04 E0= -.12779146E+04  d E =-.127792E+04  mag=     1.0000
   1 F= -.12779284E+04 E0= -.12779233E+04  d E =-.101510E-01  mag=     1.0000

       N       E                     dE             d eps       ncg     rms          rms(c)
DAV:   1    -0.127793010826E+04   -0.12779E+04   -0.23648E-02   736   0.256E-01    0.143E+00
DAV:   2    -0.127792948118E+04    0.62708E-03   -0.23678E-03   720   0.109E-01    0.133E+00
DAV:   3    -0.127792837000E+04    0.11112E-02   -0.20888E-03   680   0.497E-02
   1 F= -.12779284E+04 E0= -.12779233E+04  d E =-.101510E-01  mag=     1.0000

  free  energy   TOTEN  =     -1277.92837000 eV
  energy  without entropy=    -1277.91821897  energy(sigma->0) =    -1277.92329449
```

It started from the perfect crystal's positions, with the bonds round one or two ions bent to hold the extra charge, slightly shaken. In 23 steps F fell by 1.18 eV, E0 ended at −1277.9233 eV, and the largest force ended at 0.177 eV/Å. The cell's moment is 1.00 μB. The relaxation and the second sampling of k took 133 min of wall time on 16 CPU cores.

Its atoms are F 1 to 80, Sb 81 to 82, Ta 83 to 84 and Bi 85 to 96. None ended more than 0.06 Å from its place in the perfect crystal.

VASP's levels round the last filled one were these, in eV.

```
 spin component 1
 k-point     1 :       0.2300    0.2700    0.2080
  band No.  band energies     occupation
    321      -2.4850      1.00000
    322      -2.4746      1.00000
    323      -2.4686      1.00000
    324      -2.4582      1.00000
    325      -2.4508      1.00000
    326      -2.4478      1.00000
    327       0.1160      0.00000
    328       0.2362      0.00000
    329       0.3575      0.00000
    330       0.4246      0.00000
    331       0.8295      0.00000
    332       0.8464      0.00000
 spin component 2
 k-point     1 :       0.2300    0.2700    0.2080
  band No.  band energies     occupation
    320      -2.4268      1.00000
    321      -2.4162      0.99994
    322      -2.4081      0.99949
    323      -2.3974      0.99436
    324      -2.3835      0.93914
    325      -2.3745      0.81936
    326      -2.3519      0.24770
    327       0.1255      0.00000
    328       0.2443      0.00000
    329       0.3698      0.00000
    330       0.4351      0.00000
    331       0.8383      0.00000
```

The mean potential at the atoms differs from the perfect cell's so that +0.044 eV is added to each, and the perfect cell's highest filled level, −2.340 eV, is taken away. The shares are from VASP's projections on the atoms.

| Spin | Band | Level (eV) | Filling | Atoms spanned | Largest shares |
|---|---|---|---|---|---|
| up | 326 | −0.06 | 1.00 | 22.2 | F13 10%, F62 9%, F12 8% |
| up | 327 | 2.50 | 0.00 | 50.1 | Bi91 5%, Bi85 4%, Bi93 4% |
| down | 325 | 0.01 | 0.82 | 24.5 | F61 10%, F21 8%, F72 6% |
| down | 326 | 0.03 | 0.25 | 27.2 | F21 10%, F32 10%, F61 5% |

The orbital that holds the hole, or part of it, spans 24.5 atoms and lies near the valence band's edge, so the hole has gone to the band. It didn't trap itself from this one start, though another start might find a trapped state.

#### An added electron

VASP printed this energy after each step of the relaxation, in eV, and then these last iterations.

```
   1 F= -.12794265E+04 E0= -.12794265E+04  d E =-.788838E-04  mag=     0.9987
   1 F= -.12795331E+04 E0= -.12795331E+04  d E =-.127953E+04  mag=     0.9996
   2 F= -.12800788E+04 E0= -.12800788E+04  d E =-.128008E+04  mag=     0.9996
   3 F= -.12801504E+04 E0= -.12801504E+04  d E =-.128015E+04  mag=     0.9996
   4 F= -.12801795E+04 E0= -.12801795E+04  d E =-.128018E+04  mag=     0.9996
   5 F= -.12801786E+04 E0= -.12801786E+04  d E =-.128018E+04  mag=     0.9996
   6 F= -.12801826E+04 E0= -.12801826E+04  d E =-.128018E+04  mag=     0.9996
   7 F= -.12788855E+04 E0= -.12788855E+04  d E =-.127889E+04  mag=     0.9999
   8 F= -.12801763E+04 E0= -.12801763E+04  d E =-.128018E+04  mag=     0.9996
   9 F= -.12801801E+04 E0= -.12801801E+04  d E =-.128018E+04  mag=     0.9996
  10 F= -.12801268E+04 E0= -.12801268E+04  d E =-.128013E+04  mag=     0.9995
  11 F= -.12801803E+04 E0= -.12801802E+04  d E =-.128018E+04  mag=     0.9996
  12 F= -.12801816E+04 E0= -.12801816E+04  d E =-.128018E+04  mag=     0.9996
   1 F= -.12801817E+04 E0= -.12801817E+04  d E =-.204101E-04  mag=     0.9996

       N       E                     dE             d eps       ncg     rms          rms(c)
DAV:   1    -0.128018170712E+04   -0.12802E+04   -0.27722E-06   680   0.240E-03    0.357E-03
DAV:   2    -0.128018170725E+04   -0.12423E-06   -0.48379E-07   680   0.116E-03    0.379E-03
DAV:   3    -0.128018170718E+04    0.67455E-07   -0.14319E-07   680   0.543E-04
   1 F= -.12801817E+04 E0= -.12801817E+04  d E =-.204101E-04  mag=     0.9996

  free  energy   TOTEN  =     -1280.18170718 eV
  energy  without entropy=    -1280.18168677  energy(sigma->0) =    -1280.18169697
```

It started from the perfect crystal's positions, with the bonds round one or two ions bent to hold the extra charge, slightly shaken. In 14 steps F fell by 0.76 eV, E0 ended at −1280.1817 eV, and the largest force ended at 0.073 eV/Å. The cell's moment is 1.00 μB. The relaxation and the second sampling of k took 46 min of wall time on 16 CPU cores.

Its atoms are F 1 to 80, Sb 81 to 82, Ta 83 to 84 and Bi 85 to 96. None ended more than 0.05 Å from its place in the perfect crystal.

VASP's levels round the last filled one were these, in eV.

```
 spin component 1
 k-point     1 :       0.2300    0.2700    0.2080
  band No.  band energies     occupation
    322      -2.3551      1.00000
    323      -2.3424      1.00000
    324      -2.3321      1.00000
    325      -2.3227      1.00000
    326      -2.3122      1.00000
    327       0.0647      0.99981
    328       0.1780      0.00000
    329       0.3335      0.00000
    330       0.3867      0.00000
    331       0.7761      0.00000
    332       0.7793      0.00000
    333       0.9337      0.00000
 spin component 2
 k-point     1 :       0.2300    0.2700    0.2080
  band No.  band energies     occupation
    321      -2.3502      1.00000
    322      -2.3417      1.00000
    323      -2.3276      1.00000
    324      -2.3166      1.00000
    325      -2.3082      1.00000
    326      -2.2981      1.00000
    327       0.1653      0.00019
    328       0.2973      0.00000
    329       0.3883      0.00000
    330       0.4633      0.00000
    331       0.8602      0.00000
    332       0.8764      0.00000
```

The mean potential at the atoms differs from the perfect cell's so that −0.049 eV is added to each, and the perfect cell's highest filled level, −2.340 eV, is taken away. The shares are from VASP's projections on the atoms.

| Spin | Band | Level (eV) | Filling | Atoms spanned | Largest shares |
|---|---|---|---|---|---|
| up | 327 | 2.36 | 1.00 | 46.5 | Bi91 5%, Bi85 4%, Bi93 4% |
| up | 328 | 2.47 | 0.00 | 31.2 | Bi85 7%, Bi91 6%, Bi88 5% |
| down | 326 | −0.01 | 1.00 | 26.6 | F51 9%, F80 7%, F11 7% |
| down | 327 | 2.46 | 0.00 | 53.4 | Bi85 4%, Bi91 4%, Bi87 3% |

The orbital that holds the electron, or part of it, spans 46.5 atoms and lies near the conduction band's edge, so the electron has gone to the band. It didn't trap itself from this one start, though another start might find a trapped state.

### All the formation energies

| Defect | Charge | F-rich (eV) | F-poor (eV) | Error bar (eV) |
|---|---|---|---|---|
| Ta vacancy | −1 | 4.79 | 5.94 | 0.13 |
| Ta vacancy | −2 | 7.99 | 9.13 | 0.57 |
| Ta vacancy | −4 | 16.57 | 17.71 | 1.08 |
| Ta vacancy | −5 | 18.27 | 19.41 | 2.93 |
| Ta interstitial | +5 | −3.25 | −4.39 | 2.30 |
| Ta interstitial | +4 | −2.38 | −3.52 | 1.42 |
| Ta interstitial | +3 | −2.47 | −3.61 | 0.84 |
| Ta-on-Bi antisite | 0 | 0.02 | 0.01 | 0.01 |
| Ta-on-Sb antisite | 0 | 0.05 | 0.05 | 0.01 |
| Bi vacancy | −2 | 7.80 | 8.94 | 0.57 |
| Bi vacancy | −3 | 12.79 | 13.94 | 0.95 |
| Bi vacancy | −4 | 18.56 | 19.71 | 1.23 |
| Bi interstitial | +5 | −3.14 | −4.28 | 1.85 |
| Bi interstitial | +4 | −2.67 | −3.82 | 1.34 |
| Bi interstitial | +3 | −2.40 | −3.54 | 0.83 |
| Bi-on-Ta antisite | 0 | −0.02 | −0.02 | 0.01 |
| Bi-on-Sb antisite | 0 | 0.03 | 0.03 | 0.01 |
| Sb vacancy | −1 | 4.90 | 6.04 | 0.21 |
| Sb vacancy | −2 | 7.89 | 9.03 | 0.69 |
| Sb vacancy | −3 | 11.22 | 12.36 | 1.32 |
| Sb vacancy | −5 | 18.05 | 19.19 | 3.10 |
| Sb interstitial | +5 | −3.50 | −4.64 | 2.50 |
| Sb interstitial | +4 | −1.64 | −2.78 | 1.80 |
| Sb interstitial | +3 | −2.06 | −3.20 | 1.28 |
| Sb-on-Ta antisite | 0 | −0.05 | −0.05 | 0.01 |
| Sb-on-Bi antisite | 0 | −0.04 | −0.03 | 0.01 |
| F vacancy | +1 | −0.98 | −1.21 | 0.17 |
| F vacancy | 0 | 1.63 | 1.40 | 0.01 |
| F vacancy | −1 | 4.53 | 4.30 | 0.24 |
| F interstitial | +1 | −0.44 | −0.21 | 0.16 |
| F interstitial | 0 | 0.79 | 1.02 | 0.01 |
| F interstitial | −1 | 3.28 | 3.51 | 0.11 |

These are for a Fermi level at the valence band's top, and each grows by its charge times the Fermi level.

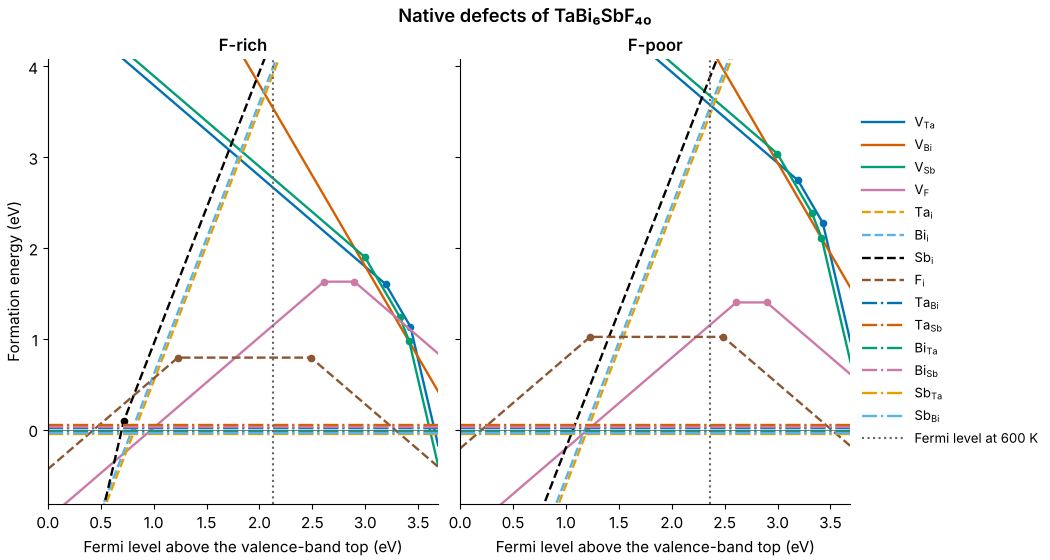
Each defect's formation energy against the Fermi level, in the lowest of the charge states that gave an energy, under F-rich and F-poor conditions. A line's slope is the charge, and a dot is a transition level. Vacancies (V) are solid, interstitials (i) dashed and antisites dash-dotted. The dotted line is the Fermi level at which the undoped crystal is neutral at 600 K. Lines above 4.1 eV or below −0.8 eV are cut off.

| Defect | Transition levels (eV above the valence band's top) |
|---|---|
| Ta vacancy | (−1/−2) at 3.19 ± 0.59; (−2/−5) at 3.43 ± 0.99 |
| Ta interstitial | (+5/+3) at 0.39 ± 1.22 |
| Ta-on-Bi antisite | 0 throughout, of the charges tried |
| Ta-on-Sb antisite | 0 throughout, of the charges tried |
| Bi vacancy | −2 throughout, of the charges tried (no energy for charge −1) |
| Bi interstitial | (+5/+3) at 0.37 ± 1.01 |
| Bi-on-Ta antisite | 0 throughout, of the charges tried |
| Bi-on-Sb antisite | 0 throughout, of the charges tried |
| Sb vacancy | (−1/−2) at 3.00 ± 0.72; (−2/−3) at 3.32 ± 1.49; (−3/−5) at 3.42 ± 1.69 |
| Sb interstitial | (+5/+3) at 0.72 ± 1.40 |
| Sb-on-Ta antisite | 0 throughout, of the charges tried |
| Sb-on-Bi antisite | 0 throughout, of the charges tried |
| F vacancy | (+1/0) at 2.61 ± 0.17; (0/−1) at 2.90 ± 0.23 |
| F interstitial | (+1/0) at 1.23 ± 0.16; (0/−1) at 2.49 ± 0.11 |

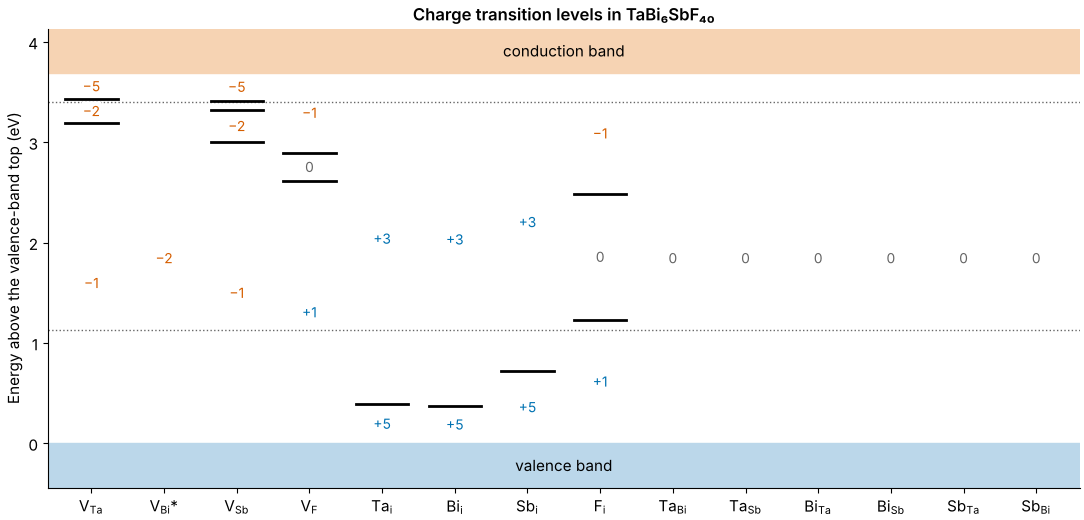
Each defect's transition levels in the gap, as black bars, with the charge that it takes for a Fermi level between them. Only some charges were tried, so a level can be missing, most of all for a dear defect. A defect without a bar keeps one of those charges across the gap, and a range too narrow for a label has none. A star marks one for which some charge gave no energy, so that its levels may be incomplete or misplaced. No error bars are drawn, though for 5 of these levels they exceed 1 eV. The band edges are HSE06's, and the dotted lines are those of r²SCAN+rVV10.

### Disorder that keeps the composition

A set of defects that changes neither the composition nor the charge has an energy that depends on no chemical potential or band edge. Its members are far apart, and take the cheapest of their calculated charges that cancel, one for each kind. Where a charge gave no energy, that can force unlikely ones, and the sum is only an upper bound. In its error bar their changes with k add with their signs. A set whose energy is negative means that this ordering isn't the lowest, so the equilibrium below is only formal.

| Set | Defects | Their E_f against the pure elements (eV) | Sum (eV) | For each defect (eV) |
|---|---|---|---|---|
| Bi–Sb exchange | Bi-on-Sb antisite at 0, Sb-on-Bi antisite at 0 | (3.14) + (−3.15) | −0.01 ± 0.01 | 0.00 |
| Ta–Bi exchange | Ta-on-Bi antisite at 0, Bi-on-Ta antisite at 0 | (−9.10) + (9.09) | 0.00 ± 0.01 | 0.00 |
| Ta–Sb exchange | Ta-on-Sb antisite at 0, Sb-on-Ta antisite at 0 | (−5.95) + (5.95) | 0.00 ± 0.01 | 0.00 |
| F Frenkel pair | F vacancy at +1, F interstitial at −1 | (−0.98) + (3.28) | 2.30 ± 0.20 | 1.15 |
| Sb Frenkel pair | Sb vacancy at −3, Sb interstitial at +3 | (25.64) + (−16.48) | 9.16 ± 1.84 | 4.58 |
| Bi Frenkel pair | Bi vacancy at −3, Bi interstitial at +3 | (24.11) + (−13.71) | 10.40 ± 1.26 | 5.20 |
| Ta Frenkel pair | Ta vacancy at −4, Ta interstitial at +4 | (36.99) + (−22.81) | 14.19 ± 1.78 | 7.09 |

### A larger supercell

The error bars leave out the supercell's size, so the leading defects were relaxed again in 144 atoms, a cell with edges of 12.40, 13.68 and 13.68 Å. Only the directions in which it grew are tested. Each started from the smaller cell's displacements, with the k-point (0.230, −0.188, −0.208).

The perfect supercell's runs took 5 min of wall time on 16 CPU cores. VASP's last iterations for it, and its energy in eV, were these.

```
       N       E                     dE             d eps       ncg     rms          rms(c)
...
DAV:   2    -0.192050105135E+04    0.75265E+00   -0.41851E+00  1048   0.322E+00    0.287E+00
DAV:   3    -0.192050732039E+04   -0.62690E-02   -0.48683E-01  1272   0.109E+00    0.172E+00
DAV:   4    -0.192051359619E+04   -0.62758E-02   -0.12607E-01  1040   0.687E-01    0.789E-01
DAV:   5    -0.192050947907E+04    0.41171E-02   -0.39301E-02  1088   0.338E-01    0.206E-01
DAV:   6    -0.192051020671E+04   -0.72764E-03   -0.88565E-03  1200   0.188E-01    0.116E-01
DAV:   7    -0.192051002104E+04    0.18567E-03   -0.73513E-04   640   0.658E-02
   1 F= -.19205100E+04 E0= -.19205100E+04  d E =-.545392E-50

  free  energy   TOTEN  =     -1920.51002104 eV
  energy  without entropy=    -1920.51002104  energy(sigma->0) =    -1920.51002104
```

It printed this electrostatic potential at each atom, as an electron's energy in eV. Its atoms are F 1 to 120, Sb 121 to 123, Ta 124 to 126 and Bi 127 to 144.

```
       1 -83.6319       2 -83.5677       3 -82.5045       4 -82.6506       5 -82.8449
       6 -82.6854       7 -82.5639       8 -82.6112       9 -82.8460      10 -82.8505
      11 -82.6025      12 -82.6512      13 -82.4178      14 -82.7931      15 -82.8142
      16 -82.4859      17 -83.0926      18 -83.6314      19 -82.5641      20 -83.7535
      21 -82.4835      22 -82.6043      23 -83.7544      24 -83.4947      25 -82.4643
      26 -82.6005      27 -82.8514      28 -82.7136      29 -82.6853      30 -82.7138
      31 -82.4838      32 -82.5039      33 -82.8456      34 -83.0934      35 -82.5846
      36 -82.7851      37 -83.5669      38 -82.4192      39 -83.4958      40 -82.6110
      41 -83.6318      42 -83.5687      43 -82.5047      44 -82.6515      45 -82.8447
      46 -82.6855      47 -82.5633      48 -82.6114      49 -82.8459      50 -82.8506
      51 -82.6028      52 -82.6519      53 -82.4182      54 -82.7936      55 -82.8138
      56 -82.4855      57 -83.0928      58 -83.6318      59 -82.5640      60 -83.7531
      61 -82.4835      62 -82.6044      63 -83.7541      64 -83.4946      65 -82.4645
      66 -82.6006      67 -82.8512      68 -82.7134      69 -82.6849      70 -82.7140
      71 -82.4847      72 -82.5050      73 -82.8457      74 -83.0934      75 -82.5845
      76 -82.7851      77 -83.5678      78 -82.4193      79 -83.4956      80 -82.6113
      81 -83.6317      82 -83.5683      83 -82.5042      84 -82.6508      85 -82.8449
      86 -82.6855      87 -82.5652      88 -82.6108      89 -82.8454      90 -82.8506
      91 -82.6038      92 -82.6515      93 -82.4173      94 -82.7934      95 -82.8137
      96 -82.4856      97 -83.0924      98 -83.6318      99 -82.5655     100 -83.7530
     101 -82.4835     102 -82.6035     103 -83.7543     104 -83.4950     105 -82.4638
     106 -82.6006     107 -82.8515     108 -82.7133     109 -82.6853     110 -82.7139
     111 -82.4851     112 -82.5033     113 -82.8459     114 -83.0930     115 -82.5846
     116 -82.7844     117 -83.5676     118 -82.4184     119 -83.4958     120 -82.6111
     121 -98.4448     122 -98.4451     123 -98.4445     124 -49.3122     125 -49.3125
     126 -49.3119     127 -71.8788     128 -71.8322     129 -71.9162     130 -71.9165
     131 -71.7629     132 -71.7623     133 -71.8793     134 -71.8320     135 -71.9164
     136 -71.9164     137 -71.7624     138 -71.7624     139 -71.8790     140 -71.8319
     141 -71.9160     142 -71.9163     143 -71.7624     144 -71.7622
```

#### The Sb-on-Ta antisite at 0

VASP's energies, step by step, were these.

```
   1 F= -.18916500E+04 E0= -.18916500E+04  d E =-.205616E-11
   1 F= -.18916377E+04 E0= -.18916377E+04  d E =-.189164E+04
   2 F= -.18916833E+04 E0= -.18916833E+04  d E =-.189168E+04
   3 F= -.18916840E+04 E0= -.18916840E+04  d E =-.189168E+04
   4 F= -.18916854E+04 E0= -.18916854E+04  d E =-.189169E+04
   5 F= -.18916841E+04 E0= -.18916841E+04  d E =-.189168E+04
   6 F= -.18916854E+04 E0= -.18916854E+04  d E =-.189169E+04
   7 F= -.18916846E+04 E0= -.18916846E+04  d E =-.189168E+04
   8 F= -.18916857E+04 E0= -.18916857E+04  d E =-.189169E+04
   1 F= -.18916857E+04 E0= -.18916857E+04  d E =-.394094E-17

  free  energy   TOTEN  =     -1891.68569148 eV
  energy  without entropy=    -1891.68569148  energy(sigma->0) =    -1891.68569148
```

The difference from the perfect cell is −1891.6857 − (−1920.5100) = 28.824 eV. So the formation energy changes by (28.824) − (28.823) = 0.00 eV. The relaxation took 24 min of wall time on 16 CPU cores.

#### The Sb-on-Bi antisite at 0

VASP's energies, step by step, were these.

```
   1 F= -.18909587E+04 E0= -.18909587E+04  d E =-.183675E-31
   1 F= -.18909544E+04 E0= -.18909544E+04  d E =-.189095E+04
   2 F= -.18909846E+04 E0= -.18909846E+04  d E =-.189098E+04
   3 F= -.18909849E+04 E0= -.18909849E+04  d E =-.189098E+04
   4 F= -.18909860E+04 E0= -.18909860E+04  d E =-.189099E+04
   5 F= -.18909852E+04 E0= -.18909852E+04  d E =-.189099E+04
   6 F= -.18909860E+04 E0= -.18909860E+04  d E =-.189099E+04
   1 F= -.18909860E+04 E0= -.18909860E+04  d E =-.244242E-32
   1 F= -.18909863E+04 E0= -.18909863E+04  d E =-.340993E-32

  free  energy   TOTEN  =     -1890.98627854 eV
  energy  without entropy=    -1890.98627854  energy(sigma->0) =    -1890.98627854
```

The difference from the perfect cell is −1890.9863 − (−1920.5100) = 29.524 eV. So the formation energy changes by (29.524) − (29.527) = 0.00 eV. The relaxation took 20 min of wall time on 16 CPU cores.

The tables and diagrams keep the smaller cell's energies, so that all the defects are treated alike.

### Equilibrium

A charge state's concentration is its sites per cm³ times exp(−E_f/kT), held below the number of sites, which a defect's charges share, and the Fermi level is where all charges cancel. Different defects don't compete for a site. Only the chosen site and its equivalents are counted. The entropy of vibrations and of spins is left out, as are clusters of defects. Free carriers follow Boltzmann's statistics in one parabolic valley, whose mass comes from the curvatures along x, y and z at the band's very edge. Those are taken from the calculation that relaxed the crystal. In a band this undercounts the states, and so the carriers, if there are several valleys, other bands near the edge, or a heavy direction between the axes. For holes the inverse masses along x, y and z are 0.005, 0.058 and 0.052, of which any under 0.02 in size counts as that, so the mass is (1² × 50.00 × 17.24 × 19.23)^(1/3) = 25.50, where the first factor is the edge's degeneracy. For electrons the inverse masses along x, y and z are 0.987, 0.924 and 0.840, so the mass is (1² × 1.01 × 1.08 × 1.19)^(1/3) = 1.09, where the first factor is the edge's degeneracy. A band then offers 2(2πmkT/h²)^(3/2) states, which at 600 K is 9.1×10²¹ cm⁻³ for holes and 8.1×10¹⁹ cm⁻³ for electrons. The temperatures are chosen to show the trend, and aren't a recipe for growth. The crystal may not survive the higher ones.

#### F-rich

|  | 450 K | 600 K | 750 K | 900 K | E_f at 600 K (eV) |
|---|---|---|---|---|---|
| Fermi level (eV) | 2.13 | 2.13 | 2.13 | 2.13 |  |
| Sb-on-Ta antisite at 0 (cm⁻³) | 1.2×10²¹ | 1.1×10²¹ | 1.1×10²¹ | 1.0×10²¹ | −0.05 |
| Sb-on-Bi antisite at 0 (cm⁻³) | 1.1×10²¹ | 1.0×10²¹ | 9.6×10²⁰ | 9.3×10²⁰ | −0.04 |
| Bi-on-Ta antisite at 0 (cm⁻³) | 9.6×10²⁰ | 9.1×10²⁰ | 8.8×10²⁰ | 8.6×10²⁰ | −0.02 |
| Ta-on-Bi antisite at 0 (cm⁻³) | 6.1×10²⁰ | 6.5×10²⁰ | 6.7×10²⁰ | 6.9×10²⁰ | 0.02 |
| Bi-on-Sb antisite at 0 (cm⁻³) | 4.9×10²⁰ | 5.6×10²⁰ | 6.0×10²⁰ | 6.2×10²⁰ | 0.03 |
| Ta-on-Sb antisite at 0 (cm⁻³) | 3.3×10²⁰ | 4.2×10²⁰ | 4.8×10²⁰ | 5.2×10²⁰ | 0.05 |
| F interstitial at 0 (cm⁻³) | 4.1×10¹² | 6.8×10¹⁴ | 1.5×10¹⁶ | 1.1×10¹⁷ | 0.79 |
| F interstitial at −1 (cm⁻³) | 4.2×10⁸ | 6.9×10¹¹ | 5.8×10¹³ | 1.1×10¹⁵ | 1.15 |
| F vacancy at +1 (cm⁻³) | 4.2×10⁸ | 6.9×10¹¹ | 5.8×10¹³ | 1.1×10¹⁵ | 1.15 |
| F vacancy at 0 (cm⁻³) | 1.8×10³ | 6.4×10⁷ | 3.5×10¹⁰ | 2.3×10¹² | 1.63 |
| F interstitial at +1 (cm⁻³) | 3.3×10² | 1.8×10⁷ | 1.3×10¹⁰ | 1.0×10¹² | 1.69 |
| F vacancy at −1 (cm⁻³) | under 1 | 2.3×10¹ | 2.4×10⁵ | 1.2×10⁸ | 2.40 |
| Ta vacancy at −1 (cm⁻³) | under 1 | under 1 | 1.9×10³ | 1.8×10⁶ | 2.66 |
| Free holes (cm⁻³) | under 1 | 1.2×10⁴ | 6.2×10⁷ | 2.0×10¹⁰ |  |
| Free electrons (cm⁻³) | 1.8×10² | 6.5×10⁶ | 3.8×10⁹ | 2.8×10¹¹ |  |
| Fermi level after cooling to 300 K (eV) | 2.25 | 2.31 | 2.34 | 2.37 |  |
| Free holes after cooling (cm⁻³) | under 1 | under 1 | under 1 | under 1 |  |
| Free electrons after cooling (cm⁻³) | under 1 | under 1 | under 1 | under 1 |  |

The neutrality was solved again 300 times, with each formation energy drawn independently from its error bar. The middle 68% of those put the Fermi level at 600 K at 2.01 to 2.22 eV and the Sb-on-Ta antisite at 0 at 1.0×10²¹ to 1.2×10²¹ cm⁻³, and after cooling gave under 1 free holes and under 1 free electrons per cm³.

When F-rich, the Sb-on-Ta antisite at 0 fills 73% of the sites equivalent to its own at 600 K, which is beyond the dilute limit, so the figures only show that such disorder is easy.

#### F-poor

|  | 450 K | 600 K | 750 K | 900 K | E_f at 600 K (eV) |
|---|---|---|---|---|---|
| Fermi level (eV) | 2.36 | 2.36 | 2.36 | 2.36 |  |
| Sb-on-Ta antisite at 0 (cm⁻³) | 1.2×10²¹ | 1.1×10²¹ | 1.0×10²¹ | 9.9×10²⁰ | −0.05 |
| Sb-on-Bi antisite at 0 (cm⁻³) | 1.1×10²¹ | 1.0×10²¹ | 9.6×10²⁰ | 9.3×10²⁰ | −0.03 |
| Bi-on-Ta antisite at 0 (cm⁻³) | 9.4×10²⁰ | 9.0×10²⁰ | 8.7×10²⁰ | 8.5×10²⁰ | −0.02 |
| Ta-on-Bi antisite at 0 (cm⁻³) | 6.3×10²⁰ | 6.6×10²⁰ | 6.8×10²⁰ | 6.9×10²⁰ | 0.01 |
| Bi-on-Sb antisite at 0 (cm⁻³) | 5.1×10²⁰ | 5.7×10²⁰ | 6.0×10²⁰ | 6.3×10²⁰ | 0.03 |
| Ta-on-Sb antisite at 0 (cm⁻³) | 3.5×10²⁰ | 4.3×10²⁰ | 4.9×10²⁰ | 5.4×10²⁰ | 0.05 |
| F interstitial at 0 (cm⁻³) | 1.1×10¹⁰ | 8.2×10¹² | 4.2×10¹⁴ | 5.9×10¹⁵ | 1.02 |
| F vacancy at +1 (cm⁻³) | 4.2×10⁸ | 6.9×10¹¹ | 5.8×10¹³ | 1.1×10¹⁵ | 1.15 |
| F interstitial at −1 (cm⁻³) | 4.2×10⁸ | 6.9×10¹¹ | 5.8×10¹³ | 1.1×10¹⁵ | 1.15 |
| F vacancy at 0 (cm⁻³) | 6.4×10⁵ | 5.3×10⁹ | 1.2×10¹² | 4.4×10¹³ | 1.40 |
| F vacancy at −1 (cm⁻³) | under 1 | 1.6×10⁵ | 2.8×10⁸ | 4.2×10¹⁰ | 1.94 |
| F interstitial at +1 (cm⁻³) | under 1 | 2.7×10³ | 1.1×10⁷ | 2.8×10⁹ | 2.15 |
| Free holes (cm⁻³) | under 1 | 1.4×10² | 1.8×10⁶ | 1.0×10⁹ |  |
| Free electrons (cm⁻³) | 6.6×10⁴ | 5.4×10⁸ | 1.3×10¹¹ | 5.3×10¹² |  |
| Fermi level after cooling to 300 K (eV) | 2.40 | 2.42 | 2.44 | 2.44 |  |
| Free holes after cooling (cm⁻³) | under 1 | under 1 | under 1 | under 1 |  |
| Free electrons after cooling (cm⁻³) | under 1 | under 1 | under 1 | under 1 |  |

The neutrality was solved again 300 times, with each formation energy drawn independently from its error bar. The middle 68% of those put the Fermi level at 600 K at 2.24 to 2.45 eV and the Sb-on-Ta antisite at 0 at 1.0×10²¹ to 1.2×10²¹ cm⁻³, and after cooling gave under 1 free holes and under 1 free electrons per cm³.

When F-poor, the Sb-on-Ta antisite at 0 fills 72% of the sites equivalent to its own at 600 K, which is beyond the dilute limit, so the figures only show that such disorder is easy.

In cooling, each kind of defect keeps the number that it had when hot, and only its charge changes.

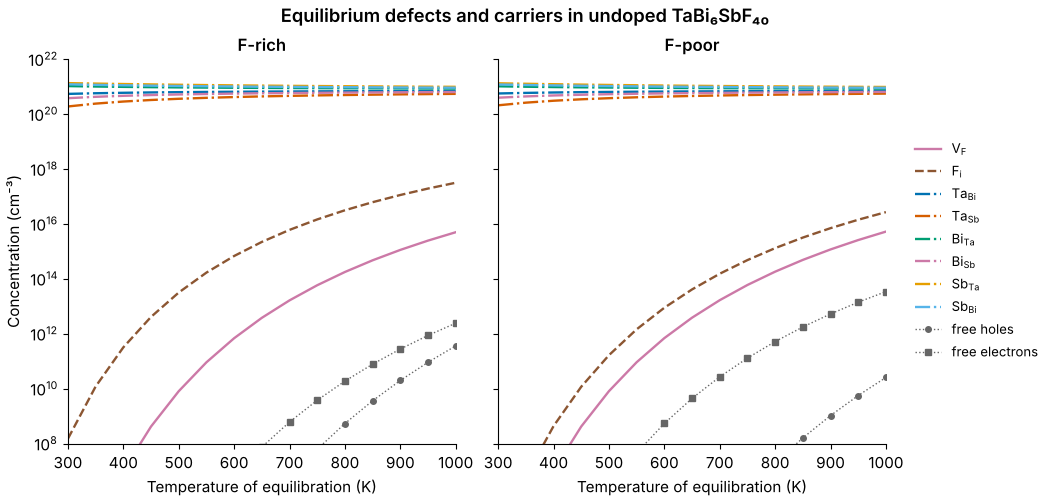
The concentrations of defects, summed over their charge states, and of carriers, if the crystal reaches equilibrium at each temperature. The formation energies and chemical potentials are those at 0 K. Two defects that compensate each other have nearly the same curve, so one can hide the other. What stays below the axis is left out.

### Limits on doping

Doping moves the Fermi level towards a band, which makes the defects of opposite sign cheaper, and it stops where one of them costs nothing. Each limit is taken at the point of the chemical potentials' region that favours it most, which a linear programme finds, and which can lie between corners. For p-type doping that is Δμ = −20.43 eV for Ta, −11.31 eV for Bi, −14.42 eV for Sb and 0.00 eV for F. For n-type doping that is Δμ = −19.28 eV for Ta, −10.17 eV for Bi, −13.28 eV for Sb and −0.23 eV for F. Even under the best conditions for p-type doping, the F vacancy at +1 costs nothing once the Fermi level falls to 0.98 eV, which is 0.98 eV short of the valence band. Even under the best conditions for n-type doping, the F interstitial at −1 costs nothing once the Fermi level rises to 3.51 eV, which is 0.18 eV short of the conduction band. This says nothing of whether a suitable dopant exists.

### Limits

The supercell has 96 atoms. In 144 atoms the energy changed by 0.00 eV for the Sb-on-Ta antisite at 0 and 0.00 eV for the Sb-on-Bi antisite at 0. Each kind was calculated on one site, from one start for each charge, except for the few that were started again, where the lowest corrected formation energy counts. Clusters and impurities are left out, so the commonest defect is only that among defects of single atoms. The diagrams, the sets and the equilibrium lack the Bi vacancy at −1, for which no run reached a usable energy. In 9 of the states that count the energy had nearly stopped falling, but a force of over 0.1 eV/Å was left. The error bars cover the k-points, the charge correction and the unfinished relaxation, and leave out the cell's size, the functional and any lower minimum that no start found. The two functionals put the valence and conduction edges 1.13 and 0.29 eV apart. A level's distance from an edge depends on the functional by at least that much, and by more for any that gives a wider gap than HSE06. A level outside the semilocal gap is in the gap only by that shift, and may really be shallow. Charges beyond those listed weren't tried. Semilocal DFT tends to bind holes too weakly. Only one of the polymorph's orderings was used, and it stands for orderings with 36% of the weight at 300 K.

Further known sources of error: forms, sites, paths or phases that the search missed.

## Dopants and hydrogen in polymorph F1 of TaBi₆SbF₄₀

### The set-up

A dopant is useful if it takes a site as an ion of another charge, and leaves its spare electron or hole in a band. For each of the crystal's ions, the ion of one charge more or less that is nearest to it in tabulated radius, from a list of common dopants, was tried where one was near enough. Hydrogen, which gets into most crystals, was put between the sites.

The supercell of 96 atoms, the settings of VASP's r²SCAN+rVV10, the formation energy and the crystal's chemical potentials are those of the native point defects. There the perfect cell's energy was −1280.2849 eV, and HSE06's band edges gave E_v = −3.459 eV and a gap of 3.69 eV.

### The dopants' chemical potentials

Each dopant is as rich as it can be without forming its pure element, or one of a few of its binaries with the crystal's elements. Unlike the crystal's own competing phases, these keep their calculated energies. Its other compounds weren't calculated, and any that form first would raise its formation energy, so these values favour dissolving it. The transition levels don't depend on that. A substitute was tried ionised and neutral, and with one more carrier if the neutral one kept its first, since two carriers together can be cheaper than one.

VASP's last line for each pure dopant is this, with the cell that it's for.

```
Ti3     1 F= -.38146896E+02 E0= -.38141711E+02  d E =-.103708E-01
W1      1 F= -.51384780E+02 E0= -.51384400E+02  d E =-.758999E-03
Zr2     1 F= -.45071006E+02 E0= -.45065775E+02  d E =-.104626E-01
O2      1 F= -.11352063E+02 E0= -.11352063E+02  d E =-.307837E-23  mag=     2.0000
H2      1 F= -.68199768E+01 E0= -.68199768E+01  d E =-.303716E-40
```

So for each atom they have −12.7139 eV for Ti, −51.3844 eV for W, −22.5329 eV for Zr, −5.6760 eV for O and −3.4100 eV for H.

For the binaries it printed these.

```
F8Ti2       1 F= -.83957070E+02 E0= -.83957070E+02  d E =-.260260E-13
Ti1F3       1 F= -.35606036E+02 E0= -.35599141E+02  d E =-.137911E-01  mag=     1.0000
W4F24       1 F= -.35152476E+03 E0= -.35152476E+03  d E =-.140741E-39
Zr4F16      1 F= -.21690929E+03 E0= -.21690929E+03  d E =-.135928E-27
O10Ta4      1 F= -.29477673E+03 E0= -.29477673E+03  d E =-.200211E-55
Bi4O8       1 F= -.29293661E+03 E0= -.29293661E+03  d E =-.113578E-12
Sb4O10      1 F= -.18090775E+03 E0= -.18090775E+03  d E =-.134227E-32
Sb4O8       1 F= -.16741259E+03 E0= -.16741259E+03  d E =-.608256E-11
Ta2H1       1 F= -.10081411E+03 E0= -.10081091E+03  d E =-.640012E-02
F2H2        1 F= -.19069991E+02 E0= -.19069991E+02  d E =-.144227E-22
```

A binary D_m X_n with a formation energy ΔH from the pure elements allows at most Δμ(D) = (ΔH − n Δμ(X))/m.

| Binary | ΔH (eV for its formula) | Most Δμ of the dopant, F-rich (eV) | Most Δμ of the dopant, F-poor (eV) |
|---|---|---|---|
| TiF₄ | −17.84 | −17.85 | −16.93 |
| TiF₃ | −14.32 | −14.32 | −13.64 |
| WF₆ | −19.36 | −19.37 | −18.00 |
| ZrF₄ | −20.27 | −20.28 | −19.36 |
| Ta₂O₅ | −22.18 | 3.73 | 3.28 |
| BiO₂ | −3.67 | 3.82 | 3.25 |
| Sb₂O₅ | −10.99 | 3.57 | 3.12 |
| SbO₂ | −4.96 | 4.73 | 4.16 |
| Ta₂H | −0.57 | 40.28 | 37.99 |
| HF | −3.27 | −3.27 | −3.04 |

The lowest limit counts, and the pure element's is 0.

| Dopant | Δμ, F-rich (eV) | Δμ, F-poor (eV) |
|---|---|---|
| Ti | −17.85, by TiF₄ | −16.93, by TiF₄ |
| W | −19.37, by WF₆ | −18.00, by WF₆ |
| Zr | −20.28, by ZrF₄ | −19.36, by ZrF₄ |
| O | 0.00, by O | 0.00, by O |
| H | −3.27, by HF | −3.04, by HF |

### Choosing each dopant's site

Each was first relaxed on every distinct site, neutral, in the potential PET-MAD, which returned these energies in eV. A star marks a relaxation that hadn't ended. An element's distinct sites are numbered, and so are the voids between the atoms, the widest first.

| Dopant | Sites |
|---|---|
| Ti-on-Sb substitute | Sb1 −469.306 |
| W-on-Sb substitute | Sb1 −475.378 |
| Ti-on-Ta substitute | Ta1 −456.665 |
| W-on-Ta substitute | Ta1 −462.803 |
| Zr-on-Bi substitute | Bi1 −474.451; Bi2 −474.407; Bi3 −474.402; Bi4 −474.315 |
| O-on-F substitute | F1 −462.930; F2 −462.863; F3 −462.242; F4 −462.333; F5 −462.522; F6 −462.429; F7 −462.303; F8 −462.322; F9 −462.500; F10 −462.309; F11 −462.073; F12 −462.430; F13 −462.501; F14 −461.784; F15 −462.157; F16 −462.868; F17 −462.245; F18 −462.790; F19 −461.832; F20 −462.130; F21 −462.436; F22 −462.466; F23 −462.148; F24 −462.463 |
| H interstitial | void 1 −468.977; void 2 −468.808; void 3 −468.957; void 4 −468.783; void 5 −468.960; void 6 −468.942; void 7 −468.932; void 8 −468.503 |

Together these 40 relaxations took 3 min of wall time on 60 CPU cores.

### The dopants, one by one

Each cell's orbitals, correction and error bar are found as for the native defects.

#### The Ti-on-Sb substitute, on site Sb1

##### Charge +1

VASP printed this energy after each step of the relaxation, in eV, and then these last iterations.

```
   1 F= -.12668496E+04 E0= -.12668401E+04  d E =-.191225E-01
   1 F= -.12668683E+04 E0= -.12668591E+04  d E =-.126687E+04
   2 F= -.12668817E+04 E0= -.12668805E+04  d E =-.126688E+04
   3 F= -.12668104E+04 E0= -.12668099E+04  d E =-.126681E+04
   4 F= -.12668879E+04 E0= -.12668879E+04  d E =-.126689E+04
   5 F= -.12672379E+04 E0= -.12672379E+04  d E =-.126724E+04
   6 F= -.12674402E+04 E0= -.12674402E+04  d E =-.126744E+04
   7 F= -.12675460E+04 E0= -.12675460E+04  d E =-.126755E+04
   8 F= -.12675922E+04 E0= -.12675922E+04  d E =-.126759E+04
   9 F= -.12676124E+04 E0= -.12676124E+04  d E =-.126761E+04
  10 F= -.12676255E+04 E0= -.12676255E+04  d E =-.126763E+04
  11 F= -.12676352E+04 E0= -.12676352E+04  d E =-.126764E+04
  12 F= -.12676430E+04 E0= -.12676430E+04  d E =-.126764E+04
  13 F= -.12676551E+04 E0= -.12676551E+04  d E =-.126766E+04
  14 F= -.12676923E+04 E0= -.12676923E+04  d E =-.126769E+04
  15 F= -.12676321E+04 E0= -.12676321E+04  d E =-.126763E+04
  16 F= -.12677266E+04 E0= -.12677266E+04  d E =-.126773E+04
  17 F= -.12677948E+04 E0= -.12677948E+04  d E =-.126779E+04
  18 F= -.12678440E+04 E0= -.12678440E+04  d E =-.126784E+04
  19 F= -.12678852E+04 E0= -.12678852E+04  d E =-.126789E+04
  20 F= -.12679152E+04 E0= -.12679152E+04  d E =-.126792E+04
  21 F= -.12679290E+04 E0= -.12679290E+04  d E =-.126793E+04
  22 F= -.12679411E+04 E0= -.12679411E+04  d E =-.126794E+04
  23 F= -.12679470E+04 E0= -.12679470E+04  d E =-.126795E+04
  24 F= -.12679501E+04 E0= -.12679501E+04  d E =-.126795E+04
  25 F= -.12679521E+04 E0= -.12679521E+04  d E =-.126795E+04
   1 F= -.12679529E+04 E0= -.12679529E+04  d E =-.246535E-47

       N       E                     dE             d eps       ncg     rms          rms(c)
...
DAV:   5    -0.126795371880E+04    0.58331E-02   -0.59696E-02   704   0.601E-01    0.259E-01
DAV:   6    -0.126795374803E+04   -0.29229E-04   -0.12694E-02   832   0.273E-01    0.183E-01
DAV:   7    -0.126795309099E+04    0.65704E-03   -0.42957E-03   844   0.222E-01    0.111E-01
DAV:   8    -0.126795309728E+04   -0.62856E-05   -0.37528E-03   744   0.181E-01    0.107E-01
DAV:   9    -0.126795290237E+04    0.19491E-03   -0.91595E-04   616   0.111E-01    0.573E-02
DAV:  10    -0.126795293415E+04   -0.31787E-04   -0.82049E-04   580   0.731E-02
   1 F= -.12679529E+04 E0= -.12679529E+04  d E =-.246535E-47

  free  energy   TOTEN  =     -1267.95293415 eV
  energy  without entropy=    -1267.95293415  energy(sigma->0) =    -1267.95293415
```

It has 2 holes more than the nominal charges would give. It started from the neutral state's atoms. In 27 steps F fell by 1.10 eV, E0 ended at −1267.9529 eV, and the largest force ended at 0.134 eV/Å. Its electrons are even in number, and this run had no unpaired spins. The relaxation and the second sampling of k took 70 min of wall time on 16 CPU cores.

Its atoms are F 1 to 80, Ti 81, Sb 82, Ta 83 to 84 and Bi 85 to 96. These are the relaxed atoms nearest to the defect, and any others that moved far.

| Atom | From the defect (Å) | Offset x, y, z (Å) | Moved (Å) |
|---|---|---|---|
| Ti81 (the defect's) | 0.00 | 0.00 0.00 0.00 | 1.34 |
| F13 | 1.74 | 1.35 1.07 0.18 | 0.66 |
| F75 | 1.74 | −0.58 0.45 −1.58 | 0.68 |
| F60 | 1.90 | −1.41 0.70 1.06 | 0.35 |
| F63 | 1.90 | 0.57 −1.10 1.44 | 0.42 |
| F30 | 2.13 | 1.39 −1.16 −1.12 | 0.56 |
| F54 | 2.14 | −1.36 −1.62 −0.27 | 0.51 |
| F38 | 3.12 | −0.30 3.10 0.14 | 0.25 |
| F66 | 3.26 | 0.25 2.92 1.43 | 1.62 |
| F77 | 3.49 | −0.49 −2.17 −2.69 | 0.31 |
| F68 | 3.53 | −2.66 1.93 −1.29 | 0.09 |
| F5 | 3.54 | 0.64 −3.47 0.25 | 0.30 |
| F25 | 3.58 | 0.94 2.36 −2.52 | 0.08 |
| F42 | 3.74 | −2.73 −0.64 −2.48 | 0.12 |
| Bi94 | 3.89 | 1.42 −3.01 2.01 | 0.37 |
| F1 | 4.08 | −0.66 −3.04 2.64 | 0.34 |
| F15 | 4.69 | −2.86 −3.53 1.14 | 0.43 |
| F62 | 5.75 | 1.49 −4.87 2.67 | 0.33 |

These pairs are much closer than any of their kind in the perfect crystal: F–F at 1.42 Å.

VASP's levels round the last filled one were these, in eV.

```
 k-point     1 :       0.2300    0.2700    0.2080
  band No.  band energies     occupation
    323      -2.4300      2.00000
    324      -2.4125      2.00000
    325      -2.3862      2.00000
    326      -2.3642      2.00000
    327      -2.3047      2.00000
    328      -2.1547      2.00000
    329      -0.1914      0.00000
    330       0.1673      0.00000
    331       0.2853      0.00000
    332       0.4180      0.00000
    333       0.5015      0.00000
    334       0.7878      0.00000
```

The mean potential at the atoms differs from the perfect cell's so that +0.162 eV is added to each, and the perfect cell's highest filled level, −2.340 eV, is taken away. The shares are from VASP's projections on the atoms.

| Band | Level (eV) | Filling | Atoms spanned | Largest shares |
|---|---|---|---|---|
| 325 | 0.12 | 1.00 | 9 | F4 24%, F51 17%, F59 10% |
| 326 | 0.14 | 1.00 | 9.4 | F53 27%, F61 10%, F35 8% |
| 327 | 0.20 | 1.00 | 3.8 | F66 37%, F38 34%, F48 8% |
| 328 | 0.35 | 1.00 | 3.5 | F66 42%, F38 29%, F22 15% |
| 329 | 2.31 | 0.00 | 14.1 | Bi86 16%, Bi95 12%, F36 7% |

VASP's potentials at the atoms were these, in eV.

```
       1 -83.4525       2 -83.6020       3 -82.5233       4 -82.6092       5 -82.5548
       6 -82.7466       7 -83.0373       8 -82.8107       9 -82.8578      10 -82.9601
      11 -82.5639      12 -82.6415      13 -83.2622      14 -82.8093      15 -82.7570
      16 -82.4619      17 -83.1371      18 -83.7196      19 -83.1655      20 -83.7220
      21 -82.5201      22 -82.6114      23 -83.8856      24 -83.5260      25 -82.6133
      26 -82.6273      27 -82.8582      28 -82.7433      29 -82.9906      30 -83.8717
      31 -83.0842      32 -83.1628      33 -82.8100      34 -83.3295      35 -82.6168
      36 -83.0064      37 -83.5861      38 -84.7861      39 -83.5501      40 -82.6555
      41 -83.6516      42 -83.8341      43 -82.6081      44 -82.6374      45 -82.7905
      46 -82.8125      47 -82.5734      48 -82.6226      49 -82.9958      50 -82.8854
      51 -82.4983      52 -82.7818      53 -82.3459      54 -83.8398      55 -82.9153
      56 -82.6116      57 -83.1095      58 -83.7082      59 -82.5531      60 -83.7884
      61 -82.5579      62 -82.7738      63 -83.7793      64 -83.5244      65 -82.4690
      66 -84.7088      67 -82.7111      68 -82.8152      69 -82.7232      70 -82.7322
      71 -82.5094      72 -82.5018      73 -82.9159      74 -83.1114      75 -83.2962
      76 -82.7677      77 -84.1220      78 -82.6155      79 -83.8564      80 -82.6233
      81 -63.1484      82 -98.4619      83 -49.4175      84 -49.3294      85 -71.9329
      86 -72.3476      87 -71.8740      88 -71.8844      89 -71.7488      90 -71.7711
      91 -71.8285      92 -71.8072      93 -71.9770      94 -71.7902      95 -72.3683
      96 -71.8631
```

The point-charge model gives +0.288 eV for the images. Beyond 4.75 Å the 64 far atoms' potentials differ from the model's by +0.168 V, with a scatter of 0.140 V. So E_corr = 0.288 − (+1)(0.168) = +0.119 eV.

E_defect − E_perfect = −1267.9529 − (−1280.2849) = 12.332 eV.

With the second sampling of k the same atoms gave this.

```
   1 F= -.12679374E+04 E0= -.12679374E+04  d E =-.420704E-12
```

There the difference is −1267.9374 − (−1280.2689) = 12.332 eV. The error bar is √(0.000² + 0.140² + 0.006²), which is rounded to 0.14 eV.

Against the pure elements, with E_F = 0, E_f = 12.332 + (0.119) + (−25.543) − (−12.714) + (+1)(−3.459) = −3.84 ± 0.14 eV. It becomes −3.84 + (−14.42) − (−17.85) = −0.41 eV when F-rich and −3.84 + (−13.28) − (−16.93) = −0.19 eV when F-poor.

##### Charge +1, another start, with two parallel spins

VASP printed this energy after each step of the relaxation, in eV, and then these last iterations.

```
   1 F= -.12675438E+04 E0= -.12675363E+04  d E =-.150209E-01  mag=     2.0000
   1 F= -.12675474E+04 E0= -.12675413E+04  d E =-.126755E+04  mag=     2.0000
   2 F= -.12663363E+04 E0= -.12663324E+04  d E =-.126634E+04  mag=     2.0000
   3 F= -.12674963E+04 E0= -.12674907E+04  d E =-.126750E+04  mag=     2.0000
   4 F= -.12675333E+04 E0= -.12675276E+04  d E =-.126753E+04  mag=     2.0000
   5 F= -.12675041E+04 E0= -.12674984E+04  d E =-.126750E+04  mag=     2.0000
   6 F= -.12672482E+04 E0= -.12672426E+04  d E =-.126725E+04  mag=     2.0000
   7 F= -.12674912E+04 E0= -.12674857E+04  d E =-.126749E+04  mag=     2.0000
   8 F= -.12675148E+04 E0= -.12675091E+04  d E =-.126751E+04  mag=     2.0000
   9 F= -.12669740E+04 E0= -.12669674E+04  d E =-.126697E+04  mag=     2.0000
  10 F= -.12674918E+04 E0= -.12674856E+04  d E =-.126749E+04  mag=     2.0000
  11 F= -.12675294E+04 E0= -.12675235E+04  d E =-.126753E+04  mag=     2.0000
  12 F= -.12675298E+04 E0= -.12675240E+04  d E =-.126753E+04  mag=     2.0000
   1 F= -.12675330E+04 E0= -.12675273E+04  d E =-.114426E-01  mag=     2.0000

       N       E                     dE             d eps       ncg     rms          rms(c)
DAV:   1    -0.126753430860E+04   -0.12675E+04   -0.14685E-02   752   0.285E-01    0.115E+00
DAV:   2    -0.126753352804E+04    0.78055E-03   -0.19606E-03   760   0.915E-02    0.102E+00
DAV:   3    -0.126753300749E+04    0.52056E-03   -0.12822E-03   704   0.445E-02
   1 F= -.12675330E+04 E0= -.12675273E+04  d E =-.114426E-01  mag=     2.0000

  free  energy   TOTEN  =     -1267.53300749 eV
  energy  without entropy=    -1267.52156487  energy(sigma->0) =    -1267.52728618
```

It started from the neutral state's atoms. In 14 steps F fell by −0.01 eV, E0 ended at −1267.5273 eV, and the largest force ended at 0.200 eV/Å. The cell's moment was held at 2.00 μB. The relaxation and the second sampling of k took 134 min of wall time on 16 CPU cores.

Its atoms are F 1 to 80, Ti 81, Sb 82, Ta 83 to 84 and Bi 85 to 96. These are the relaxed atoms nearest to the defect, and any others that moved far or hold much spin, with the moments that VASP found in their spheres.

| Atom | From the defect (Å) | Offset x, y, z (Å) | Moved (Å) | Moment (μB) |
|---|---|---|---|---|
| Ti81 (the defect's) | 0.00 | 0.00 0.00 0.00 | 0.27 | −0.04 |
| F75 | 1.74 | −0.64 −0.43 −1.56 | 0.14 | 0.00 |
| F13 | 1.75 | 1.69 0.26 −0.38 | 0.11 | 0.00 |
| F63 | 1.91 | 0.27 −1.69 0.83 | 0.13 | 0.00 |
| F38 | 1.92 | −0.48 1.86 −0.04 | 0.41 | 0.45 |
| F66 | 1.99 | 0.18 1.08 1.66 | 0.41 | 0.50 |
| F60 | 2.09 | −1.94 −0.24 0.74 | 0.08 | 0.00 |
| F30 | 3.16 | 1.59 −2.09 −1.76 | 0.04 | 0.00 |
| F51 | 3.38 | 2.64 −0.79 1.96 | 0.03 | 0.01 |
| F25 | 3.42 | 0.67 1.45 −3.02 | 0.04 | 0.00 |
| F54 | 3.43 | −2.04 −2.69 −0.61 | 0.05 | 0.00 |
| F68 | 3.57 | −2.94 0.97 −1.77 | 0.02 | 0.01 |
| F15 | 3.72 | 1.90 3.15 0.54 | 0.09 | 0.00 |
| F16 | 3.72 | −1.09 −1.24 3.33 | 0.06 | 0.00 |

These pairs are much closer than any of their kind in the perfect crystal: F–F at 1.98 Å.

VASP's levels round the last filled one were these, in eV.

```
 spin component 1
 k-point     1 :       0.2300    0.2700    0.2080
  band No.  band energies     occupation
    324      -2.5877      1.00000
    325      -2.5768      1.00000
    326      -2.5724      1.00000
    327      -2.5669      1.00000
    328      -2.5613      1.00000
    329      -2.5483      1.00000
    330       0.0242      0.00000
    331       0.1923      0.00000
    332       0.2580      0.00000
    333       0.3720      0.00000
    334       0.7196      0.00000
    335       0.7866      0.00000
 spin component 2
 k-point     1 :       0.2300    0.2700    0.2080
  band No.  band energies     occupation
    322      -2.5300      0.99999
    323      -2.5226      0.99990
    324      -2.5105      0.99782
    325      -2.5062      0.99462
    326      -2.4918      0.93701
    327      -2.4802      0.76115
    328      -2.4631      0.30952
    329      -0.6539      0.00000
    330       0.0367      0.00000
    331       0.2043      0.00000
    332       0.2696      0.00000
    333       0.3833      0.00000
```

The mean potential at the atoms differs from the perfect cell's so that +0.167 eV is added to each, and the perfect cell's highest filled level, −2.340 eV, is taken away. The shares are from VASP's projections on the atoms.

| Spin | Band | Level (eV) | Filling | Atoms spanned | Largest shares |
|---|---|---|---|---|---|
| up | 329 | −0.04 | 1.00 | 23.7 | F71 9%, F43 8%, F80 8% |
| up | 330 | 2.53 | 0.00 | 30.3 | Bi85 9%, Bi87 6%, Bi88 6% |
| down | 327 | 0.03 | 0.76 | 29.9 | F52 7%, F47 6%, F43 6% |
| down | 328 | 0.04 | 0.31 | 23.9 | F11 10%, F61 10%, F72 7% |
| down | 329 | 1.85 | 0.00 | 2.1 | F66 52%, F38 46% |

The orbital that holds the hole, or part of it, spans 29.9 atoms and lies near the valence band's edge, so the hole has gone to the band. Another start for this charge left no carrier in a band, and that one counts as the defect's own state. Its cell's energy is 0.43 eV lower than this.

##### Charge 0

VASP printed this energy after each step of the relaxation, in eV, and then these last iterations.

```
   1 F= -.12684307E+04 E0= -.12684277E+04  d E =-.591938E-02  mag=     1.0000
   1 F= -.12693475E+04 E0= -.12693460E+04  d E =-.126935E+04  mag=     1.0000
   2 F= -.12694240E+04 E0= -.12694215E+04  d E =-.126942E+04  mag=     0.9999
   3 F= -.12695483E+04 E0= -.12695464E+04  d E =-.126955E+04  mag=     1.0000
   4 F= -.12695838E+04 E0= -.12695832E+04  d E =-.126958E+04  mag=     1.0000
   5 F= -.12696603E+04 E0= -.12696603E+04  d E =-.126966E+04  mag=     1.0000
   6 F= -.12697233E+04 E0= -.12697233E+04  d E =-.126972E+04  mag=     1.0000
   7 F= -.12697898E+04 E0= -.12697898E+04  d E =-.126979E+04  mag=     1.0000
   8 F= -.12698251E+04 E0= -.12698251E+04  d E =-.126983E+04  mag=     1.0000
   9 F= -.12699031E+04 E0= -.12699031E+04  d E =-.126990E+04  mag=     1.0000
  10 F= -.12698767E+04 E0= -.12698767E+04  d E =-.126988E+04  mag=     1.0000
  11 F= -.12699721E+04 E0= -.12699721E+04  d E =-.126997E+04  mag=     1.0000
  12 F= -.12699872E+04 E0= -.12699872E+04  d E =-.126999E+04  mag=     1.0000
  13 F= -.12700036E+04 E0= -.12700036E+04  d E =-.127000E+04  mag=     1.0000
  14 F= -.12700113E+04 E0= -.12700113E+04  d E =-.127001E+04  mag=     1.0000
  15 F= -.12700178E+04 E0= -.12700178E+04  d E =-.127002E+04  mag=     1.0000
  16 F= -.12700196E+04 E0= -.12700196E+04  d E =-.127002E+04  mag=     1.0000
  17 F= -.12700179E+04 E0= -.12700179E+04  d E =-.127002E+04  mag=     1.0000
  18 F= -.12700187E+04 E0= -.12700187E+04  d E =-.127002E+04  mag=     1.0000
  19 F= -.12699944E+04 E0= -.12699944E+04  d E =-.126999E+04  mag=     1.0000
  20 F= -.12700211E+04 E0= -.12700211E+04  d E =-.127002E+04  mag=     1.0000
  21 F= -.12700085E+04 E0= -.12700085E+04  d E =-.127001E+04  mag=     1.0000
  22 F= -.12700223E+04 E0= -.12700223E+04  d E =-.127002E+04  mag=     1.0000
   1 F= -.12700233E+04 E0= -.12700233E+04  d E =-.383992E-20  mag=     1.0000

       N       E                     dE             d eps       ncg     rms          rms(c)
DAV:   1    -0.127002328035E+04   -0.12700E+04   -0.26211E-04   720   0.367E-02    0.323E-02
DAV:   2    -0.127002328421E+04   -0.38544E-05   -0.50372E-05   688   0.145E-02    0.310E-02
DAV:   3    -0.127002328617E+04   -0.19608E-05   -0.15019E-05   688   0.730E-03
   1 F= -.12700233E+04 E0= -.12700233E+04  d E =-.383992E-20  mag=     1.0000

  free  energy   TOTEN  =     -1270.02328617 eV
  energy  without entropy=    -1270.02328617  energy(sigma->0) =    -1270.02328617
```

It has 1 hole more than the nominal charges would give. It started from PET-MAD's structure, with the bonds round one or two ions bent to hold the extra charge, slightly shaken. In 24 steps F fell by 1.59 eV, E0 ended at −1270.0233 eV, and the largest force ended at 0.062 eV/Å. The cell's moment is 1.00 μB. The relaxation and the second sampling of k took 108 min of wall time on 16 CPU cores.

Its atoms are F 1 to 80, Ti 81, Sb 82, Ta 83 to 84 and Bi 85 to 96. These are the relaxed atoms nearest to the defect, and any others that moved far or hold much spin, with the moments that VASP found in their spheres.

| Atom | From the defect (Å) | Offset x, y, z (Å) | Moved (Å) | Moment (μB) |
|---|---|---|---|---|
| Ti81 (the defect's) | 0.00 | 0.00 0.00 0.00 | 0.31 | −0.04 |
| F13 | 1.75 | 1.69 0.25 −0.39 | 0.17 | 0.00 |
| F75 | 1.75 | −0.63 −0.42 −1.58 | 0.15 | 0.00 |
| F38 | 1.90 | −0.43 1.85 0.04 | 0.45 | 0.42 |
| F63 | 1.91 | 0.29 −1.69 0.85 | 0.12 | 0.00 |
| F66 | 2.01 | 0.23 1.02 1.72 | 0.31 | 0.53 |
| F60 | 2.07 | −1.91 −0.21 0.76 | 0.08 | 0.00 |
| F30 | 3.14 | 1.62 −2.07 −1.72 | 0.05 | 0.00 |
| F54 | 3.35 | −1.98 −2.64 −0.58 | 0.08 | 0.00 |
| F25 | 3.39 | 0.72 1.49 −2.96 | 0.03 | 0.00 |
| F51 | 3.41 | 2.67 −0.73 1.98 | 0.03 | 0.00 |
| F68 | 3.52 | −2.90 1.02 −1.72 | 0.02 | 0.00 |
| F16 | 3.76 | −1.03 −1.20 3.40 | 0.06 | 0.00 |
| F15 | 3.78 | 1.94 3.19 0.58 | 0.10 | 0.00 |

These pairs are much closer than any of their kind in the perfect crystal: F–F at 1.99 Å.

VASP's levels round the last filled one were these, in eV.

```
 spin component 1
 k-point     1 :       0.2300    0.2700    0.2080
  band No.  band energies     occupation
    324      -2.5025      1.00000
    325      -2.4901      1.00000
    326      -2.4730      1.00000
    327      -2.4416      1.00000
    328      -2.4263      1.00000
    329      -2.3999      1.00000
    330       0.0612      0.00000
    331       0.2381      0.00000
    332       0.3014      0.00000
    333       0.4166      0.00000
    334       0.7462      0.00000
    335       0.8554      0.00000
 spin component 2
 k-point     1 :       0.2300    0.2700    0.2080
  band No.  band energies     occupation
    323      -2.5018      1.00000
    324      -2.4888      1.00000
    325      -2.4725      1.00000
    326      -2.4400      1.00000
    327      -2.4257      1.00000
    328      -2.3993      1.00000
    329      -0.7218      0.00000
    330       0.0630      0.00000
    331       0.2389      0.00000
    332       0.3023      0.00000
    333       0.4174      0.00000
    334       0.7466      0.00000
```

The mean potential at the atoms differs from the perfect cell's so that +0.122 eV is added to each, and the perfect cell's highest filled level, −2.340 eV, is taken away. The shares are from VASP's projections on the atoms.

| Spin | Band | Level (eV) | Filling | Atoms spanned | Largest shares |
|---|---|---|---|---|---|
| up | 329 | 0.06 | 1.00 | 5.9 | F11 37%, F10 9%, F53 9% |
| up | 330 | 2.52 | 0.00 | 29 | Bi85 9%, Bi87 8%, Bi88 6% |
| down | 328 | 0.06 | 1.00 | 5.9 | F11 37%, F10 9%, F53 9% |
| down | 329 | 1.74 | 0.00 | 2.1 | F66 55%, F38 43% |

E_defect − E_perfect = −1270.0233 − (−1280.2849) = 10.262 eV.

With the second sampling of k the same atoms gave this.

```
   1 F= -.12700073E+04 E0= -.12700073E+04  d E =-.881137E-23  mag=     1.0000
```

There the difference is −1270.0073 − (−1280.2689) = 10.262 eV. The error bar is √(0.000² + 0.002²), which is rounded to 0.01 eV.

Against the pure elements, with E_F = 0, E_f = 10.262 + (−25.543) − (−12.714) = −2.57 ± 0.01 eV. It becomes −2.57 + (−14.42) − (−17.85) = 0.86 eV when F-rich and −2.57 + (−13.28) − (−16.93) = 1.08 eV when F-poor.

##### Charge −1

VASP printed this energy after each step of the relaxation, in eV, and then these last iterations.

```
   1 F= -.12708652E+04 E0= -.12708652E+04  d E =-.834156E-53
   1 F= -.12712256E+04 E0= -.12712256E+04  d E =-.127123E+04
   2 F= -.12715374E+04 E0= -.12715374E+04  d E =-.127154E+04
   3 F= -.12715993E+04 E0= -.12715993E+04  d E =-.127160E+04
   4 F= -.12716341E+04 E0= -.12716341E+04  d E =-.127163E+04
   5 F= -.12716413E+04 E0= -.12716413E+04  d E =-.127164E+04
   6 F= -.12716461E+04 E0= -.12716461E+04  d E =-.127165E+04
   7 F= -.12716474E+04 E0= -.12716474E+04  d E =-.127165E+04
   8 F= -.12716484E+04 E0= -.12716484E+04  d E =-.127165E+04
   9 F= -.12716487E+04 E0= -.12716487E+04  d E =-.127165E+04
   1 F= -.12716487E+04 E0= -.12716487E+04  d E =-.521123E-11
   1 F= -.12716486E+04 E0= -.12716486E+04  d E =-.995407E-53
   1 F= -.12716490E+04 E0= -.12716490E+04  d E =-.152110E-52

       N       E                     dE             d eps       ncg     rms          rms(c)
DAV:   1    -0.127167678293E+04   -0.12717E+04   -0.15443E+00   704   0.335E+00    0.881E-01
DAV:   2    -0.127166003886E+04    0.16744E-01   -0.86781E-02   696   0.774E-01    0.556E-01
DAV:   3    -0.127164928160E+04    0.10757E-01   -0.25509E-02   736   0.637E-01    0.196E-01
DAV:   4    -0.127164920244E+04    0.79163E-04   -0.10610E-02   728   0.255E-01    0.142E-01
DAV:   5    -0.127164897735E+04    0.22509E-03   -0.22802E-03   680   0.137E-01    0.480E-02
DAV:   6    -0.127164896226E+04    0.15091E-04   -0.23623E-04   408   0.469E-02
   1 F= -.12716490E+04 E0= -.12716490E+04  d E =-.152110E-52

  free  energy   TOTEN  =     -1271.64896226 eV
  energy  without entropy=    -1271.64896226  energy(sigma->0) =    -1271.64896226
```

At this charge every ion could keep its nominal one. It started from the perfect crystal's positions, slightly shaken. In 13 steps F fell by 0.78 eV, E0 ended at −1271.6490 eV, and the largest force ended at 0.028 eV/Å. Its electrons are even in number, and this run had no unpaired spins. The relaxation and the second sampling of k took 15 min of wall time on 16 CPU cores.

Its atoms are F 1 to 80, Ti 81, Sb 82, Ta 83 to 84 and Bi 85 to 96. These are the relaxed atoms nearest to the defect, and any others that moved far.

| Atom | From the defect (Å) | Offset x, y, z (Å) | Moved (Å) |
|---|---|---|---|
| Ti81 (the defect's) | 0.00 | 0.00 0.00 0.00 | 0.17 |
| F13 | 1.78 | 1.73 0.08 −0.39 | 0.13 |
| F38 | 1.78 | −0.59 1.63 −0.39 | 0.13 |
| F75 | 1.81 | −0.58 −0.87 −1.48 | 0.15 |
| F66 | 1.82 | 0.17 0.25 1.80 | 0.14 |
| F60 | 2.19 | −2.02 −0.54 0.66 | 0.08 |
| F63 | 2.19 | 0.28 −2.07 0.65 | 0.07 |
| F25 | 3.35 | 0.74 1.10 −3.08 | 0.05 |
| F15 | 3.35 | 1.85 2.76 0.43 | 0.05 |
| F68 | 3.49 | −2.90 0.64 −1.83 | 0.05 |
| F30 | 3.49 | 1.70 −2.44 −1.83 | 0.05 |
| F51 | 3.51 | 2.70 −1.19 1.90 | 0.07 |
| F22 | 3.51 | −2.13 2.04 1.91 | 0.07 |
| F54 | 3.74 | −2.04 −3.06 −0.64 | 0.04 |

VASP's levels round the last filled one were these, in eV.

```
 k-point     1 :       0.2300    0.2700    0.2080
  band No.  band energies     occupation
    324      -2.2454      2.00000
    325      -2.1572      2.00000
    326      -1.8779      2.00000
    327      -1.8324      2.00000
    328      -1.6911      2.00000
    329      -1.6788      2.00000
    330      -0.0180      0.00000
    331       0.1691      0.00000
    332       0.2094      0.00000
    333       0.4845      0.00000
    334       0.6579      0.00000
    335       0.7781      0.00000
```

The mean potential at the atoms differs from the perfect cell's so that +0.092 eV is added to each, and the perfect cell's highest filled level, −2.340 eV, is taken away. The shares are from VASP's projections on the atoms.

| Band | Level (eV) | Filling | Atoms spanned | Largest shares |
|---|---|---|---|---|
| 324 | 0.19 | 1.00 | 5.4 | F75 29%, F66 28%, Ti81 9% |
| 325 | 0.28 | 1.00 | 3.3 | F13 39%, F38 39%, F63 3% |
| 326 | 0.55 | 1.00 | 2.9 | F66 48%, F75 35% |
| 327 | 0.60 | 1.00 | 2.9 | F75 42%, F66 40%, F38 3% |
| 328 | 0.74 | 1.00 | 4 | F75 38%, F66 26%, F38 15% |
| 329 | 0.75 | 1.00 | 4.5 | F66 31%, F75 27%, F13 19% |
| 330 | 2.41 | 0.00 | 28.1 | Bi85 9%, Bi87 7%, Bi88 7% |

VASP's potentials at the atoms were these, in eV.

```
       1 -83.5592       2 -83.8459       3 -82.7534       4 -82.4411       5 -82.5424
       6 -82.9328       7 -82.7722       8 -82.7477       9 -83.0626      10 -82.5436
      11 -82.4268      12 -82.8576      13 -81.9364      14 -83.0749      15 -82.8651
      16 -82.7481      17 -83.3643      18 -83.5582      19 -82.7713      20 -83.9281
      21 -82.7215      22 -82.8222      23 -83.9304      24 -83.6910      25 -82.7117
      26 -82.8056      27 -83.0277      28 -82.9557      29 -82.9059      30 -82.9599
      31 -82.7235      32 -82.7386      33 -82.9006      34 -83.3629      35 -82.7830
      36 -82.9848      37 -83.8473      38 -81.9397      39 -83.6959      40 -82.7498
      41 -83.8250      42 -83.8121      43 -82.7391      44 -82.8634      45 -83.0686
      46 -82.9057      47 -82.8537      48 -82.7147      49 -82.5511      50 -83.0264
      51 -82.8214      52 -82.4490      53 -82.5660      54 -83.0021      55 -83.0060
      56 -82.7353      57 -83.3594      58 -83.8221      59 -82.8506      60 -82.8064
      61 -82.7295      62 -82.4158      63 -82.8009      64 -83.7659      65 -82.6863
      66 -81.3815      67 -82.5398      68 -82.9639      69 -82.9328      70 -82.9622
      71 -82.7221      72 -82.7557      73 -82.9876      74 -83.3591      75 -81.3815
      76 -83.0736      77 -83.8089      78 -82.5603      79 -83.7667      80 -82.7158
      81 -61.3943      82 -98.6315      83 -49.5773      84 -49.5389      85 -72.0574
      86 -72.0623      87 -72.1419      88 -72.1447      89 -72.0287      90 -72.0260
      91 -71.9427      92 -72.1393      93 -71.6152      94 -71.6079      95 -72.0197
      96 -72.0228
```

The point-charge model gives +0.288 eV for the images. Beyond 4.75 Å the 52 far atoms' potentials differ from the model's by +0.101 V, with a scatter of 0.090 V. So E_corr = 0.288 − (−1)(0.101) = +0.389 eV.

E_defect − E_perfect = −1271.6490 − (−1280.2849) = 8.636 eV.

With the second sampling of k the same atoms gave this.

```
   1 F= -.12716327E+04 E0= -.12716327E+04  d E =-.117943E-25
```

There the difference is −1271.6327 − (−1280.2689) = 8.636 eV. The error bar is √(0.000² + 0.090² + 0.001²), which is rounded to 0.09 eV.

Against the pure elements, with E_F = 0, E_f = 8.636 + (0.389) + (−25.543) − (−12.714) + (−1)(−3.459) = −0.35 ± 0.09 eV. It becomes −0.35 + (−14.42) − (−17.85) = 3.08 eV when F-rich and −0.35 + (−13.28) − (−16.93) = 3.31 eV when F-poor.

##### Its transition levels

Its lowest states cross where E_F = (−2.57 − (−3.84))/1 = 1.27 eV, from +1 to 0 and E_F = (−0.35 − (−2.57))/1 = 2.22 eV, from 0 to −1.

#### The W-on-Sb substitute, on site Sb1

##### Charge +1

VASP printed this energy after each step of the relaxation, in eV, and then these last iterations.

```
   1 F= -.13079926E+04 E0= -.13079926E+04  d E =-.183009E-11
   1 F= -.13078061E+04 E0= -.13078061E+04  d E =-.130781E+04
   2 F= -.13086456E+04 E0= -.13086456E+04  d E =-.130865E+04
   3 F= -.13088280E+04 E0= -.13088280E+04  d E =-.130883E+04
   4 F= -.13088894E+04 E0= -.13088894E+04  d E =-.130889E+04
   5 F= -.13089083E+04 E0= -.13089083E+04  d E =-.130891E+04
   6 F= -.13089136E+04 E0= -.13089136E+04  d E =-.130891E+04
   7 F= -.13089154E+04 E0= -.13089154E+04  d E =-.130892E+04
   8 F= -.13089163E+04 E0= -.13089163E+04  d E =-.130892E+04
   9 F= -.13089169E+04 E0= -.13089169E+04  d E =-.130892E+04
  10 F= -.13089170E+04 E0= -.13089170E+04  d E =-.130892E+04
  11 F= -.13089171E+04 E0= -.13089171E+04  d E =-.130892E+04
   1 F= -.13089172E+04 E0= -.13089172E+04  d E =-.195469E-25
   1 F= -.13087753E+04 E0= -.13087753E+04  d E =-.335677E-12
   1 F= -.13089172E+04 E0= -.13089172E+04  d E =-.202651E-24

       N       E                     dE             d eps       ncg     rms          rms(c)
...
DAV:   8    -0.130892090887E+04    0.92995E-02   -0.74121E-02   856   0.109E+00    0.390E-01
DAV:   9    -0.130891884492E+04    0.20639E-02   -0.25765E-02   872   0.520E-01    0.239E-01
DAV:  10    -0.130891824066E+04    0.60427E-03   -0.68012E-03   720   0.211E-01    0.134E-01
DAV:  11    -0.130891748460E+04    0.75605E-03   -0.13027E-03   680   0.204E-01    0.703E-02
DAV:  12    -0.130891705913E+04    0.42548E-03   -0.19878E-03   752   0.231E-01    0.432E-02
DAV:  13    -0.130891715399E+04   -0.94859E-04   -0.14309E-03   656   0.994E-02
   1 F= -.13089172E+04 E0= -.13089172E+04  d E =-.202651E-24

  free  energy   TOTEN  =     -1308.91715399 eV
  energy  without entropy=    -1308.91715399  energy(sigma->0) =    -1308.91715399
```

At this charge every ion could keep its nominal one. It started from the perfect crystal's positions, slightly shaken. In 15 steps F fell by 0.92 eV, E0 ended at −1308.9171 eV, and the largest force ended at 0.024 eV/Å. Its electrons are even in number, and this run had no unpaired spins. The relaxation and the second sampling of k took 23 min of wall time on 16 CPU cores.

Its atoms are F 1 to 80, Sb 81, Ta 82 to 83, W 84 and Bi 85 to 96. These are the relaxed atoms nearest to the defect, and any others that moved far.

| Atom | From the defect (Å) | Offset x, y, z (Å) | Moved (Å) |
|---|---|---|---|
| W84 (the defect's) | 0.00 | 0.00 0.00 0.00 | 0.06 |
| F38 | 1.80 | −0.47 1.66 −0.52 | 0.13 |
| F13 | 1.80 | 1.71 0.20 −0.52 | 0.13 |
| F75 | 1.82 | −0.50 −0.75 −1.59 | 0.02 |
| F66 | 1.83 | 0.37 0.56 1.70 | 0.11 |
| F63 | 1.92 | 0.39 −1.78 0.61 | 0.08 |
| F60 | 1.92 | −1.79 −0.32 0.60 | 0.08 |
| F25 | 3.36 | 0.79 1.17 −3.05 | 0.08 |
| F68 | 3.41 | −2.75 0.75 −1.86 | 0.06 |
| F30 | 3.41 | 1.75 −2.26 −1.86 | 0.06 |
| F51 | 3.42 | 2.77 −0.88 1.80 | 0.13 |
| F22 | 3.42 | −1.87 2.22 1.80 | 0.13 |
| F54 | 3.52 | −1.92 −2.87 −0.70 | 0.06 |
| F15 | 3.60 | 1.97 2.96 0.53 | 0.03 |

VASP's levels round the last filled one were these, in eV.

```
 k-point     1 :       0.2300    0.2700    0.2080
  band No.  band energies     occupation
    321      -2.4200      2.00000
    322      -2.4096      2.00000
    323      -2.3747      2.00000
    324      -2.3662      2.00000
    325      -2.3409      2.00000
    326      -2.3324      2.00000
    327       0.0251      0.00000
    328       0.1407      0.00000
    329       0.4380      0.00000
    330       0.4754      0.00000
    331       0.5058      0.00000
    332       0.8252      0.00000
```

The mean potential at the atoms differs from the perfect cell's so that +0.127 eV is added to each, and the perfect cell's highest filled level, −2.340 eV, is taken away. The shares are from VASP's projections on the atoms.

| Band | Level (eV) | Filling | Atoms spanned | Largest shares |
|---|---|---|---|---|
| 324 | 0.10 | 1.00 | 15.7 | F71 13%, F21 11%, F43 11% |
| 325 | 0.13 | 1.00 | 15.2 | F61 11%, F3 10%, F31 10% |
| 326 | 0.13 | 1.00 | 15.8 | F61 11%, F31 11%, F72 10% |
| 327 | 2.49 | 0.00 | 21.7 | Bi91 9%, Bi93 9%, Bi94 8% |

VASP's potentials at the atoms were these, in eV.

```
       1 -83.7517       2 -83.4981       3 -82.4483       4 -82.8456       5 -83.0440
       6 -82.6421       7 -82.5622       8 -82.7110       9 -82.8436      10 -83.0503
      11 -82.9420      12 -82.6594      13 -84.7610      14 -82.7154      15 -82.8690
      16 -82.3972      17 -83.0938      18 -83.7519      19 -82.5624      20 -83.8468
      21 -82.4445      22 -82.6329      23 -83.8547      24 -83.4651      25 -82.5107
      26 -82.6508      27 -82.9352      28 -82.6534      29 -82.6668      30 -82.7048
      31 -82.4912      32 -82.4976      33 -82.9201      34 -83.0924      35 -82.6301
      36 -82.7851      37 -83.4976      38 -84.7598      39 -83.4674      40 -82.7156
      41 -83.6909      42 -83.5499      43 -82.5002      44 -82.6599      45 -82.8426
      46 -82.6681      47 -82.4924      48 -82.6301      49 -83.0454      50 -82.9357
      51 -82.6348      52 -82.8455      53 -82.5547      54 -82.7872      55 -82.8677
      56 -82.5275      57 -83.0233      58 -83.6862      59 -82.4877      60 -84.4519
      61 -82.4905      62 -82.9467      63 -84.4473      64 -83.4659      65 -82.4176
      66 -84.3209      67 -83.0496      68 -82.7066      69 -82.6391      70 -82.6537
      71 -82.4441      72 -82.4502      73 -82.9255      74 -83.0222      75 -84.3807
      76 -82.7092      77 -83.5467      78 -82.5542      79 -83.4713      80 -82.6280
      81 -98.5140      82 -49.3073      83 -49.2677      84 -55.1320      85 -71.9322
      86 -71.8008      87 -71.9235      88 -71.9202      89 -71.6886      90 -71.6883
      91 -71.9161      92 -71.7320      93 -72.1307      94 -72.1339      95 -71.7298
      96 -71.7308
```

The point-charge model gives +0.288 eV for the images. Beyond 4.75 Å the 55 far atoms' potentials differ from the model's by +0.115 V, with a scatter of 0.090 V. So E_corr = 0.288 − (+1)(0.115) = +0.172 eV.

E_defect − E_perfect = −1308.9171 − (−1280.2849) = −28.632 eV.

With the second sampling of k the same atoms gave this.

```
   1 F= -.13089028E+04 E0= -.13089028E+04  d E =-.190552E-17
```

There the difference is −1308.9028 − (−1280.2689) = −28.634 eV. The error bar is √(0.002² + 0.090² + 0.000²), which is rounded to 0.09 eV.

Against the pure elements, with E_F = 0, E_f = −28.632 + (0.172) + (−25.543) − (−51.384) + (+1)(−3.459) = −6.08 ± 0.09 eV. It becomes −6.08 + (−14.42) − (−19.37) = −1.13 eV when F-rich and −6.08 + (−13.28) − (−18.00) = −1.36 eV when F-poor.

##### Charge 0

VASP printed this energy after each step of the relaxation, in eV, and then these last iterations.

```
   1 F= -.13073716E+04 E0= -.13073716E+04  d E =-.805357E-04  mag=     0.9998
   1 F= -.13077470E+04 E0= -.13077470E+04  d E =-.130775E+04  mag=     1.0000
   2 F= -.13085362E+04 E0= -.13085362E+04  d E =-.130854E+04  mag=     1.0000
   3 F= -.13086306E+04 E0= -.13086306E+04  d E =-.130863E+04  mag=     1.0000
   4 F= -.13088922E+04 E0= -.13088922E+04  d E =-.130889E+04  mag=     1.0000
   5 F= -.13088959E+04 E0= -.13088959E+04  d E =-.130890E+04  mag=     1.0000
   6 F= -.13089115E+04 E0= -.13089115E+04  d E =-.130891E+04  mag=     1.0000
   7 F= -.13089137E+04 E0= -.13089137E+04  d E =-.130891E+04  mag=     1.0000
   8 F= -.13089126E+04 E0= -.13089126E+04  d E =-.130891E+04  mag=     1.0000
   9 F= -.13089103E+04 E0= -.13089103E+04  d E =-.130891E+04  mag=     1.0000
  10 F= -.13089114E+04 E0= -.13089113E+04  d E =-.130891E+04  mag=     1.0000
  11 F= -.13081290E+04 E0= -.13081290E+04  d E =-.130813E+04  mag=     1.0000
  12 F= -.13088895E+04 E0= -.13088895E+04  d E =-.130889E+04  mag=     1.0000
  13 F= -.13088950E+04 E0= -.13088950E+04  d E =-.130890E+04  mag=     1.0000
   1 F= -.13088955E+04 E0= -.13088955E+04  d E =-.103202E-04  mag=     1.0000
   1 F= -.13089141E+04 E0= -.13089141E+04  d E =-.530023E-05  mag=     1.0000

       N       E                     dE             d eps       ncg     rms          rms(c)
DAV:   1    -0.130891404184E+04   -0.13089E+04   -0.71883E-04   680   0.497E-02    0.967E-02
DAV:   2    -0.130891406289E+04   -0.21053E-04   -0.14172E-04   680   0.228E-02    0.101E-01
DAV:   3    -0.130891406421E+04   -0.13236E-05   -0.47490E-05   680   0.102E-02
   1 F= -.13089141E+04 E0= -.13089141E+04  d E =-.530023E-05  mag=     1.0000

  free  energy   TOTEN  =     -1308.91406421 eV
  energy  without entropy=    -1308.91405891  energy(sigma->0) =    -1308.91406156
```

It started from PET-MAD's structure, with the bonds round one or two ions bent to hold the extra charge, slightly shaken. In 16 steps F fell by 1.54 eV, E0 ended at −1308.9141 eV, and the largest force ended at 0.215 eV/Å. The cell's moment is 1.00 μB. The relaxation and the second sampling of k took 65 min of wall time on 16 CPU cores.

Its atoms are F 1 to 80, Sb 81, Ta 82 to 83, W 84 and Bi 85 to 96. These are the relaxed atoms nearest to the defect, and any others that moved far or hold much spin, with the moments that VASP found in their spheres.

| Atom | From the defect (Å) | Offset x, y, z (Å) | Moved (Å) | Moment (μB) |
|---|---|---|---|---|
| W84 (the defect's) | 0.00 | 0.00 0.00 0.00 | 0.04 | 0.00 |
| F38 | 1.81 | −0.47 1.66 −0.52 | 0.13 | 0.00 |
| F13 | 1.81 | 1.72 0.19 −0.53 | 0.10 | 0.00 |
| F66 | 1.83 | 0.39 0.57 1.69 | 0.13 | 0.00 |
| F75 | 1.83 | −0.50 −0.74 −1.60 | 0.05 | 0.00 |
| F60 | 1.90 | −1.78 −0.32 0.61 | 0.13 | 0.00 |
| F63 | 1.91 | 0.38 −1.77 0.60 | 0.12 | 0.00 |
| F25 | 3.36 | 0.77 1.17 −3.06 | 0.04 | 0.00 |
| F51 | 3.40 | 2.73 −0.93 1.80 | 0.12 | 0.01 |
| F30 | 3.41 | 1.73 −2.28 −1.85 | 0.04 | 0.00 |
| F22 | 3.41 | −1.92 2.18 1.80 | 0.13 | 0.00 |
| F68 | 3.42 | −2.77 0.75 −1.86 | 0.06 | 0.00 |
| F15 | 3.51 | 1.93 2.89 0.49 | 0.02 | 0.05 |
| F54 | 3.52 | −1.93 −2.88 −0.66 | 0.06 | 0.01 |

VASP's levels round the last filled one were these, in eV.

```
 spin component 1
 k-point     1 :       0.2300    0.2700    0.2080
  band No.  band energies     occupation
    322      -2.3906      1.00000
    323      -2.3797      1.00000
    324      -2.3575      1.00000
    325      -2.3132      1.00000
    326      -2.3038      1.00000
    327      -0.0181      0.99995
    328       0.0927      0.00004
    329       0.3343      0.00000
    330       0.3943      0.00000
    331       0.4530      0.00000
    332       0.7612      0.00000
    333       0.9209      0.00000
 spin component 2
 k-point     1 :       0.2300    0.2700    0.2080
  band No.  band energies     occupation
    321      -2.3764      1.00000
    322      -2.3729      1.00000
    323      -2.3607      1.00000
    324      -2.3317      1.00000
    325      -2.2905      1.00000
    326      -2.2780      1.00000
    327       0.1046      0.00000
    328       0.2442      0.00000
    329       0.3734      0.00000
    330       0.4439      0.00000
    331       0.6640      0.00000
    332       0.8080      0.00000
```

The mean potential at the atoms differs from the perfect cell's so that +0.078 eV is added to each, and the perfect cell's highest filled level, −2.340 eV, is taken away. The shares are from VASP's projections on the atoms.

| Spin | Band | Level (eV) | Filling | Atoms spanned | Largest shares |
|---|---|---|---|---|---|
| up | 325 | 0.10 | 1.00 | 13 | F48 19%, F80 14%, F15 8% |
| up | 326 | 0.11 | 1.00 | 10.8 | F80 21%, F48 15%, F15 8% |
| up | 327 | 2.40 | 1.00 | 26.6 | Bi93 9%, Bi91 8%, Bi94 6% |
| up | 328 | 2.51 | 0.00 | 26.6 | Bi85 9%, Bi87 6%, Bi88 6% |
| down | 325 | 0.13 | 1.00 | 12.7 | F48 18%, F80 15%, F15 9% |
| down | 326 | 0.14 | 1.00 | 11 | F80 18%, F48 16%, F15 10% |
| down | 327 | 2.52 | 0.00 | 32.4 | Bi85 9%, Bi87 6%, Bi88 6% |

The orbital that holds the electron, or part of it, spans 26.6 atoms and lies near the conduction band's edge, so the electron has gone to the band. From this start the defect doesn't localise that carrier, so this isn't counted as a charge state of its own. The carrier is taken as free, which leaves out any weaker binding.

##### Its transition levels

Only charge +1 counts as a state of its own, so no level is found.

#### The Ti-on-Ta substitute, on site Ta1

##### Charge +1, with two parallel spins

VASP printed this energy after each step of the relaxation, in eV, and then these last iterations.

```
   1 F= -.12388132E+04 E0= -.12388065E+04  d E =-.135248E-01  mag=     2.0000
   1 F= -.12388161E+04 E0= -.12388100E+04  d E =-.123882E+04  mag=     2.0000
   2 F= -.12387770E+04 E0= -.12387714E+04  d E =-.123878E+04  mag=     2.0000
   3 F= -.12378538E+04 E0= -.12378497E+04  d E =-.123785E+04  mag=     2.0000
   4 F= -.12386783E+04 E0= -.12386730E+04  d E =-.123868E+04  mag=     2.0000
   5 F= -.12387924E+04 E0= -.12387869E+04  d E =-.123879E+04  mag=     2.0000
   6 F= -.12387915E+04 E0= -.12387856E+04  d E =-.123879E+04  mag=     2.0000
   7 F= -.12388038E+04 E0= -.12387976E+04  d E =-.123880E+04  mag=     2.0000
   8 F= -.12384980E+04 E0= -.12384914E+04  d E =-.123850E+04  mag=     2.0000
   9 F= -.12371052E+04 E0= -.12370988E+04  d E =-.123711E+04  mag=     2.0000
  10 F= -.12382724E+04 E0= -.12382658E+04  d E =-.123827E+04  mag=     2.0000
  11 F= -.12385377E+04 E0= -.12385312E+04  d E =-.123854E+04  mag=     2.0000
  12 F= -.12385906E+04 E0= -.12385845E+04  d E =-.123859E+04  mag=     2.0000
   1 F= -.12385992E+04 E0= -.12385939E+04  d E =-.106286E-01  mag=     2.0000
   1 F= -.12388238E+04 E0= -.12388178E+04  d E =-.119939E-01  mag=     2.0000

       N       E                     dE             d eps       ncg     rms          rms(c)
DAV:   1    -0.123882418614E+04   -0.12388E+04   -0.13975E-02  1056   0.178E-01    0.674E-01
DAV:   2    -0.123882408795E+04    0.98181E-04   -0.96714E-04   688   0.696E-02    0.641E-01
DAV:   3    -0.123882383238E+04    0.25558E-03   -0.40172E-04   680   0.362E-02
   1 F= -.12388238E+04 E0= -.12388178E+04  d E =-.119939E-01  mag=     2.0000

  free  energy   TOTEN  =     -1238.82383238 eV
  energy  without entropy=    -1238.81183846  energy(sigma->0) =    -1238.81783542
```

It started from the neutral state's atoms. In 15 steps F fell by 0.01 eV, E0 ended at −1238.8178 eV, and the largest force ended at 0.464 eV/Å. The cell's moment was held at 2.00 μB. The relaxation and the second sampling of k took 151 min of wall time on 16 CPU cores.

Its atoms are F 1 to 80, Ti 81, Sb 82 to 83, Ta 84 and Bi 85 to 96. These are the relaxed atoms nearest to the defect, and any others that moved far or hold much spin, with the moments that VASP found in their spheres.

| Atom | From the defect (Å) | Offset x, y, z (Å) | Moved (Å) | Moment (μB) |
|---|---|---|---|---|
| Ti81 (the defect's) | 0.00 | 0.00 0.00 0.00 | 0.38 | −0.04 |
| F34 | 1.75 | −0.48 1.58 −0.60 | 0.26 | 0.01 |
| F25 | 1.76 | 0.73 0.50 1.52 | 0.25 | 0.01 |
| F17 | 1.90 | 1.60 −0.07 −1.02 | 0.45 | 0.44 |
| F64 | 1.91 | −1.78 −0.56 0.40 | 0.10 | 0.00 |
| F56 | 1.98 | −0.06 −0.80 −1.81 | 0.34 | 0.51 |
| F79 | 2.07 | 0.46 −1.96 0.48 | 0.17 | 0.00 |
| F71 | 3.23 | −1.87 2.06 1.64 | 0.11 | 0.05 |
| F50 | 3.39 | −2.56 0.54 −2.15 | 0.09 | 0.01 |
| F75 | 3.45 | −0.79 −1.55 2.98 | 0.06 | 0.01 |
| F21 | 3.48 | 2.95 −1.09 1.48 | 0.08 | 0.05 |
| F36 | 3.50 | 2.12 2.78 0.21 | 0.04 | 0.00 |
| F73 | 3.61 | −1.77 −2.98 −1.01 | 0.11 | 0.01 |
| F26 | 3.74 | 1.01 1.15 −3.41 | 0.11 | 0.03 |

These pairs are much closer than any of their kind in the perfect crystal: F–F at 1.98 Å.

VASP's levels round the last filled one were these, in eV.

```
 spin component 1
 k-point     1 :       0.2300    0.2700    0.2080
  band No.  band energies     occupation
    321      -2.4752      1.00000
    322      -2.4687      1.00000
    323      -2.4611      1.00000
    324      -2.4534      1.00000
    325      -2.4470      1.00000
    326      -2.4367      1.00000
    327       0.0910      0.00000
    328       0.2086      0.00000
    329       0.3499      0.00000
    330       0.4199      0.00000
    331       0.7968      0.00000
    332       0.8153      0.00000
 spin component 2
 k-point     1 :       0.2300    0.2700    0.2080
  band No.  band energies     occupation
    319      -2.4152      1.00000
    320      -2.3981      0.99985
    321      -2.3933      0.99948
    322      -2.3844      0.99593
    323      -2.3648      0.89607
    324      -2.3580      0.78367
    325      -2.3405      0.32500
    326      -0.5147      0.00000
    327       0.1036      0.00000
    328       0.2188      0.00000
    329       0.3620      0.00000
    330       0.4317      0.00000
```

The mean potential at the atoms differs from the perfect cell's so that +0.078 eV is added to each, and the perfect cell's highest filled level, −2.340 eV, is taken away. The shares are from VASP's projections on the atoms.

| Spin | Band | Level (eV) | Filling | Atoms spanned | Largest shares |
|---|---|---|---|---|---|
| up | 326 | −0.02 | 1.00 | 28.6 | F13 8%, F62 8%, F12 6% |
| up | 327 | 2.51 | 0.00 | 47.1 | Bi91 5%, Bi93 5%, Bi85 4% |
| down | 324 | 0.06 | 0.78 | 21 | F71 11%, F31 9%, F43 9% |
| down | 325 | 0.08 | 0.32 | 30.3 | F31 7%, F78 7%, F32 7% |
| down | 326 | 1.90 | 0.00 | 2.1 | F56 52%, F17 45% |

The orbital that holds the hole, or part of it, spans 21 atoms and lies near the valence band's edge, so the hole has gone to the band. From this start the defect doesn't localise that carrier, so this isn't counted as a charge state of its own. The carrier is taken as free, which leaves out any weaker binding.

##### Charge +1, another start

VASP printed this energy after each step of the relaxation, in eV, and then these last iterations.

```
   1 F= -.12381459E+04 E0= -.12381369E+04  d E =-.179952E-01
   1 F= -.12381437E+04 E0= -.12381340E+04  d E =-.123814E+04
   2 F= -.12343772E+04 E0= -.12343710E+04  d E =-.123438E+04
   3 F= -.12380831E+04 E0= -.12380746E+04  d E =-.123808E+04
   4 F= -.12381433E+04 E0= -.12381344E+04  d E =-.123814E+04
   5 F= -.12381153E+04 E0= -.12381072E+04  d E =-.123812E+04
   6 F= -.12379465E+04 E0= -.12379402E+04  d E =-.123795E+04
   7 F= -.12376764E+04 E0= -.12376699E+04  d E =-.123768E+04
   8 F= -.12363661E+04 E0= -.12363612E+04  d E =-.123637E+04
   9 F= -.12369214E+04 E0= -.12369135E+04  d E =-.123692E+04
  10 F= -.12378178E+04 E0= -.12378118E+04  d E =-.123782E+04
  11 F= -.12378155E+04 E0= -.12378100E+04  d E =-.123782E+04
  12 F= -.12373983E+04 E0= -.12373907E+04  d E =-.123740E+04
   1 F= -.12379069E+04 E0= -.12379005E+04  d E =-.128062E-01
   1 F= -.12381450E+04 E0= -.12381331E+04  d E =-.238053E-01

       N       E                     dE             d eps       ncg     rms          rms(c)
DAV:   1    -0.123814542248E+04   -0.12381E+04   -0.64406E-03   384   0.159E-01    0.115E+00
DAV:   2    -0.123814413819E+04    0.12843E-02   -0.18341E-03   384   0.803E-02    0.381E-01
DAV:   3    -0.123814504542E+04   -0.90723E-03   -0.22414E-03   368   0.539E-02
   1 F= -.12381450E+04 E0= -.12381331E+04  d E =-.238053E-01

  free  energy   TOTEN  =     -1238.14504542 eV
  energy  without entropy=    -1238.12124017  energy(sigma->0) =    -1238.13314280
```

It started from the neutral state's atoms. In 15 steps F fell by 0.00 eV, E0 ended at −1238.1331 eV, and the largest force ended at 0.684 eV/Å. Its electrons are even in number, and this run had no unpaired spins. The relaxation and the second sampling of k took 309 min of wall time on 16 CPU cores.

Its atoms are F 1 to 80, Ti 81, Sb 82 to 83, Ta 84 and Bi 85 to 96. These are the relaxed atoms nearest to the defect, and any others that moved far.

| Atom | From the defect (Å) | Offset x, y, z (Å) | Moved (Å) |
|---|---|---|---|
| Ti81 (the defect's) | 0.00 | 0.00 0.00 0.00 | 0.37 |
| F34 | 1.75 | −0.49 1.57 −0.60 | 0.25 |
| F25 | 1.76 | 0.72 0.50 1.52 | 0.26 |
| F17 | 1.90 | 1.59 −0.07 −1.03 | 0.45 |
| F64 | 1.92 | −1.79 −0.56 0.40 | 0.10 |
| F56 | 1.97 | −0.07 −0.80 −1.80 | 0.35 |
| F79 | 2.07 | 0.45 −1.96 0.49 | 0.17 |
| F71 | 3.23 | −1.89 2.05 1.64 | 0.11 |
| F50 | 3.40 | −2.58 0.53 −2.15 | 0.09 |
| F75 | 3.46 | −0.81 −1.54 2.99 | 0.07 |
| F21 | 3.46 | 2.94 −1.09 1.48 | 0.09 |
| F36 | 3.50 | 2.11 2.79 0.21 | 0.05 |
| F73 | 3.62 | −1.79 −2.98 −1.01 | 0.12 |
| F26 | 3.74 | 1.00 1.15 −3.41 | 0.11 |

These pairs are much closer than any of their kind in the perfect crystal: F–F at 1.97 Å.

VASP's levels round the last filled one were these, in eV.

```
 k-point     1 :       0.2300    0.2700    0.2080
  band No.  band energies     occupation
    320      -2.4764      1.99965
    321      -2.4673      1.99659
    322      -2.4639      1.99272
    323      -2.4547      1.95805
    324      -2.4496      1.90620
    325      -2.4355      1.50183
    326      -2.4194      0.64508
    327       0.1034      0.00000
    328       0.2211      0.00000
    329       0.3946      0.00000
    330       0.4499      0.00000
    331       0.7929      0.00000
```

The mean potential at the atoms differs from the perfect cell's so that +0.077 eV is added to each, and the perfect cell's highest filled level, −2.340 eV, is taken away. The shares are from VASP's projections on the atoms.

| Band | Level (eV) | Filling | Atoms spanned | Largest shares |
|---|---|---|---|---|
| 325 | −0.02 | 0.75 | 43 | F78 5%, F71 4%, F32 4% |
| 326 | 0.00 | 0.32 | 4.4 | F56 35%, F17 32% |

The orbital that holds the hole, or part of it, spans 43 atoms and lies near the valence band's edge, so the hole has gone to the band. From this start the defect doesn't localise that carrier, so this isn't counted as a charge state of its own. The carrier is taken as free, which leaves out any weaker binding.

##### Charge 0

VASP printed this energy after each step of the relaxation, in eV, and then these last iterations.

```
   1 F= -.12397851E+04 E0= -.12397848E+04  d E =-.584878E-03  mag=     1.0000
   1 F= -.12404951E+04 E0= -.12404949E+04  d E =-.124050E+04  mag=     1.0000
   2 F= -.12406088E+04 E0= -.12406087E+04  d E =-.124061E+04  mag=     1.0000
   3 F= -.12407594E+04 E0= -.12407593E+04  d E =-.124076E+04  mag=     1.0000
   4 F= -.12408387E+04 E0= -.12408387E+04  d E =-.124084E+04  mag=     1.0000
   5 F= -.12409332E+04 E0= -.12409332E+04  d E =-.124093E+04  mag=     1.0000
   6 F= -.12409803E+04 E0= -.12409803E+04  d E =-.124098E+04  mag=     1.0000
   7 F= -.12409948E+04 E0= -.12409948E+04  d E =-.124099E+04  mag=     1.0000
   8 F= -.12410099E+04 E0= -.12410099E+04  d E =-.124101E+04  mag=     1.0000
   9 F= -.12410166E+04 E0= -.12410166E+04  d E =-.124102E+04  mag=     1.0000
  10 F= -.12410297E+04 E0= -.12410297E+04  d E =-.124103E+04  mag=     1.0000
  11 F= -.12410460E+04 E0= -.12410460E+04  d E =-.124105E+04  mag=     1.0000
  12 F= -.12410564E+04 E0= -.12410564E+04  d E =-.124106E+04  mag=     1.0000
  13 F= -.12410698E+04 E0= -.12410698E+04  d E =-.124107E+04  mag=     1.0000
  14 F= -.12410937E+04 E0= -.12410937E+04  d E =-.124109E+04  mag=     1.0000
  15 F= -.12411606E+04 E0= -.12411606E+04  d E =-.124116E+04  mag=     1.0000
  16 F= -.12405767E+04 E0= -.12405767E+04  d E =-.124058E+04  mag=     1.0000
  17 F= -.12411805E+04 E0= -.12411805E+04  d E =-.124118E+04  mag=     1.0000
  18 F= -.12411958E+04 E0= -.12411958E+04  d E =-.124120E+04  mag=     1.0000
  19 F= -.12411992E+04 E0= -.12411992E+04  d E =-.124120E+04  mag=     1.0000
  20 F= -.12401682E+04 E0= -.12401682E+04  d E =-.124017E+04  mag=     1.0000
  21 F= -.12411907E+04 E0= -.12411907E+04  d E =-.124119E+04  mag=     1.0000
  22 F= -.12411955E+04 E0= -.12411955E+04  d E =-.124120E+04  mag=     1.0000
  23 F= -.12408011E+04 E0= -.12408011E+04  d E =-.124080E+04  mag=     1.0000
  24 F= -.12411809E+04 E0= -.12411809E+04  d E =-.124118E+04  mag=     1.0000
  25 F= -.12411898E+04 E0= -.12411898E+04  d E =-.124119E+04  mag=     1.0000
   1 F= -.12411902E+04 E0= -.12411902E+04  d E =-.287648E-13  mag=     1.0000

       N       E                     dE             d eps       ncg     rms          rms(c)
DAV:   1    -0.124119015498E+04   -0.12412E+04   -0.17881E-05   692   0.668E-03    0.695E-03
DAV:   2    -0.124119015561E+04   -0.62617E-06   -0.39646E-06   680   0.387E-03    0.688E-03
DAV:   3    -0.124119015565E+04   -0.38097E-07   -0.12331E-06   680   0.203E-03
   1 F= -.12411902E+04 E0= -.12411902E+04  d E =-.287648E-13  mag=     1.0000

  free  energy   TOTEN  =     -1241.19015565 eV
  energy  without entropy=    -1241.19015565  energy(sigma->0) =    -1241.19015565
```

It has 1 hole more than the nominal charges would give. It started from PET-MAD's structure, with the bonds round one or two ions bent to hold the extra charge, slightly shaken. In 27 steps F fell by 1.41 eV, E0 ended at −1241.1902 eV, and the largest force ended at 0.335 eV/Å. The cell's moment is 1.00 μB. The relaxation and the second sampling of k took 88 min of wall time on 16 CPU cores.

Its atoms are F 1 to 80, Ti 81, Sb 82 to 83, Ta 84 and Bi 85 to 96. These are the relaxed atoms nearest to the defect, and any others that moved far or hold much spin, with the moments that VASP found in their spheres.

| Atom | From the defect (Å) | Offset x, y, z (Å) | Moved (Å) | Moment (μB) |
|---|---|---|---|---|
| Ti81 (the defect's) | 0.00 | 0.00 0.00 0.00 | 0.37 | −0.04 |
| F34 | 1.75 | −0.49 1.57 −0.60 | 0.25 | 0.00 |
| F25 | 1.76 | 0.72 0.50 1.52 | 0.26 | 0.00 |
| F17 | 1.90 | 1.59 −0.07 −1.03 | 0.45 | 0.44 |
| F64 | 1.92 | −1.79 −0.56 0.40 | 0.10 | 0.00 |
| F56 | 1.97 | −0.07 −0.80 −1.80 | 0.35 | 0.51 |
| F79 | 2.07 | 0.45 −1.96 0.49 | 0.17 | 0.00 |
| F71 | 3.23 | −1.89 2.05 1.64 | 0.11 | 0.00 |
| F50 | 3.40 | −2.58 0.53 −2.15 | 0.09 | 0.00 |
| F75 | 3.46 | −0.81 −1.54 2.99 | 0.07 | 0.00 |
| F21 | 3.46 | 2.94 −1.09 1.48 | 0.09 | 0.00 |
| F36 | 3.50 | 2.11 2.79 0.21 | 0.05 | 0.00 |
| F73 | 3.62 | −1.79 −2.98 −1.01 | 0.12 | 0.00 |
| F26 | 3.74 | 1.00 1.15 −3.41 | 0.11 | 0.00 |

These pairs are much closer than any of their kind in the perfect crystal: F–F at 1.97 Å.

VASP's levels round the last filled one were these, in eV.

```
 spin component 1
 k-point     1 :       0.2300    0.2700    0.2080
  band No.  band energies     occupation
    321      -2.4005      1.00000
    322      -2.3941      1.00000
    323      -2.3777      1.00000
    324      -2.3678      1.00000
    325      -2.3228      1.00000
    326      -2.3012      1.00000
    327       0.1070      0.00000
    328       0.2102      0.00000
    329       0.4048      0.00000
    330       0.4696      0.00000
    331       0.8004      0.00000
    332       0.8084      0.00000
 spin component 2
 k-point     1 :       0.2300    0.2700    0.2080
  band No.  band energies     occupation
    320      -2.3983      1.00000
    321      -2.3894      1.00000
    322      -2.3747      1.00000
    323      -2.3653      1.00000
    324      -2.3209      1.00000
    325      -2.2998      1.00000
    326      -0.5348      0.00000
    327       0.1108      0.00000
    328       0.2120      0.00000
    329       0.4053      0.00000
    330       0.4708      0.00000
    331       0.8006      0.00000
```

The mean potential at the atoms differs from the perfect cell's so that +0.029 eV is added to each, and the perfect cell's highest filled level, −2.340 eV, is taken away. The shares are from VASP's projections on the atoms.

| Spin | Band | Level (eV) | Filling | Atoms spanned | Largest shares |
|---|---|---|---|---|---|
| up | 326 | 0.07 | 1.00 | 9 | F31 24%, F32 15%, F21 12% |
| up | 327 | 2.48 | 0.00 | 44.1 | Bi85 5%, Bi91 5%, Bi87 4% |
| down | 325 | 0.07 | 1.00 | 9 | F31 24%, F32 14%, F21 11% |
| down | 326 | 1.83 | 0.00 | 2.1 | F56 52%, F17 45% |

E_defect − E_perfect = −1241.1902 − (−1280.2849) = 39.095 eV.

With the second sampling of k the same atoms gave this.

```
   1 F= -.12411751E+04 E0= -.12411751E+04  d E =-.897438E-12  mag=     1.0000
```

There the difference is −1241.1751 − (−1280.2689) = 39.094 eV. The error bar is √(0.001² + 0.015²), which is rounded to 0.02 eV.

Against the pure elements, with E_F = 0, E_f = 39.095 + (−48.415) − (−12.714) = 3.39 ± 0.02 eV. It becomes 3.39 + (−20.43) − (−17.85) = 0.81 eV when F-rich and 3.39 + (−19.28) − (−16.93) = 1.04 eV when F-poor.

##### Charge −1

VASP printed this energy after each step of the relaxation, in eV, and then these last iterations.

```
   1 F= -.12422610E+04 E0= -.12422610E+04  d E =-.833326E-12
   1 F= -.12422714E+04 E0= -.12422714E+04  d E =-.124227E+04
   2 F= -.12426464E+04 E0= -.12426464E+04  d E =-.124265E+04
   3 F= -.12426702E+04 E0= -.12426702E+04  d E =-.124267E+04
   4 F= -.12426845E+04 E0= -.12426845E+04  d E =-.124268E+04
   5 F= -.12426873E+04 E0= -.12426873E+04  d E =-.124269E+04
   6 F= -.12426898E+04 E0= -.12426898E+04  d E =-.124269E+04
   7 F= -.12426906E+04 E0= -.12426906E+04  d E =-.124269E+04
   8 F= -.12426912E+04 E0= -.12426912E+04  d E =-.124269E+04
   9 F= -.12426914E+04 E0= -.12426914E+04  d E =-.124269E+04
   1 F= -.12426916E+04 E0= -.12426916E+04  d E =-.430155E-17

       N       E                     dE             d eps       ncg     rms          rms(c)
DAV:   1    -0.124271700306E+04   -0.12427E+04   -0.14728E+00   680   0.324E+00    0.836E-01
DAV:   2    -0.124270143416E+04    0.15569E-01   -0.73359E-02   688   0.699E-01    0.525E-01
DAV:   3    -0.124269160988E+04    0.98243E-02   -0.19893E-02   704   0.556E-01    0.158E-01
DAV:   4    -0.124269169840E+04   -0.88517E-04   -0.91868E-03   700   0.238E-01    0.109E-01
DAV:   5    -0.124269156938E+04    0.12901E-03   -0.14212E-03   604   0.101E-01
   1 F= -.12426916E+04 E0= -.12426916E+04  d E =-.430155E-17

  free  energy   TOTEN  =     -1242.69156938 eV
  energy  without entropy=    -1242.69156938  energy(sigma->0) =    -1242.69156938
```

At this charge every ion could keep its nominal one. It started from the perfect crystal's positions, slightly shaken. In 11 steps F fell by 0.43 eV, E0 ended at −1242.6916 eV, and the largest force ended at 0.033 eV/Å. Its electrons are even in number, and this run had no unpaired spins. The relaxation and the second sampling of k took 16 min of wall time on 16 CPU cores.

Its atoms are F 1 to 80, Ti 81, Sb 82 to 83, Ta 84 and Bi 85 to 96. These are the relaxed atoms nearest to the defect, and any others that moved far.

| Atom | From the defect (Å) | Offset x, y, z (Å) | Moved (Å) |
|---|---|---|---|
| Ti81 (the defect's) | 0.00 | 0.00 0.00 0.00 | 0.13 |
| F17 | 1.78 | 1.72 0.06 −0.43 | 0.09 |
| F34 | 1.78 | −0.60 1.62 −0.42 | 0.09 |
| F25 | 1.81 | 0.20 0.30 1.77 | 0.05 |
| F56 | 1.81 | −0.61 −0.91 −1.45 | 0.14 |
| F79 | 2.20 | 0.27 −2.07 0.70 | 0.04 |
| F64 | 2.20 | −2.02 −0.55 0.70 | 0.04 |
| F26 | 3.31 | 0.72 1.08 −3.04 | 0.06 |
| F36 | 3.32 | 1.83 2.74 0.45 | 0.08 |
| F50 | 3.48 | −2.91 0.61 −1.81 | 0.06 |
| F27 | 3.48 | 1.68 −2.46 −1.81 | 0.06 |
| F21 | 3.53 | 2.70 −1.21 1.92 | 0.09 |
| F71 | 3.53 | −2.15 2.03 1.92 | 0.09 |
| F73 | 3.77 | −2.07 −3.09 −0.61 | 0.04 |

VASP's levels round the last filled one were these, in eV.

```
 k-point     1 :       0.2300    0.2700    0.2080
  band No.  band energies     occupation
    321      -2.0694      2.00000
    322      -2.0249      2.00000
    323      -1.7076      2.00000
    324      -1.6586      2.00000
    325      -1.5144      2.00000
    326      -1.5087      2.00000
    327       0.0211      0.00000
    328       0.1210      0.00000
    329       0.3620      0.00000
    330       0.5879      0.00000
    331       0.6865      0.00000
    332       0.7473      0.00000
```

The mean potential at the atoms differs from the perfect cell's so that +0.001 eV is added to each, and the perfect cell's highest filled level, −2.340 eV, is taken away. The shares are from VASP's projections on the atoms.

| Band | Level (eV) | Filling | Atoms spanned | Largest shares |
|---|---|---|---|---|
| 321 | 0.27 | 1.00 | 4.8 | F25 32%, F56 30%, Ti81 10% |
| 322 | 0.32 | 1.00 | 3.2 | F17 39%, F34 39%, F21 3% |
| 323 | 0.63 | 1.00 | 2.8 | F25 46%, F56 37% |
| 324 | 0.68 | 1.00 | 2.8 | F56 47%, F25 36%, F34 3% |
| 325 | 0.83 | 1.00 | 3.9 | F56 38%, F25 29%, F34 16% |
| 326 | 0.83 | 1.00 | 4.3 | F25 35%, F56 24%, F17 20% |
| 327 | 2.36 | 0.00 | 26.2 | Bi91 10%, Bi93 7%, Bi94 7% |

VASP's potentials at the atoms were these, in eV.

```
       1 -83.8219       2 -83.6537       3 -82.6254       4 -82.8241       5 -83.0172
       6 -82.8130       7 -82.6146       8 -82.7253       9 -82.9538      10 -83.0033
      11 -82.7594      12 -82.7774      13 -82.5624      14 -82.8537      15 -83.0116
      16 -82.6032      17 -81.7841      18 -83.8178      19 -82.6182      20 -83.9068
      21 -82.6013      22 -82.7182      23 -83.9000      24 -83.5470      25 -81.1964
      26 -82.6653      27 -82.9684      28 -82.7787      29 -82.4156      30 -82.4393
      31 -82.2868      32 -82.3082      33 -83.0294      34 -81.7868      35 -82.7254
      36 -82.7889      37 -83.6531      38 -82.5561      39 -83.5596      40 -82.7231
      41 -83.7541      42 -83.4530      43 -82.3214      44 -82.7725      45 -82.9489
      46 -82.4256      47 -82.6241      48 -82.8030      49 -83.0152      50 -82.9754
      51 -82.7267      52 -82.8152      53 -82.5763      54 -82.7765      55 -82.9040
      56 -81.1946      57 -83.1822      58 -83.7601      59 -82.6200      60 -83.9132
      61 -82.3044      62 -82.7699      63 -83.9267      64 -82.7079      65 -82.5989
      66 -82.7316      67 -83.0163      68 -82.4455      69 -82.8278      70 -82.7863
      71 -82.6170      72 -82.6437      73 -82.9563      74 -83.1730      75 -82.7159
      76 -82.8792      77 -83.4504      78 -82.5803      79 -82.7038      80 -82.8063
      81 -61.2001      82 -98.5995      83 -98.5921      84 -49.4167      85 -72.0067
      86 -71.8452      87 -72.0563      88 -72.0476      89 -71.9053      90 -71.8898
      91 -72.0897      92 -71.9221      93 -72.0972      94 -72.1062      95 -71.4879
      96 -71.5010
```

The point-charge model gives +0.288 eV for the images. Beyond 4.75 Å the 52 far atoms' potentials differ from the model's by +0.012 V, with a scatter of 0.076 V. So E_corr = 0.288 − (−1)(0.012) = +0.299 eV.

E_defect − E_perfect = −1242.6916 − (−1280.2849) = 37.593 eV.

With the second sampling of k the same atoms gave this.

```
   1 F= -.12426751E+04 E0= -.12426751E+04  d E =-.120899E-26
```

There the difference is −1242.6751 − (−1280.2689) = 37.594 eV. The error bar is √(0.001² + 0.076² + 0.001²), which is rounded to 0.08 eV.

Against the pure elements, with E_F = 0, E_f = 37.593 + (0.299) + (−48.415) − (−12.714) + (−1)(−3.459) = 5.65 ± 0.08 eV. It becomes 5.65 + (−20.43) − (−17.85) = 3.07 eV when F-rich and 5.65 + (−19.28) − (−16.93) = 3.30 eV when F-poor.

##### Its transition levels

Its lowest states cross where E_F = (5.65 − (3.39))/1 = 2.26 eV, from 0 to −1.

#### The W-on-Ta substitute, on site Ta1

##### Charge +1

VASP printed this energy after each step of the relaxation, in eV, and then these last iterations.

```
   1 F= -.12790400E+04 E0= -.12790400E+04  d E =-.655179E-12
   1 F= -.12793885E+04 E0= -.12793885E+04  d E =-.127939E+04
   2 F= -.12801155E+04 E0= -.12801155E+04  d E =-.128012E+04
   3 F= -.12801400E+04 E0= -.12801400E+04  d E =-.128014E+04
   4 F= -.12801853E+04 E0= -.12801853E+04  d E =-.128019E+04
   5 F= -.12801873E+04 E0= -.12801873E+04  d E =-.128019E+04
   6 F= -.12801933E+04 E0= -.12801933E+04  d E =-.128019E+04
   7 F= -.12801946E+04 E0= -.12801946E+04  d E =-.128019E+04
   8 F= -.12801955E+04 E0= -.12801955E+04  d E =-.128020E+04
   9 F= -.12801959E+04 E0= -.12801959E+04  d E =-.128020E+04
  10 F= -.12801961E+04 E0= -.12801961E+04  d E =-.128020E+04
   1 F= -.12801960E+04 E0= -.12801960E+04  d E =-.119953E-18
   1 F= -.12801965E+04 E0= -.12801965E+04  d E =-.105048E-19
   1 F= -.12800025E+04 E0= -.12800025E+04  d E =-.668840E-13
   1 F= -.12801963E+04 E0= -.12801963E+04  d E =-.866004E-19

       N       E                     dE             d eps       ncg     rms          rms(c)
...
DAV:  10    -0.128021869076E+04    0.16149E-01   -0.15813E-01   776   0.119E+00    0.685E-01
DAV:  11    -0.128020522388E+04    0.13467E-01   -0.45324E-02   696   0.665E-01    0.589E-01
DAV:  12    -0.128019771648E+04    0.75074E-02   -0.24282E-02   888   0.582E-01    0.359E-01
DAV:  13    -0.128019656069E+04    0.11558E-02   -0.28471E-02   696   0.514E-01    0.184E-01
DAV:  14    -0.128019634180E+04    0.21889E-03   -0.49664E-03   896   0.214E-01    0.684E-02
DAV:  15    -0.128019626842E+04    0.73378E-04   -0.11046E-03   648   0.903E-02
   1 F= -.12801963E+04 E0= -.12801963E+04  d E =-.866004E-19

  free  energy   TOTEN  =     -1280.19626842 eV
  energy  without entropy=    -1280.19626842  energy(sigma->0) =    -1280.19626842
```

At this charge every ion could keep its nominal one. It started from the perfect crystal's positions, slightly shaken. In 15 steps F fell by 1.16 eV, E0 ended at −1280.1963 eV, and the largest force ended at 0.019 eV/Å. Its electrons are even in number, and this run had no unpaired spins. The relaxation and the second sampling of k took 14 min of wall time on 16 CPU cores.

Its atoms are F 1 to 80, Sb 81 to 82, Ta 83, W 84 and Bi 85 to 96. These are the relaxed atoms nearest to the defect, and any others that moved far.

| Atom | From the defect (Å) | Offset x, y, z (Å) | Moved (Å) |
|---|---|---|---|
| W84 (the defect's) | 0.00 | 0.00 0.00 0.00 | 0.10 |
| F34 | 1.80 | −0.48 1.65 −0.53 | 0.11 |
| F17 | 1.80 | 1.71 0.19 −0.54 | 0.11 |
| F56 | 1.82 | −0.51 −0.76 −1.58 | 0.04 |
| F25 | 1.82 | 0.38 0.56 1.69 | 0.09 |
| F79 | 1.92 | 0.38 −1.78 0.61 | 0.09 |
| F64 | 1.92 | −1.79 −0.33 0.61 | 0.09 |
| F26 | 3.38 | 0.79 1.18 −3.06 | 0.04 |
| F21 | 3.42 | 2.78 −0.91 1.77 | 0.09 |
| F71 | 3.42 | −1.90 2.22 1.78 | 0.09 |
| F50 | 3.43 | −2.76 0.73 −1.89 | 0.05 |
| F27 | 3.43 | 1.73 −2.27 −1.89 | 0.04 |
| F73 | 3.56 | −1.94 −2.90 −0.73 | 0.06 |
| F36 | 3.56 | 1.96 2.93 0.51 | 0.04 |

VASP's levels round the last filled one were these, in eV.

```
 k-point     1 :       0.2300    0.2700    0.2080
  band No.  band energies     occupation
    318      -2.3273      2.00000
    319      -2.3134      2.00000
    320      -2.2933      2.00000
    321      -2.2858      2.00000
    322      -2.2729      2.00000
    323      -2.2599      2.00000
    324       0.1115      0.00000
    325       0.3081      0.00000
    326       0.3867      0.00000
    327       0.5049      0.00000
    328       0.6325      0.00000
    329       0.9568      0.00000
```

The mean potential at the atoms differs from the perfect cell's so that +0.034 eV is added to each, and the perfect cell's highest filled level, −2.340 eV, is taken away. The shares are from VASP's projections on the atoms.

| Band | Level (eV) | Filling | Atoms spanned | Largest shares |
|---|---|---|---|---|
| 322 | 0.10 | 1.00 | 11.6 | F53 23%, F35 13%, F11 7% |
| 323 | 0.11 | 1.00 | 20.4 | F78 14%, F51 7%, F35 7% |
| 324 | 2.49 | 0.00 | 23.3 | Bi86 9%, Bi96 8%, Bi95 8% |

VASP's potentials at the atoms were these, in eV.

```
       1 -83.4649       2 -83.5017       3 -82.4318       4 -82.4995       5 -82.7036
       6 -82.5947       7 -82.5540       8 -82.5177       9 -82.7099      10 -82.6904
      11 -82.4626      12 -82.5308      13 -82.3059      14 -82.7603      15 -82.6520
      16 -82.3750      17 -84.7417      18 -83.4641      19 -82.5544      20 -83.6002
      21 -82.4141      22 -82.4834      23 -83.6031      24 -83.4406      25 -84.2729
      26 -82.4836      27 -82.7144      28 -82.6673      29 -82.9232      30 -82.9850
      31 -82.8215      32 -82.7218      33 -82.6666      34 -84.7434      35 -82.4288
      36 -82.8226      37 -83.5008      38 -82.3013      39 -83.4385      40 -82.5193
      41 -83.4896      42 -83.6835      43 -82.7198      44 -82.5315      45 -82.7069
      46 -82.9233      47 -82.5661      48 -82.4394      49 -82.7053      50 -82.7099
      51 -82.4827      52 -82.4962      53 -82.2671      54 -82.8324      55 -82.7059
      56 -84.3045      57 -83.0425      58 -83.4891      59 -82.5669      60 -83.6104
      61 -82.8192      62 -82.4669      63 -83.6054      64 -84.4103      65 -82.3475
      66 -82.4647      67 -82.6946      68 -82.9872      69 -82.5962      70 -82.6692
      71 -82.4133      72 -82.4305      73 -82.7360      74 -83.0452      75 -82.4801
      76 -82.7328      77 -83.6860      78 -82.2701      79 -84.4098      80 -82.4401
      81 -98.2998      82 -98.2730      83 -49.2343      84 -55.0824      85 -71.7453
      86 -71.8358      87 -71.7612      88 -71.7612      89 -71.6659      90 -71.6652
      91 -71.6825      92 -71.7787      93 -71.7424      94 -71.7445      95 -72.0245
      96 -72.0234
```

The point-charge model gives +0.288 eV for the images. Beyond 4.75 Å the 55 far atoms' potentials differ from the model's by +0.003 V, with a scatter of 0.098 V. So E_corr = 0.288 − (+1)(0.003) = +0.284 eV.

E_defect − E_perfect = −1280.1963 − (−1280.2849) = 0.089 eV.

With the second sampling of k the same atoms gave this.

```
   1 F= -.12801800E+04 E0= -.12801800E+04  d E =-.204167E-20
```

There the difference is −1280.1800 − (−1280.2689) = 0.089 eV. The error bar is √(0.000² + 0.098² + 0.000²), which is rounded to 0.10 eV.

Against the pure elements, with E_F = 0, E_f = 0.089 + (0.284) + (−48.415) − (−51.384) + (+1)(−3.459) = −0.12 ± 0.10 eV. It becomes −0.12 + (−20.43) − (−19.37) = −1.17 eV when F-rich and −0.12 + (−19.28) − (−18.00) = −1.40 eV when F-poor.

##### Charge 0

VASP printed this energy after each step of the relaxation, in eV, and then these last iterations.

```
   1 F= -.12785432E+04 E0= -.12785432E+04  d E =-.908976E-04  mag=     0.9992
   1 F= -.12792267E+04 E0= -.12792267E+04  d E =-.127923E+04  mag=     0.9999
   2 F= -.12799336E+04 E0= -.12799336E+04  d E =-.127993E+04  mag=     1.0000
   3 F= -.12800298E+04 E0= -.12800298E+04  d E =-.128003E+04  mag=     1.0000
   4 F= -.12800839E+04 E0= -.12800839E+04  d E =-.128008E+04  mag=     1.0000
   5 F= -.12800989E+04 E0= -.12800989E+04  d E =-.128010E+04  mag=     1.0000
   6 F= -.12801050E+04 E0= -.12801050E+04  d E =-.128010E+04  mag=     1.0000
   7 F= -.12800377E+04 E0= -.12800377E+04  d E =-.128004E+04  mag=     1.0000
   8 F= -.12801085E+04 E0= -.12801085E+04  d E =-.128011E+04  mag=     1.0000
   9 F= -.12801073E+04 E0= -.12801073E+04  d E =-.128011E+04  mag=     1.0000
  10 F= -.12798811E+04 E0= -.12798811E+04  d E =-.127988E+04  mag=     1.0000
  11 F= -.12801007E+04 E0= -.12801007E+04  d E =-.128010E+04  mag=     1.0000
  12 F= -.12800625E+04 E0= -.12800625E+04  d E =-.128006E+04  mag=     1.0000
  13 F= -.12800951E+04 E0= -.12800951E+04  d E =-.128010E+04  mag=     1.0000
   1 F= -.12800958E+04 E0= -.12800958E+04  d E =-.558146E-07  mag=     1.0000

       N       E                     dE             d eps       ncg     rms          rms(c)
DAV:   1    -0.128009577228E+04   -0.12801E+04   -0.80739E-05   672   0.143E-02    0.269E-02
DAV:   2    -0.128009577285E+04   -0.57144E-06   -0.12644E-05   672   0.574E-03    0.276E-02
DAV:   3    -0.128009577311E+04   -0.25950E-06   -0.43803E-06   672   0.290E-03
   1 F= -.12800958E+04 E0= -.12800958E+04  d E =-.558146E-07  mag=     1.0000

  free  energy   TOTEN  =     -1280.09577311 eV
  energy  without entropy=    -1280.09577306  energy(sigma->0) =    -1280.09577308
```

It started from PET-MAD's structure, with the bonds round one or two ions bent to hold the extra charge, slightly shaken. In 15 steps F fell by 1.55 eV, E0 ended at −1280.0958 eV, and the largest force ended at 0.170 eV/Å. The cell's moment is 1.00 μB. The relaxation and the second sampling of k took 59 min of wall time on 16 CPU cores.

Its atoms are F 1 to 80, Sb 81 to 82, Ta 83, W 84 and Bi 85 to 96. These are the relaxed atoms nearest to the defect, and any others that moved far or hold much spin, with the moments that VASP found in their spheres.

| Atom | From the defect (Å) | Offset x, y, z (Å) | Moved (Å) | Moment (μB) |
|---|---|---|---|---|
| W84 (the defect's) | 0.00 | 0.00 0.00 0.00 | 0.09 | 0.00 |
| F17 | 1.81 | 1.72 0.18 −0.54 | 0.07 | 0.00 |
| F34 | 1.81 | −0.47 1.66 −0.55 | 0.11 | 0.00 |
| F56 | 1.83 | −0.49 −0.73 −1.60 | 0.11 | 0.00 |
| F25 | 1.83 | 0.40 0.59 1.68 | 0.13 | 0.00 |
| F64 | 1.90 | −1.77 −0.32 0.60 | 0.15 | 0.00 |
| F79 | 1.91 | 0.38 −1.77 0.60 | 0.11 | 0.00 |
| F26 | 3.40 | 0.78 1.20 −3.08 | 0.02 | 0.00 |
| F21 | 3.40 | 2.75 −0.94 1.78 | 0.06 | 0.00 |
| F27 | 3.42 | 1.73 −2.27 −1.89 | 0.02 | 0.01 |
| F71 | 3.43 | −1.95 2.21 1.75 | 0.08 | 0.00 |
| F50 | 3.45 | −2.77 0.76 −1.91 | 0.06 | 0.01 |
| F36 | 3.51 | 1.93 2.89 0.46 | 0.04 | 0.05 |
| F73 | 3.54 | −1.93 −2.88 −0.70 | 0.08 | 0.01 |

VASP's levels round the last filled one were these, in eV.

```
 spin component 1
 k-point     1 :       0.2300    0.2700    0.2080
  band No.  band energies     occupation
    319      -2.2952      1.00000
    320      -2.2830      1.00000
    321      -2.2498      1.00000
    322      -2.2298      1.00000
    323      -2.2051      1.00000
    324       0.0377      1.00000
    325       0.2314      0.00000
    326       0.2888      0.00000
    327       0.4166      0.00000
    328       0.5550      0.00000
    329       0.8668      0.00000
    330       0.8750      0.00000
 spin component 2
 k-point     1 :       0.2300    0.2700    0.2080
  band No.  band energies     occupation
    318      -2.2860      1.00000
    319      -2.2739      1.00000
    320      -2.2586      1.00000
    321      -2.2225      1.00000
    322      -2.2007      1.00000
    323      -2.1770      1.00000
    324       0.1775      0.00000
    325       0.3101      0.00000
    326       0.3955      0.00000
    327       0.4762      0.00000
    328       0.7459      0.00000
    329       0.8982      0.00000
```

The mean potential at the atoms differs from the perfect cell's so that −0.015 eV is added to each, and the perfect cell's highest filled level, −2.340 eV, is taken away. The shares are from VASP's projections on the atoms.

| Spin | Band | Level (eV) | Filling | Atoms spanned | Largest shares |
|---|---|---|---|---|---|
| up | 323 | 0.12 | 1.00 | 8.3 | F19 25%, F43 17%, F71 14% |
| up | 324 | 2.36 | 1.00 | 25.3 | Bi96 10%, Bi86 8%, F68 6% |
| up | 325 | 2.56 | 0.00 | 52.3 | Bi85 4%, Bi92 4%, Bi88 4% |
| down | 321 | 0.10 | 1.00 | 14.1 | F7 21%, F46 7%, F43 6% |
| down | 322 | 0.12 | 1.00 | 15.7 | F7 14%, F19 10%, F46 9% |
| down | 323 | 0.15 | 1.00 | 9 | F19 20%, F43 20%, F71 12% |
| down | 324 | 2.50 | 0.00 | 54.7 | Bi85 4%, Bi91 4%, Bi93 3% |

The orbital that holds the electron, or part of it, spans 25.3 atoms and lies near the conduction band's edge, so the electron has gone to the band. From this start the defect doesn't localise that carrier, so this isn't counted as a charge state of its own. The carrier is taken as free, which leaves out any weaker binding.

##### Its transition levels

Only charge +1 counts as a state of its own, so no level is found.

#### The Zr-on-Bi substitute, on site Bi1

##### Charge +1, with two parallel spins

VASP printed this energy after each step of the relaxation, in eV, and then these last iterations.

```
   1 F= -.12494819E+04 E0= -.12494747E+04  d E =-.144557E-01  mag=     2.0000
   1 F= -.12494875E+04 E0= -.12494807E+04  d E =-.124949E+04  mag=     2.0000
   2 F= -.12453371E+04 E0= -.12453365E+04  d E =-.124534E+04  mag=     2.0000
   3 F= -.12494485E+04 E0= -.12494427E+04  d E =-.124945E+04  mag=     2.0000
   4 F= -.12493508E+04 E0= -.12493469E+04  d E =-.124935E+04  mag=     2.0000
   5 F= -.12495019E+04 E0= -.12494970E+04  d E =-.124950E+04  mag=     2.0000
   6 F= -.12494806E+04 E0= -.12494769E+04  d E =-.124948E+04  mag=     2.0000
   7 F= -.12495236E+04 E0= -.12495191E+04  d E =-.124952E+04  mag=     2.0000
   8 F= -.12495325E+04 E0= -.12495283E+04  d E =-.124953E+04  mag=     2.0000
   9 F= -.12494048E+04 E0= -.12494022E+04  d E =-.124940E+04  mag=     2.0000
  10 F= -.12495361E+04 E0= -.12495331E+04  d E =-.124954E+04  mag=     2.0000
  11 F= -.12495627E+04 E0= -.12495603E+04  d E =-.124956E+04  mag=     2.0000
  12 F= -.12493308E+04 E0= -.12493308E+04  d E =-.124933E+04  mag=     2.0000
  13 F= -.12496072E+04 E0= -.12496069E+04  d E =-.124961E+04  mag=     2.0000
  14 F= -.12496566E+04 E0= -.12496566E+04  d E =-.124966E+04  mag=     2.0000
  15 F= -.12497504E+04 E0= -.12497504E+04  d E =-.124975E+04  mag=     2.0000
  16 F= -.12496480E+04 E0= -.12496480E+04  d E =-.124965E+04  mag=     2.0000
  17 F= -.12498532E+04 E0= -.12498532E+04  d E =-.124985E+04  mag=     2.0000
  18 F= -.12498203E+04 E0= -.12498203E+04  d E =-.124982E+04  mag=     2.0000
  19 F= -.12498830E+04 E0= -.12498830E+04  d E =-.124988E+04  mag=     2.0000
  20 F= -.12498774E+04 E0= -.12498774E+04  d E =-.124988E+04  mag=     2.0000
  21 F= -.12498948E+04 E0= -.12498948E+04  d E =-.124989E+04  mag=     2.0000
  22 F= -.12499040E+04 E0= -.12499040E+04  d E =-.124990E+04  mag=     2.0000
  23 F= -.12495856E+04 E0= -.12495856E+04  d E =-.124959E+04  mag=     2.0000
  24 F= -.12499125E+04 E0= -.12499125E+04  d E =-.124991E+04  mag=     2.0000
  25 F= -.12499226E+04 E0= -.12499226E+04  d E =-.124992E+04  mag=     2.0000
  26 F= -.12499370E+04 E0= -.12499370E+04  d E =-.124994E+04  mag=     2.0000
  27 F= -.12499515E+04 E0= -.12499515E+04  d E =-.124995E+04  mag=     2.0000
  28 F= -.12499668E+04 E0= -.12499668E+04  d E =-.124997E+04  mag=     2.0000
  29 F= -.12499791E+04 E0= -.12499791E+04  d E =-.124998E+04  mag=     2.0000
  30 F= -.12496501E+04 E0= -.12496501E+04  d E =-.124965E+04  mag=     2.0000
  31 F= -.12499872E+04 E0= -.12499872E+04  d E =-.124999E+04  mag=     2.0000
  32 F= -.12499849E+04 E0= -.12499849E+04  d E =-.124998E+04  mag=     2.0000
  33 F= -.12499951E+04 E0= -.12499951E+04  d E =-.125000E+04  mag=     2.0000
  34 F= -.12499971E+04 E0= -.12499971E+04  d E =-.125000E+04  mag=     2.0000
  35 F= -.12499985E+04 E0= -.12499985E+04  d E =-.125000E+04  mag=     2.0000
  36 F= -.12500023E+04 E0= -.12500023E+04  d E =-.125000E+04  mag=     2.0000
  37 F= -.12499783E+04 E0= -.12499783E+04  d E =-.124998E+04  mag=     2.0000
  38 F= -.12500060E+04 E0= -.12500060E+04  d E =-.125001E+04  mag=     2.0000
  39 F= -.12499866E+04 E0= -.12499866E+04  d E =-.124999E+04  mag=     2.0000
  40 F= -.12500074E+04 E0= -.12500074E+04  d E =-.125001E+04  mag=     2.0000
  41 F= -.12500073E+04 E0= -.12500073E+04  d E =-.125001E+04  mag=     2.0000
   1 F= -.12500087E+04 E0= -.12500087E+04  d E =-.857894E-38  mag=     2.0000

       N       E                     dE             d eps       ncg     rms          rms(c)
DAV:   1    -0.125000874166E+04   -0.12500E+04   -0.27256E-04   704   0.272E-02    0.131E-02
DAV:   2    -0.125000874498E+04   -0.33207E-05   -0.50051E-05   688   0.112E-02    0.141E-02
DAV:   3    -0.125000874729E+04   -0.23125E-05   -0.18696E-05   688   0.629E-03
   1 F= -.12500087E+04 E0= -.12500087E+04  d E =-.857894E-38  mag=     2.0000

  free  energy   TOTEN  =     -1250.00874729 eV
  energy  without entropy=    -1250.00874729  energy(sigma->0) =    -1250.00874729
```

It has 2 holes more than the nominal charges would give. It started from the neutral state's atoms. In 43 steps F fell by 0.53 eV, E0 ended at −1250.0087 eV, and the largest force ended at 0.099 eV/Å. The cell's moment was held at 2.00 μB. The relaxation and the second sampling of k took 169 min of wall time on 16 CPU cores.

Its atoms are F 1 to 80, Zr 81, Sb 82 to 83, Ta 84 to 85 and Bi 86 to 96. These are the relaxed atoms nearest to the defect, and any others that moved far or hold much spin, with the moments that VASP found in their spheres.

| Atom | From the defect (Å) | Offset x, y, z (Å) | Moved (Å) | Moment (μB) |
|---|---|---|---|---|
| Zr81 (the defect's) | 0.00 | 0.00 0.00 0.00 | 0.96 | −0.03 |
| F55 | 1.88 | −0.73 −1.12 −1.32 | 0.57 | 0.00 |
| F58 | 2.02 | −0.59 1.93 0.17 | 0.22 | 0.00 |
| F41 | 2.02 | 2.01 0.17 0.17 | 0.21 | 0.00 |
| F40 | 2.07 | 0.15 −1.57 1.33 | 0.61 | 0.48 |
| F8 | 2.07 | −1.50 −0.47 1.34 | 0.58 | 0.48 |
| F14 | 2.31 | 0.66 0.97 −1.99 | 0.48 | 0.00 |
| F73 | 2.44 | 0.59 0.85 2.21 | 0.51 | 0.70 |
| F4 | 2.94 | −2.73 0.75 −0.82 | 0.23 | 0.01 |
| F52 | 2.99 | 1.76 −2.27 −0.83 | 0.22 | 0.01 |
| F56 | 3.52 | 1.71 2.53 1.76 | 0.26 | 0.19 |
| F59 | 3.84 | −1.63 0.36 −3.46 | 0.05 | 0.00 |
| F47 | 3.86 | 0.98 −1.39 −3.46 | 0.05 | 0.00 |
| F26 | 3.91 | −2.15 −3.25 0.31 | 0.13 | 0.00 |

These pairs are much closer than any of their kind in the perfect crystal: F–F at 1.98 Å and F–F at 2.06 Å.

VASP's levels round the last filled one were these, in eV.

```
 spin component 1
 k-point     1 :       0.2300    0.2700    0.2080
  band No.  band energies     occupation
    325      -2.3751      1.00000
    326      -2.3718      1.00000
    327      -2.3390      1.00000
    328      -2.3318      1.00000
    329      -2.3130      1.00000
    330      -2.2945      1.00000
    331       0.0454      0.00000
    332       0.1743      0.00000
    333       0.5308      0.00000
    334       0.6600      0.00000
    335       0.8057      0.00000
    336       0.8207      0.00000
 spin component 2
 k-point     1 :       0.2300    0.2700    0.2080
  band No.  band energies     occupation
    323      -2.3735      1.00000
    324      -2.3604      1.00000
    325      -2.3363      1.00000
    326      -2.3305      1.00000
    327      -2.3084      1.00000
    328      -2.2897      1.00000
    329      -0.5568      0.00000
    330      -0.4219      0.00000
    331       0.0487      0.00000
    332       0.1764      0.00000
    333       0.5328      0.00000
    334       0.6641      0.00000
```

The mean potential at the atoms differs from the perfect cell's so that +0.047 eV is added to each, and the perfect cell's highest filled level, −2.340 eV, is taken away. The shares are from VASP's projections on the atoms.

| Spin | Band | Level (eV) | Filling | Atoms spanned | Largest shares |
|---|---|---|---|---|---|
| up | 330 | 0.09 | 1.00 | 10.5 | F53 21%, F78 17%, F26 8% |
| up | 331 | 2.43 | 0.00 | 23.3 | Bi92 13%, F76 6%, F59 5% |
| down | 328 | 0.10 | 1.00 | 10.1 | F53 21%, F78 18%, F26 9% |
| down | 329 | 1.83 | 0.00 | 2.1 | F8 49%, F40 48% |
| down | 330 | 1.97 | 0.00 | 1.7 | F73 75%, F56 19% |

VASP's potentials at the atoms were these, in eV.

```
       1 -83.6848       2 -83.7029       3 -82.4520       4 -82.8281       5 -82.9997
       6 -82.7108       7 -82.4594       8 -83.6107       9 -82.7450      10 -82.8877
      11 -82.5850      12 -82.8072      13 -82.4638      14 -83.5858      15 -82.8262
      16 -82.4291      17 -83.1754      18 -83.6915      19 -82.4553      20 -83.5926
      21 -82.4944      22 -82.5825      23 -83.6035      24 -83.4720      25 -82.8708
      26 -82.4654      27 -82.7799      28 -82.7635      29 -82.5397      30 -82.6312
      31 -82.4265      32 -82.4235      33 -82.8987      34 -83.1755      35 -82.5012
      36 -82.5980      37 -83.7046      38 -82.4606      39 -83.4767      40 -83.6106
      41 -83.7765      42 -83.4539      43 -82.4295      44 -82.7949      45 -82.7576
      46 -82.5479      47 -82.8595      48 -82.6902      49 -82.9842      50 -82.7777
      51 -82.5812      52 -82.8001      53 -82.2805      54 -82.7039      55 -82.5036
      56 -83.1454      57 -83.0464      58 -83.7818      59 -82.8525      60 -83.8082
      61 -82.4307      62 -82.5891      63 -83.8218      64 -83.5303      65 -82.4127
      66 -82.6151      67 -82.9021      68 -82.6241      69 -82.7158      70 -82.7655
      71 -82.4920      72 -82.4491      73 -83.5632      74 -83.0443      75 -82.6049
      76 -82.8754      77 -83.4506      78 -82.2791      79 -83.5289      80 -82.7022
      81 -89.2050      82 -98.4648      83 -98.2812      84 -49.5345      85 -49.2517
      86 -71.6713      87 -71.8684      88 -71.8686      89 -71.7579      90 -71.7555
      91 -71.9127      92 -72.1680      93 -71.9640      94 -71.9792      95 -71.6519
      96 -71.6535
```

The point-charge model gives +0.288 eV for the images. Beyond 4.75 Å the 61 far atoms' potentials differ from the model's by +0.111 V, with a scatter of 0.092 V. So E_corr = 0.288 − (+1)(0.111) = +0.176 eV.

E_defect − E_perfect = −1250.0087 − (−1280.2849) = 30.276 eV.

With the second sampling of k the same atoms gave this.

```
   1 F= -.12499931E+04 E0= -.12499931E+04  d E =-.340910E-42  mag=     2.0000
```

There the difference is −1249.9931 − (−1280.2689) = 30.276 eV. The error bar is √(0.000² + 0.092² + 0.003²), which is rounded to 0.09 eV.

Against the pure elements, with E_F = 0, E_f = 30.276 + (0.176) + (−58.217) − (−22.533) + (+1)(−3.459) = −8.69 ± 0.09 eV. It becomes −8.69 + (−11.31) − (−20.28) = 0.27 eV when F-rich and −8.69 + (−10.17) − (−19.36) = 0.50 eV when F-poor.

##### Charge +1, another start

VASP printed this energy after each step of the relaxation, in eV, and then these last iterations.

```
   1 F= -.12487915E+04 E0= -.12487819E+04  d E =-.190598E-01
   1 F= -.12488562E+04 E0= -.12488476E+04  d E =-.124886E+04
   2 F= -.12486477E+04 E0= -.12486398E+04  d E =-.124865E+04
   3 F= -.12439054E+04 E0= -.12438911E+04  d E =-.124391E+04
   4 F= -.12485158E+04 E0= -.12485089E+04  d E =-.124852E+04
   5 F= -.12486982E+04 E0= -.12486903E+04  d E =-.124870E+04
   6 F= -.12487345E+04 E0= -.12487251E+04  d E =-.124873E+04
   7 F= -.12485786E+04 E0= -.12485668E+04  d E =-.124858E+04
   8 F= -.12475561E+04 E0= -.12475415E+04  d E =-.124756E+04
   9 F= -.12485874E+04 E0= -.12485755E+04  d E =-.124859E+04
  10 F= -.12487617E+04 E0= -.12487504E+04  d E =-.124876E+04
  11 F= -.12483671E+04 E0= -.12483557E+04  d E =-.124837E+04
  12 F= -.12488224E+04 E0= -.12488109E+04  d E =-.124882E+04
   1 F= -.12488358E+04 E0= -.12488258E+04  d E =-.200979E-01
   1 F= -.12488610E+04 E0= -.12488526E+04  d E =-.168325E-01

       N       E                     dE             d eps       ncg     rms          rms(c)
DAV:   1    -0.124886295546E+04   -0.12489E+04   -0.11856E-02   544   0.128E-01    0.153E+00
DAV:   2    -0.124886036016E+04    0.25953E-02   -0.27739E-03   384   0.796E-02    0.542E-01
DAV:   3    -0.124886102762E+04   -0.66746E-03   -0.12416E-03   392   0.615E-02
   1 F= -.12488610E+04 E0= -.12488526E+04  d E =-.168325E-01

  free  energy   TOTEN  =     -1248.86102762 eV
  energy  without entropy=    -1248.84419512  energy(sigma->0) =    -1248.85261137
```

It started from the neutral state's atoms. In 15 steps F fell by 0.07 eV, E0 ended at −1248.8526 eV, and the largest force ended at 0.439 eV/Å. Its electrons are even in number, and this run had no unpaired spins. The relaxation and the second sampling of k took 199 min of wall time on 16 CPU cores.

Its atoms are F 1 to 80, Zr 81, Sb 82 to 83, Ta 84 to 85 and Bi 86 to 96. These are the relaxed atoms nearest to the defect, and any others that moved far.

| Atom | From the defect (Å) | Offset x, y, z (Å) | Moved (Å) |
|---|---|---|---|
| Zr81 (the defect's) | 0.00 | 0.00 0.00 0.00 | 0.28 |
| F40 | 1.94 | 0.63 −1.70 0.68 | 0.15 |
| F55 | 1.94 | −0.33 −0.50 −1.85 | 0.23 |
| F8 | 1.94 | −1.82 −0.07 0.68 | 0.15 |
| F41 | 2.14 | 2.02 0.50 −0.49 | 0.11 |
| F58 | 2.14 | −0.31 2.06 −0.49 | 0.11 |
| F73 | 2.21 | 0.74 1.10 1.77 | 0.38 |
| F4 | 3.36 | −2.72 1.11 −1.63 | 0.02 |
| F52 | 3.36 | 2.06 −2.09 −1.64 | 0.02 |
| F14 | 3.46 | 1.05 1.56 −2.90 | 0.04 |
| F36 | 3.46 | −0.74 −1.10 3.20 | 0.16 |
| F56 | 3.48 | 1.82 2.73 1.17 | 0.31 |
| F26 | 3.58 | −1.98 −2.96 −0.30 | 0.07 |
| F46 | 3.64 | −1.66 2.45 2.13 | 0.02 |

These pairs are much closer than any of their kind in the perfect crystal: F–F at 2.04 Å.

VASP's levels round the last filled one were these, in eV.

```
 k-point     1 :       0.2300    0.2700    0.2080
  band No.  band energies     occupation
    324      -2.4204      1.99997
    325      -2.4136      1.99980
    326      -2.4049      1.99809
    327      -2.4021      1.99629
    328      -2.3893      1.95407
    329      -2.3745      1.65828
    330      -2.3490      0.39351
    331       0.1479      0.00000
    332       0.3393      0.00000
    333       0.3884      0.00000
    334       0.7407      0.00000
    335       0.8820      0.00000
```

The mean potential at the atoms differs from the perfect cell's so that +0.065 eV is added to each, and the perfect cell's highest filled level, −2.340 eV, is taken away. The shares are from VASP's projections on the atoms.

| Band | Level (eV) | Filling | Atoms spanned | Largest shares |
|---|---|---|---|---|
| 329 | 0.03 | 0.83 | 30.7 | F21 6%, F32 6%, F13 5% |
| 330 | 0.06 | 0.20 | 5.7 | F73 34%, F56 22%, F8 5% |

The orbital that holds the hole, or part of it, spans 30.7 atoms and lies near the valence band's edge, so the hole has gone to the band. Another start for this charge left no carrier in a band, and that one counts as the defect's own state. Its cell's energy is 1.16 eV lower than this.

##### Charge 0

VASP printed this energy after each step of the relaxation, in eV, and then these last iterations.

```
   1 F= -.12510940E+04 E0= -.12510940E+04  d E =-.154054E-05  mag=     1.0000
   1 F= -.12513583E+04 E0= -.12513583E+04  d E =-.125136E+04  mag=     1.0000
   2 F= -.12517111E+04 E0= -.12517111E+04  d E =-.125171E+04  mag=     1.0000
   3 F= -.12517612E+04 E0= -.12517612E+04  d E =-.125176E+04  mag=     1.0000
   4 F= -.12517927E+04 E0= -.12517927E+04  d E =-.125179E+04  mag=     1.0000
   5 F= -.12518061E+04 E0= -.12518061E+04  d E =-.125181E+04  mag=     1.0000
   6 F= -.12518135E+04 E0= -.12518135E+04  d E =-.125181E+04  mag=     1.0000
   7 F= -.12517869E+04 E0= -.12517869E+04  d E =-.125179E+04  mag=     1.0000
   8 F= -.12518182E+04 E0= -.12518182E+04  d E =-.125182E+04  mag=     1.0000
   9 F= -.12518205E+04 E0= -.12518205E+04  d E =-.125182E+04  mag=     1.0000
  10 F= -.12518220E+04 E0= -.12518220E+04  d E =-.125182E+04  mag=     1.0000
  11 F= -.12518212E+04 E0= -.12518212E+04  d E =-.125182E+04  mag=     1.0000
  12 F= -.12516323E+04 E0= -.12516323E+04  d E =-.125163E+04  mag=     1.0000
  13 F= -.12518063E+04 E0= -.12518063E+04  d E =-.125181E+04  mag=     1.0000
  14 F= -.12518134E+04 E0= -.12518134E+04  d E =-.125181E+04  mag=     1.0000
  15 F= -.12515705E+04 E0= -.12515705E+04  d E =-.125157E+04  mag=     1.0000
   1 F= -.12518138E+04 E0= -.12518138E+04  d E =-.782020E-59  mag=     1.0000

       N       E                     dE             d eps       ncg     rms          rms(c)
DAV:   1    -0.125181380586E+04   -0.12518E+04   -0.62131E-04   760   0.493E-02    0.253E-02
DAV:   2    -0.125181381698E+04   -0.11127E-04   -0.10912E-04   720   0.194E-02    0.290E-02
DAV:   3    -0.125181381854E+04   -0.15572E-05   -0.33887E-05   712   0.896E-03
   1 F= -.12518138E+04 E0= -.12518138E+04  d E =-.782020E-59  mag=     1.0000

  free  energy   TOTEN  =     -1251.81381854 eV
  energy  without entropy=    -1251.81381854  energy(sigma->0) =    -1251.81381854
```

It has 1 hole more than the nominal charges would give. It started from PET-MAD's structure, with the bonds round one or two ions bent to hold the extra charge, slightly shaken. In 17 steps F fell by 0.72 eV, E0 ended at −1251.8138 eV, and the largest force ended at 0.087 eV/Å. The cell's moment is 1.00 μB. The relaxation and the second sampling of k took 79 min of wall time on 16 CPU cores.

Its atoms are F 1 to 80, Zr 81, Sb 82 to 83, Ta 84 to 85 and Bi 86 to 96. These are the relaxed atoms nearest to the defect, and any others that moved far or hold much spin, with the moments that VASP found in their spheres.

| Atom | From the defect (Å) | Offset x, y, z (Å) | Moved (Å) | Moment (μB) |
|---|---|---|---|---|
| Zr81 (the defect's) | 0.00 | 0.00 0.00 0.00 | 0.32 | −0.01 |
| F8 | 1.91 | −1.77 −0.03 0.70 | 0.17 | 0.01 |
| F40 | 1.91 | 0.65 −1.65 0.71 | 0.17 | 0.01 |
| F55 | 1.91 | −0.30 −0.46 −1.83 | 0.26 | 0.00 |
| F58 | 2.16 | −0.27 2.10 −0.44 | 0.10 | 0.00 |
| F41 | 2.16 | 2.05 0.54 −0.44 | 0.09 | 0.00 |
| F73 | 2.32 | 0.79 1.17 1.84 | 0.40 | 0.63 |
| F4 | 3.34 | −2.69 1.15 −1.60 | 0.03 | 0.00 |
| F52 | 3.34 | 2.10 −2.05 −1.60 | 0.03 | 0.00 |
| F14 | 3.46 | 1.08 1.61 −2.86 | 0.05 | 0.00 |
| F36 | 3.47 | −0.70 −1.05 3.23 | 0.18 | 0.01 |
| F26 | 3.52 | −1.95 −2.92 −0.26 | 0.07 | 0.00 |
| F56 | 3.56 | 1.86 2.78 1.21 | 0.29 | 0.26 |
| F46 | 3.68 | −1.63 2.48 2.17 | 0.03 | 0.00 |

These pairs are much closer than any of their kind in the perfect crystal: F–F at 2.03 Å.

VASP's levels round the last filled one were these, in eV.

```
 spin component 1
 k-point     1 :       0.2300    0.2700    0.2080
  band No.  band energies     occupation
    325      -2.3887      1.00000
    326      -2.3678      1.00000
    327      -2.3643      1.00000
    328      -2.2497      1.00000
    329      -2.2189      1.00000
    330      -2.1573      1.00000
    331       0.1764      0.00000
    332       0.3612      0.00000
    333       0.4008      0.00000
    334       0.7764      0.00000
    335       0.9040      0.00000
    336       0.9329      0.00000
 spin component 2
 k-point     1 :       0.2300    0.2700    0.2080
  band No.  band energies     occupation
    324      -2.3881      1.00000
    325      -2.3663      1.00000
    326      -2.3633      1.00000
    327      -2.2361      1.00000
    328      -2.2100      1.00000
    329      -2.1514      1.00000
    330      -0.9941      0.00000
    331       0.1773      0.00000
    332       0.3627      0.00000
    333       0.4022      0.00000
    334       0.7773      0.00000
    335       0.9049      0.00000
```

The mean potential at the atoms differs from the perfect cell's so that +0.017 eV is added to each, and the perfect cell's highest filled level, −2.340 eV, is taken away. The shares are from VASP's projections on the atoms.

| Spin | Band | Level (eV) | Filling | Atoms spanned | Largest shares |
|---|---|---|---|---|---|
| up | 328 | 0.11 | 1.00 | 5.9 | F55 35%, F8 16%, F40 12% |
| up | 329 | 0.14 | 1.00 | 7.8 | F55 25%, F40 19%, F8 14% |
| up | 330 | 0.20 | 1.00 | 3.3 | F40 39%, F8 37%, F52 7% |
| up | 331 | 2.53 | 0.00 | 28.9 | Bi91 9%, Bi93 7%, Bi94 7% |
| down | 327 | 0.12 | 1.00 | 5.8 | F55 34%, F8 19%, F40 12% |
| down | 328 | 0.15 | 1.00 | 7.5 | F55 25%, F40 21%, F8 13% |
| down | 329 | 0.21 | 1.00 | 3.3 | F40 39%, F8 38%, F52 7% |
| down | 330 | 1.36 | 0.00 | 2 | F73 66%, F56 27% |

E_defect − E_perfect = −1251.8138 − (−1280.2849) = 28.471 eV.

With the second sampling of k the same atoms gave this.

```
   1 F= -.12518027E+04 E0= -.12518027E+04  d E =-.583597E-13  mag=     1.0000
```

There the difference is −1251.8027 − (−1280.2689) = 28.466 eV. The error bar is √(0.005² + 0.011²), which is rounded to 0.01 eV.

Against the pure elements, with E_F = 0, E_f = 28.471 + (−58.217) − (−22.533) = −7.21 ± 0.01 eV. It becomes −7.21 + (−11.31) − (−20.28) = 1.75 eV when F-rich and −7.21 + (−10.17) − (−19.36) = 1.98 eV when F-poor.

##### Charge −1

VASP printed this energy after each step of the relaxation, in eV, and then these last iterations.

```
   1 F= -.12529158E+04 E0= -.12529158E+04  d E =-.491053E-12
   1 F= -.12530414E+04 E0= -.12530414E+04  d E =-.125304E+04
   2 F= -.12534013E+04 E0= -.12534013E+04  d E =-.125340E+04
   3 F= -.12534205E+04 E0= -.12534205E+04  d E =-.125342E+04
   4 F= -.12534531E+04 E0= -.12534531E+04  d E =-.125345E+04
   5 F= -.12534780E+04 E0= -.12534780E+04  d E =-.125348E+04
   6 F= -.12535077E+04 E0= -.12535077E+04  d E =-.125351E+04
   7 F= -.12535704E+04 E0= -.12535704E+04  d E =-.125357E+04
   8 F= -.12534250E+04 E0= -.12534250E+04  d E =-.125343E+04
   9 F= -.12536119E+04 E0= -.12536119E+04  d E =-.125361E+04
  10 F= -.12536480E+04 E0= -.12536480E+04  d E =-.125365E+04
  11 F= -.12536697E+04 E0= -.12536697E+04  d E =-.125367E+04
  12 F= -.12536754E+04 E0= -.12536754E+04  d E =-.125368E+04
  13 F= -.12536789E+04 E0= -.12536789E+04  d E =-.125368E+04
  14 F= -.12536805E+04 E0= -.12536805E+04  d E =-.125368E+04
  15 F= -.12536812E+04 E0= -.12536812E+04  d E =-.125368E+04
  16 F= -.12536814E+04 E0= -.12536814E+04  d E =-.125368E+04
  17 F= -.12536815E+04 E0= -.12536815E+04  d E =-.125368E+04
   1 F= -.12536818E+04 E0= -.12536818E+04  d E =-.311280E-22
   1 F= -.12535819E+04 E0= -.12535819E+04  d E =-.115496E-30
   1 F= -.12536814E+04 E0= -.12536814E+04  d E =-.154755E-20

       N       E                     dE             d eps       ncg     rms          rms(c)
...
DAV:   8    -0.125368217743E+04    0.39053E-01   -0.13993E-01  1080   0.231E+00    0.438E-01
DAV:   9    -0.125368153807E+04    0.63936E-03   -0.68082E-02   720   0.674E-01    0.337E-01
DAV:  10    -0.125368163803E+04   -0.99963E-04   -0.15942E-02   848   0.312E-01    0.221E-01
DAV:  11    -0.125368127013E+04    0.36791E-03   -0.33164E-03   848   0.242E-01    0.969E-02
DAV:  12    -0.125368152389E+04   -0.25376E-03   -0.27262E-03   800   0.174E-01    0.109E-01
DAV:  13    -0.125368137654E+04    0.14735E-03   -0.49073E-04   424   0.853E-02
   1 F= -.12536814E+04 E0= -.12536814E+04  d E =-.154755E-20

  free  energy   TOTEN  =     -1253.68137654 eV
  energy  without entropy=    -1253.68137654  energy(sigma->0) =    -1253.68137654
```

At this charge every ion could keep its nominal one. It started from the perfect crystal's positions, slightly shaken. In 21 steps F fell by 0.77 eV, E0 ended at −1253.6814 eV, and the largest force ended at 0.034 eV/Å. Its electrons are even in number, and this run had no unpaired spins. The relaxation and the second sampling of k took 32 min of wall time on 16 CPU cores.

Its atoms are F 1 to 80, Zr 81, Sb 82 to 83, Ta 84 to 85 and Bi 86 to 96. These are the relaxed atoms nearest to the defect, and any others that moved far.

| Atom | From the defect (Å) | Offset x, y, z (Å) | Moved (Å) |
|---|---|---|---|
| Zr81 (the defect's) | 0.00 | 0.00 0.00 0.00 | 0.34 |
| F73 | 1.91 | 0.43 0.63 1.75 | 0.42 |
| F8 | 1.94 | −1.92 −0.14 0.22 | 0.62 |
| F40 | 1.95 | 0.63 −1.84 0.18 | 0.66 |
| F55 | 2.11 | −0.09 −0.11 −2.11 | 0.71 |
| F41 | 2.17 | 2.05 0.55 −0.47 | 0.15 |
| F58 | 2.18 | −0.29 2.11 −0.46 | 0.14 |
| F26 | 3.51 | −1.96 −2.91 −0.16 | 0.11 |
| F4 | 3.53 | −2.78 1.34 −1.73 | 0.27 |
| F52 | 3.54 | 2.31 −2.02 −1.76 | 0.32 |
| F29 | 3.63 | 2.88 −0.65 2.12 | 0.10 |
| F46 | 3.64 | −1.71 2.42 2.11 | 0.10 |
| F36 | 3.64 | −0.87 −1.27 3.30 | 0.12 |
| F14 | 3.65 | 1.25 1.89 −2.87 | 0.37 |
| Bi92 | 4.26 | 0.42 0.65 −4.19 | 0.33 |

VASP's levels round the last filled one were these, in eV.

```
 k-point     1 :       0.2300    0.2700    0.2080
  band No.  band energies     occupation
    325      -2.3374      2.00000
    326      -2.3187      2.00000
    327      -2.3048      2.00000
    328      -2.2081      2.00000
    329      -2.1994      2.00000
    330      -2.1391      2.00000
    331       0.1766      0.00000
    332       0.4026      0.00000
    333       0.4337      0.00000
    334       0.6628      0.00000
    335       0.8108      0.00000
    336       0.8811      0.00000
```

The mean potential at the atoms differs from the perfect cell's so that −0.024 eV is added to each, and the perfect cell's highest filled level, −2.340 eV, is taken away. The shares are from VASP's projections on the atoms.

| Band | Level (eV) | Filling | Atoms spanned | Largest shares |
|---|---|---|---|---|
| 328 | 0.11 | 1.00 | 8.3 | F76 19%, F59 19%, F47 15% |
| 329 | 0.12 | 1.00 | 4.2 | F73 46%, F40 8%, F36 6% |
| 330 | 0.18 | 1.00 | 3 | F73 55%, F8 14%, F29 7% |
| 331 | 2.49 | 0.00 | 22.3 | Bi93 9%, Bi91 9%, Bi94 8% |

VASP's potentials at the atoms were these, in eV.

```
       1 -83.5494       2 -83.1833       3 -82.4116       4 -82.7536       5 -82.8052
       6 -82.6197       7 -82.5845       8 -82.1024       9 -82.8490      10 -82.9670
      11 -82.7420      12 -82.6766      13 -82.3980      14 -82.8804      15 -82.7791
      16 -82.5535      17 -83.1614      18 -83.4923      19 -82.5822      20 -83.8231
      21 -82.4468      22 -82.5943      23 -83.8134      24 -83.5191      25 -82.5519
      26 -82.7542      27 -82.7972      28 -82.6805      29 -82.7244      30 -82.7356
      31 -82.5771      32 -82.5243      33 -82.7972      34 -83.1634      35 -82.7586
      36 -82.7949      37 -83.1744      38 -82.4214      39 -83.5239      40 -82.1926
      41 -83.3219      42 -83.6011      43 -82.5258      44 -82.6880      45 -82.8395
      46 -82.7283      47 -82.5483      48 -82.5384      49 -82.7781      50 -82.8066
      51 -82.5858      52 -82.7634      53 -82.6876      54 -82.7925      55 -82.4375
      56 -82.5234      57 -83.1719      58 -83.3130      59 -82.5446      60 -83.6067
      61 -82.5782      62 -82.7246      63 -83.6687      64 -83.5699      65 -82.5426
      66 -82.5574      67 -82.9537      68 -82.7325      69 -82.6140      70 -82.6727
      71 -82.4481      72 -82.4014      73 -81.6898      74 -83.1681      75 -82.5340
      76 -82.3688      77 -83.6067      78 -82.6676      79 -83.5708      80 -82.5143
      81 -88.2811      82 -98.4166      83 -98.6431      84 -49.3729      85 -49.4127
      86 -71.8691      87 -71.8945      88 -71.8916      89 -71.7096      90 -71.7131
      91 -71.8384      92 -71.8519      93 -72.0303      94 -72.0209      95 -71.8226
      96 -71.8209
```

The point-charge model gives +0.288 eV for the images. Beyond 4.75 Å the 51 far atoms' potentials differ from the model's by −0.131 V, with a scatter of 0.117 V. So E_corr = 0.288 − (−1)(−0.131) = +0.157 eV.

E_defect − E_perfect = −1253.6814 − (−1280.2849) = 26.604 eV.

With the second sampling of k the same atoms gave this.

```
   1 F= -.12536655E+04 E0= -.12536655E+04  d E =-.661442E-26
```

There the difference is −1253.6655 − (−1280.2689) = 26.603 eV. The error bar is √(0.000² + 0.117² + 0.001²), which is rounded to 0.12 eV.

Against the pure elements, with E_F = 0, E_f = 26.604 + (0.157) + (−58.217) − (−22.533) + (−1)(−3.459) = −5.46 ± 0.12 eV. It becomes −5.46 + (−11.31) − (−20.28) = 3.50 eV when F-rich and −5.46 + (−10.17) − (−19.36) = 3.73 eV when F-poor.

##### Its transition levels

Its lowest states cross where E_F = (−7.21 − (−8.69))/1 = 1.48 eV, from +1 to 0 and E_F = (−5.46 − (−7.21))/1 = 1.75 eV, from 0 to −1.

#### The O-on-F substitute, on site F1

##### Charge +1, with two parallel spins

VASP printed this energy after each step of the relaxation, in eV, and then these last iterations.

```
   1 F= -.12776941E+04 E0= -.12776882E+04  d E =-.117735E-01  mag=     2.0000
   1 F= -.12778032E+04 E0= -.12777988E+04  d E =-.127780E+04  mag=     2.0000
   2 F= -.12776176E+04 E0= -.12776176E+04  d E =-.127762E+04  mag=     2.0000
   3 F= -.12780646E+04 E0= -.12780646E+04  d E =-.127806E+04  mag=     2.0000
   4 F= -.12781624E+04 E0= -.12781624E+04  d E =-.127816E+04  mag=     2.0000
   5 F= -.12782532E+04 E0= -.12782532E+04  d E =-.127825E+04  mag=     2.0000
   6 F= -.12782914E+04 E0= -.12782914E+04  d E =-.127829E+04  mag=     2.0000
   7 F= -.12783162E+04 E0= -.12783162E+04  d E =-.127832E+04  mag=     2.0000
   8 F= -.12783405E+04 E0= -.12783405E+04  d E =-.127834E+04  mag=     2.0000
   9 F= -.12783865E+04 E0= -.12783865E+04  d E =-.127839E+04  mag=     2.0000
  10 F= -.12784310E+04 E0= -.12784310E+04  d E =-.127843E+04  mag=     2.0000
  11 F= -.12784495E+04 E0= -.12784495E+04  d E =-.127845E+04  mag=     2.0000
  12 F= -.12784690E+04 E0= -.12784690E+04  d E =-.127847E+04  mag=     2.0000
  13 F= -.12784737E+04 E0= -.12784737E+04  d E =-.127847E+04  mag=     2.0000
  14 F= -.12784816E+04 E0= -.12784816E+04  d E =-.127848E+04  mag=     2.0000
  15 F= -.12784885E+04 E0= -.12784885E+04  d E =-.127849E+04  mag=     2.0000
  16 F= -.12784891E+04 E0= -.12784891E+04  d E =-.127849E+04  mag=     2.0000
  17 F= -.12766560E+04 E0= -.12766560E+04  d E =-.127666E+04  mag=     2.0000
  18 F= -.12784810E+04 E0= -.12784810E+04  d E =-.127848E+04  mag=     2.0000
  19 F= -.12784883E+04 E0= -.12784883E+04  d E =-.127849E+04  mag=     2.0000
  20 F= -.12784971E+04 E0= -.12784971E+04  d E =-.127850E+04  mag=     2.0000
  21 F= -.12784957E+04 E0= -.12784957E+04  d E =-.127850E+04  mag=     2.0000
  22 F= -.12784974E+04 E0= -.12784974E+04  d E =-.127850E+04  mag=     2.0000
  23 F= -.12783358E+04 E0= -.12783358E+04  d E =-.127834E+04  mag=     2.0000
  24 F= -.12784874E+04 E0= -.12784874E+04  d E =-.127849E+04  mag=     2.0000
  25 F= -.12784864E+04 E0= -.12784864E+04  d E =-.127849E+04  mag=     2.0000
  26 F= -.12784918E+04 E0= -.12784918E+04  d E =-.127849E+04  mag=     2.0000
  27 F= -.12784926E+04 E0= -.12784926E+04  d E =-.127849E+04  mag=     2.0000
   1 F= -.12784969E+04 E0= -.12784969E+04  d E =-.107802E-14  mag=     2.0000

       N       E                     dE             d eps       ncg     rms          rms(c)
DAV:   1    -0.127849687342E+04   -0.12785E+04   -0.25864E-04   680   0.322E-02    0.147E-02
DAV:   2    -0.127849687749E+04   -0.40731E-05   -0.60393E-05   680   0.143E-02    0.177E-02
DAV:   3    -0.127849687938E+04   -0.18865E-05   -0.19834E-05   680   0.677E-03
   1 F= -.12784969E+04 E0= -.12784969E+04  d E =-.107802E-14  mag=     2.0000

  free  energy   TOTEN  =     -1278.49687938 eV
  energy  without entropy=    -1278.49687938  energy(sigma->0) =    -1278.49687938
```

It has 2 holes more than the nominal charges would give. It started from the neutral state's atoms. In 29 steps F fell by 0.80 eV, E0 ended at −1278.4969 eV, and the largest force ended at 0.056 eV/Å. The cell's moment was held at 2.00 μB. The relaxation and the second sampling of k took 85 min of wall time on 16 CPU cores.

Its atoms are O 1, F 2 to 80, Sb 81 to 82, Ta 83 to 84 and Bi 85 to 96. These are the relaxed atoms nearest to the defect, and any others that moved far or hold much spin, with the moments that VASP found in their spheres.

| Atom | From the defect (Å) | Offset x, y, z (Å) | Moved (Å) | Moment (μB) |
|---|---|---|---|---|
| O1 (the defect's) | 0.00 | 0.00 0.00 0.00 | 0.21 | 1.55 |
| Bi91 | 2.45 | −2.30 −0.39 0.74 | 0.31 | −0.02 |
| F12 | 2.53 | −0.03 −2.25 −1.16 | 0.19 | 0.04 |
| F62 | 2.69 | 2.21 −1.51 0.18 | 0.13 | 0.02 |
| Bi94 | 2.70 | 2.61 0.26 −0.63 | 0.59 | −0.01 |
| F5 | 2.72 | 1.54 −0.24 −2.23 | 0.28 | 0.01 |
| F67 | 2.77 | 2.26 1.15 1.11 | 0.04 | 0.01 |
| F69 | 2.77 | 0.87 −0.89 2.48 | 0.03 | 0.01 |
| F33 | 2.78 | −1.47 0.50 2.31 | 0.05 | 0.00 |
| F18 | 2.82 | −2.31 1.61 −0.02 | 0.12 | 0.01 |
| F15 | 2.85 | −2.44 −0.89 −1.17 | 0.14 | 0.00 |
| F54 | 2.85 | −0.94 1.09 −2.46 | 0.18 | 0.01 |
| F63 | 2.87 | 1.45 2.18 −1.17 | 0.20 | 0.01 |
| F80 | 2.88 | −1.49 −2.16 1.19 | 0.12 | 0.00 |
| F8 | 4.54 | 4.49 −0.26 0.66 | 0.46 | 0.00 |
| F4 | 4.55 | 4.13 1.00 −1.64 | 0.49 | 0.00 |

VASP's levels round the last filled one were these, in eV.

```
 spin component 1
 k-point     1 :       0.2300    0.2700    0.2080
  band No.  band energies     occupation
    321      -2.3096      1.00000
    322      -2.2806      1.00000
    323      -2.2681      1.00000
    324      -2.2496      1.00000
    325      -2.2238      1.00000
    326      -2.2122      1.00000
    327      -0.0781      0.00000
    328       0.0925      0.00000
    329       0.3661      0.00000
    330       0.5320      0.00000
    331       0.5741      0.00000
    332       0.7374      0.00000
 spin component 2
 k-point     1 :       0.2300    0.2700    0.2080
  band No.  band energies     occupation
    319      -2.3085      1.00000
    320      -2.2799      1.00000
    321      -2.2673      1.00000
    322      -2.2485      1.00000
    323      -2.2229      1.00000
    324      -2.2109      1.00000
    325      -0.4412      0.00000
    326      -0.3871      0.00000
    327      -0.0596      0.00000
    328       0.1203      0.00000
    329       0.4189      0.00000
    330       0.5501      0.00000
```

The mean potential at the atoms differs from the perfect cell's so that −0.009 eV is added to each, and the perfect cell's highest filled level, −2.340 eV, is taken away. The shares are from VASP's projections on the atoms.

| Spin | Band | Level (eV) | Filling | Atoms spanned | Largest shares |
|---|---|---|---|---|---|
| up | 325 | 0.11 | 1.00 | 7.1 | F21 29%, F32 19%, F7 10% |
| up | 326 | 0.12 | 1.00 | 8.9 | F38 28%, F75 12%, F66 7% |
| up | 327 | 2.25 | 0.00 | 19.2 | Bi85 12%, Bi94 9%, F73 7% |
| down | 323 | 0.11 | 1.00 | 7.1 | F21 29%, F32 19%, F7 11% |
| down | 324 | 0.12 | 1.00 | 8.8 | F38 28%, F75 12%, F71 7% |
| down | 325 | 1.89 | 0.00 | 1.3 | O1 86% |
| down | 326 | 1.94 | 0.00 | 1.5 | O1 82% |
| down | 327 | 2.27 | 0.00 | 20.1 | Bi85 11%, Bi94 9%, F73 7% |

VASP's potentials at the atoms were these, in eV.

```
       1 -81.3246       2 -83.4342       3 -82.3764       4 -83.3197       5 -82.8804
       6 -82.5537       7 -82.3899       8 -83.6186       9 -82.9942      10 -82.8163
      11 -82.5210      12 -82.8849      13 -82.3341      14 -82.6605      15 -83.0243
      16 -82.3590      17 -82.9267      18 -83.7095      19 -82.4405      20 -83.8411
      21 -82.3430      22 -82.5418      23 -83.7094      24 -83.3631      25 -82.2921
      26 -82.6393      27 -82.8398      28 -82.5426      29 -82.5665      30 -82.5224
      31 -82.3613      32 -82.3534      33 -83.1353      34 -82.9452      35 -82.6294
      36 -82.5839      37 -83.5114      38 -82.1804      39 -83.3855      40 -82.8151
      41 -83.8149      42 -83.4040      43 -82.3323      44 -82.7244      45 -82.8466
      46 -82.5032      47 -82.4971      48 -83.2102      49 -82.8469      50 -82.9630
      51 -82.8117      52 -82.5450      53 -82.4316      54 -82.6794      55 -83.1049
      56 -82.2970      57 -82.9404      58 -83.7633      59 -82.5015      60 -83.6809
      61 -82.3368      62 -82.9246      63 -83.4107      64 -83.3129      65 -82.3475
      66 -82.5147      67 -83.0954      68 -82.5517      69 -82.5973      70 -82.5920
      71 -82.4108      72 -82.4341      73 -83.1542      74 -82.9725      75 -82.4150
      76 -82.7539      77 -83.4300      78 -82.7766      79 -83.3378      80 -82.8719
      81 -98.2759      82 -98.5233      83 -49.1315      84 -49.1778      85 -72.2248
      86 -71.6600      87 -72.0607      88 -71.8990      89 -71.6503      90 -71.6064
      91 -72.1782      92 -71.7263      93 -71.8444      94 -72.2551      95 -71.5741
      96 -71.5723
```

The point-charge model gives +0.288 eV for the images. Beyond 4.75 Å the 66 far atoms' potentials differ from the model's by +0.022 V, with a scatter of 0.132 V. So E_corr = 0.288 − (+1)(0.022) = +0.265 eV.

E_defect − E_perfect = −1278.4969 − (−1280.2849) = 1.788 eV.

With the second sampling of k the same atoms gave this.

```
   1 F= -.12784803E+04 E0= -.12784803E+04  d E =-.175123E-21  mag=     2.0000
```

There the difference is −1278.4803 − (−1280.2689) = 1.789 eV. The error bar is √(0.001² + 0.132² + 0.003²), which is rounded to 0.13 eV.

Against the pure elements, with E_F = 0, E_f = 1.788 + (0.265) + (−2.857) − (−5.676) + (+1)(−3.459) = 1.41 ± 0.13 eV. It becomes 1.41 + (0.00) − (0.00) = 1.42 eV when F-rich and 1.41 + (−0.23) − (0.00) = 1.19 eV when F-poor.

##### Charge +1, another start

VASP printed this energy after each step of the relaxation, in eV, and then these last iterations.

```
   1 F= -.12767522E+04 E0= -.12767412E+04  d E =-.220113E-01
   1 F= -.12767641E+04 E0= -.12767544E+04  d E =-.127676E+04
   2 F= -.12767821E+04 E0= -.12767718E+04  d E =-.127678E+04
   3 F= -.12767844E+04 E0= -.12767743E+04  d E =-.127678E+04
   4 F= -.12767865E+04 E0= -.12767765E+04  d E =-.127679E+04
   5 F= -.12767863E+04 E0= -.12767767E+04  d E =-.127679E+04
   6 F= -.12767876E+04 E0= -.12767777E+04  d E =-.127679E+04
   7 F= -.12767881E+04 E0= -.12767777E+04  d E =-.127679E+04
   8 F= -.12767880E+04 E0= -.12767778E+04  d E =-.127679E+04
   1 F= -.12767882E+04 E0= -.12767786E+04  d E =-.192805E-01

       N       E                     dE             d eps       ncg     rms          rms(c)
...
DAV:  13    -0.127678854860E+04   -0.14995E-03   -0.11757E-02   696   0.251E-01    0.435E-01
DAV:  14    -0.127678794936E+04    0.59924E-03   -0.21095E-03   668   0.128E-01    0.291E-01
DAV:  15    -0.127678840977E+04   -0.46042E-03   -0.12033E-03   404   0.770E-02    0.587E-01
DAV:  16    -0.127678752040E+04    0.88937E-03   -0.34757E-03   364   0.780E-02    0.193E-01
DAV:  17    -0.127678837803E+04   -0.85763E-03   -0.87819E-04   476   0.694E-02    0.227E-01
DAV:  18    -0.127678822576E+04    0.15228E-03   -0.92589E-04   356   0.387E-02
   1 F= -.12767882E+04 E0= -.12767786E+04  d E =-.192805E-01

  free  energy   TOTEN  =     -1276.78822576 eV
  energy  without entropy=    -1276.76894531  energy(sigma->0) =    -1276.77858553
```

It has 2 holes more than the nominal charges would give. It started from the neutral state's atoms. In 10 steps F fell by 0.04 eV, E0 ended at −1276.7786 eV, and the largest force ended at 0.048 eV/Å. Its electrons are even in number, and this run had no unpaired spins. The relaxation and the second sampling of k took 19 min of wall time on 16 CPU cores.

Its atoms are O 1, F 2 to 80, Sb 81 to 82, Ta 83 to 84 and Bi 85 to 96. These are the relaxed atoms nearest to the defect, and any others that moved far.

| Atom | From the defect (Å) | Offset x, y, z (Å) | Moved (Å) |
|---|---|---|---|
| O1 (the defect's) | 0.00 | 0.00 0.00 0.00 | 0.12 |
| Bi94 | 2.18 | 2.13 0.01 −0.46 | 0.05 |
| Bi91 | 2.18 | −1.96 −0.61 0.72 | 0.04 |
| F5 | 2.66 | 1.35 −0.53 −2.23 | 0.08 |
| F63 | 2.71 | 1.43 2.02 −1.09 | 0.06 |
| F18 | 2.72 | −2.32 1.42 0.09 | 0.07 |
| F54 | 2.74 | −0.94 0.97 −2.38 | 0.01 |
| F33 | 2.78 | −1.35 0.25 2.42 | 0.07 |
| F15 | 2.80 | −2.28 −1.11 −1.19 | 0.06 |
| F67 | 2.81 | 2.31 0.91 1.31 | 0.05 |
| F16 | 2.84 | 0.03 2.39 1.53 | 0.02 |
| F12 | 2.86 | 0.09 −2.64 −1.09 | 0.06 |
| F69 | 2.99 | 0.97 −1.19 2.57 | 0.03 |
| F62 | 3.02 | 2.38 −1.84 0.22 | 0.06 |

VASP's levels round the last filled one were these, in eV.

```
 k-point     1 :       0.2300    0.2700    0.2080
  band No.  band energies     occupation
    320      -2.4146      2.00000
    321      -2.4107      2.00000
    322      -2.3917      1.99965
    323      -2.3861      1.99854
    324      -2.3675      1.93829
    325      -2.3522      1.56856
    326      -2.3314      0.49497
    327       0.0980      0.00000
    328       0.2174      0.00000
    329       0.4040      0.00000
    330       0.4524      0.00000
    331       0.8287      0.00000
```

The mean potential at the atoms differs from the perfect cell's so that +0.029 eV is added to each, and the perfect cell's highest filled level, −2.340 eV, is taken away. The shares are from VASP's projections on the atoms.

| Band | Level (eV) | Filling | Atoms spanned | Largest shares |
|---|---|---|---|---|
| 325 | 0.02 | 0.78 | 10.8 | O1 28%, F62 5%, F61 3% |
| 326 | 0.04 | 0.25 | 4.6 | O1 45%, F5 8%, F33 5% |

Some of these orbitals are only partly filled, so a further distortion or another spin state could lower the energy.

VASP's potentials at the atoms were these, in eV.

```
       1 -80.0127       2 -83.5519       3 -82.5695       4 -82.9355       5 -83.1978
       6 -82.7051       7 -82.6447       8 -82.6248       9 -82.8749      10 -82.8332
      11 -82.5988      12 -82.8182      13 -82.4670      14 -82.7880      15 -83.0471
      16 -82.5637      17 -83.0331      18 -83.5829      19 -82.6245      20 -83.7649
      21 -82.5541      22 -82.5865      23 -83.7153      24 -83.4973      25 -82.4000
      26 -82.6231      27 -82.7862      28 -82.7392      29 -82.7075      30 -82.7481
      31 -82.6166      32 -82.5466      33 -83.0779      34 -83.0411      35 -82.6068
      36 -82.7894      37 -83.5558      38 -82.5040      39 -83.5149      40 -82.6183
      41 -83.5894      42 -83.5754      43 -82.5411      44 -82.6045      45 -82.8002
      46 -82.7000      47 -82.6015      48 -82.8356      49 -82.8236      50 -82.8762
      51 -82.6603      52 -82.6419      53 -82.4831      54 -82.9273      55 -82.7855
      56 -82.4257      57 -83.0784      58 -83.6084      59 -82.5873      60 -83.7222
      61 -82.5602      62 -82.7503      63 -83.7253      64 -83.4538      65 -82.5058
      66 -82.6194      67 -83.0847      68 -82.7303      69 -82.7536      70 -82.7151
      71 -82.5710      72 -82.5775      73 -82.8252      74 -83.0936      75 -82.6326
      76 -82.8058      77 -83.5673      78 -82.4831      79 -83.4622      80 -82.6975
      81 -98.4365      82 -98.4390      83 -49.2379      84 -49.3223      85 -71.8339
      86 -71.8455      87 -71.9295      88 -71.8381      89 -71.7709      90 -71.7512
      91 -71.9112      92 -71.8059      93 -71.8609      94 -71.9913      95 -71.7569
      96 -71.7470
```

The point-charge model gives +0.288 eV for the images. Beyond 4.75 Å the 65 far atoms' potentials differ from the model's by +0.094 V, with a scatter of 0.053 V. So E_corr = 0.288 − (+1)(0.094) = +0.193 eV.

E_defect − E_perfect = −1276.7786 − (−1280.2849) = 3.506 eV.

With the second sampling of k the same atoms gave this.

```
   1 F= -.12767768E+04 E0= -.12767671E+04  d E =-.193391E-01
```

There the difference is −1276.7671 − (−1280.2689) = 3.502 eV. The error bar is √(0.005² + 0.053² + 0.000²), which is rounded to 0.05 eV.

Against the pure elements, with E_F = 0, E_f = 3.506 + (0.193) + (−2.857) − (−5.676) + (+1)(−3.459) = 3.06 ± 0.05 eV. It becomes 3.06 + (0.00) − (0.00) = 3.06 eV when F-rich and 3.06 + (−0.23) − (0.00) = 2.83 eV when F-poor. The first start shown for this charge has a formation energy lower by 1.646 eV, and that one counts.

##### Charge 0

VASP printed this energy after each step of the relaxation, in eV, and then these last iterations.

```
   1 F= -.12793205E+04 E0= -.12793205E+04  d E =-.165607E-33  mag=     1.0000
   1 F= -.12796522E+04 E0= -.12796522E+04  d E =-.127965E+04  mag=     1.0000
   2 F= -.12798774E+04 E0= -.12798774E+04  d E =-.127988E+04  mag=     1.0000
   3 F= -.12799393E+04 E0= -.12799393E+04  d E =-.127994E+04  mag=     1.0000
   4 F= -.12799578E+04 E0= -.12799578E+04  d E =-.127996E+04  mag=     1.0000
   5 F= -.12799621E+04 E0= -.12799621E+04  d E =-.127996E+04  mag=     1.0000
   6 F= -.12799634E+04 E0= -.12799634E+04  d E =-.127996E+04  mag=     1.0000
   7 F= -.12796666E+04 E0= -.12796666E+04  d E =-.127967E+04  mag=     1.0000
   8 F= -.12799532E+04 E0= -.12799532E+04  d E =-.127995E+04  mag=     1.0000
   9 F= -.12799593E+04 E0= -.12799593E+04  d E =-.127996E+04  mag=     1.0000
  10 F= -.12799671E+04 E0= -.12799671E+04  d E =-.127997E+04  mag=     1.0000
  11 F= -.12799682E+04 E0= -.12799682E+04  d E =-.127997E+04  mag=     1.0000
  12 F= -.12790482E+04 E0= -.12790482E+04  d E =-.127905E+04  mag=     1.0000
  13 F= -.12799627E+04 E0= -.12799627E+04  d E =-.127996E+04  mag=     1.0000
   1 F= -.12799650E+04 E0= -.12799650E+04  d E =-.209620E-31  mag=     1.0000

       N       E                     dE             d eps       ncg     rms          rms(c)
DAV:   1    -0.127996499219E+04   -0.12800E+04   -0.28705E-04   704   0.390E-02    0.156E-02
DAV:   2    -0.127996500094E+04   -0.87466E-05   -0.64940E-05   704   0.156E-02    0.192E-02
DAV:   3    -0.127996500301E+04   -0.20740E-05   -0.20007E-05   680   0.682E-03
   1 F= -.12799650E+04 E0= -.12799650E+04  d E =-.209620E-31  mag=     1.0000

  free  energy   TOTEN  =     -1279.96500301 eV
  energy  without entropy=    -1279.96500301  energy(sigma->0) =    -1279.96500301
```

It has 1 hole more than the nominal charges would give. It started from PET-MAD's structure, with the bonds round one or two ions bent to hold the extra charge, slightly shaken. In 15 steps F fell by 0.64 eV, E0 ended at −1279.9650 eV, and the largest force ended at 0.216 eV/Å. The cell's moment is 1.00 μB. The relaxation and the second sampling of k took 22 min of wall time on 16 CPU cores.

Its atoms are O 1, F 2 to 80, Sb 81 to 82, Ta 83 to 84 and Bi 85 to 96. These are the relaxed atoms nearest to the defect, and any others that moved far or hold much spin, with the moments that VASP found in their spheres.

| Atom | From the defect (Å) | Offset x, y, z (Å) | Moved (Å) | Moment (μB) |
|---|---|---|---|---|
| O1 (the defect's) | 0.00 | 0.00 0.00 0.00 | 0.14 | 0.79 |
| Bi91 | 2.19 | −1.96 −0.66 0.73 | 0.04 | −0.02 |
| Bi94 | 2.20 | 2.14 −0.06 −0.52 | 0.05 | −0.02 |
| F18 | 2.71 | −2.34 1.37 0.08 | 0.10 | 0.00 |
| F63 | 2.72 | 1.47 1.99 −1.14 | 0.09 | 0.00 |
| F54 | 2.74 | −0.91 0.90 −2.42 | 0.03 | 0.01 |
| F5 | 2.75 | 1.40 −0.57 −2.30 | 0.04 | 0.01 |
| F67 | 2.77 | 2.33 0.84 1.24 | 0.02 | 0.01 |
| F16 | 2.77 | 0.04 2.32 1.51 | 0.03 | 0.01 |
| F33 | 2.79 | −1.38 0.20 2.42 | 0.02 | 0.01 |
| F15 | 2.80 | −2.27 −1.14 −1.18 | 0.02 | 0.01 |
| F12 | 2.91 | 0.12 −2.68 −1.13 | 0.06 | 0.00 |
| F69 | 2.97 | 0.96 −1.23 2.53 | 0.02 | 0.00 |
| F62 | 3.07 | 2.40 −1.90 0.17 | 0.07 | −0.01 |

VASP's levels round the last filled one were these, in eV.

```
 spin component 1
 k-point     1 :       0.2300    0.2700    0.2080
  band No.  band energies     occupation
    321      -2.3821      1.00000
    322      -2.3691      1.00000
    323      -2.3540      1.00000
    324      -2.3456      1.00000
    325      -2.3322      1.00000
    326      -2.3209      1.00000
    327       0.1629      0.00000
    328       0.2754      0.00000
    329       0.4312      0.00000
    330       0.4861      0.00000
    331       0.8483      0.00000
    332       0.9153      0.00000
 spin component 2
 k-point     1 :       0.2300    0.2700    0.2080
  band No.  band energies     occupation
    320      -2.3692      1.00000
    321      -2.3540      1.00000
    322      -2.3467      1.00000
    323      -2.3334      1.00000
    324      -2.3209      1.00000
    325      -1.9793      1.00000
    326       0.0939      0.00000
    327       0.1978      0.00000
    328       0.2990      0.00000
    329       0.4521      0.00000
    330       0.4932      0.00000
    331       0.8545      0.00000
```

The mean potential at the atoms differs from the perfect cell's so that −0.020 eV is added to each, and the perfect cell's highest filled level, −2.340 eV, is taken away. The shares are from VASP's projections on the atoms.

| Spin | Band | Level (eV) | Filling | Atoms spanned | Largest shares |
|---|---|---|---|---|---|
| up | 326 | 0.00 | 1.00 | 32.7 | F21 7%, F32 5%, F31 5% |
| up | 327 | 2.48 | 0.00 | 41.8 | Bi85 7%, Bi87 6%, Bi88 4% |
| down | 325 | 0.34 | 1.00 | 1.9 | O1 71%, F62 4%, F80 4% |
| down | 326 | 2.41 | 0.00 | 3.3 | O1 54%, Bi87 3%, Bi86 3% |

E_defect − E_perfect = −1279.9650 − (−1280.2849) = 0.320 eV.

With the second sampling of k the same atoms gave this.

```
   1 F= -.12799477E+04 E0= -.12799477E+04  d E =-.774564E-11  mag=     1.0000
```

There the difference is −1279.9477 − (−1280.2689) = 0.321 eV. The error bar is √(0.001² + 0.008²), which is rounded to 0.01 eV.

Against the pure elements, with E_F = 0, E_f = 0.320 + (−2.857) − (−5.676) = 3.14 ± 0.01 eV. It becomes 3.14 + (0.00) − (0.00) = 3.14 eV when F-rich and 3.14 + (−0.23) − (0.00) = 2.91 eV when F-poor.

##### Charge −1

VASP printed this energy after each step of the relaxation, in eV, and then these last iterations.

```
   1 F= -.12796449E+04 E0= -.12796449E+04  d E =-.866019E-06
   1 F= -.12802064E+04 E0= -.12802064E+04  d E =-.128021E+04
   2 F= -.12805243E+04 E0= -.12805243E+04  d E =-.128052E+04
   3 F= -.12805797E+04 E0= -.12805797E+04  d E =-.128058E+04
   4 F= -.12806099E+04 E0= -.12806099E+04  d E =-.128061E+04
   5 F= -.12806184E+04 E0= -.12806184E+04  d E =-.128062E+04
   6 F= -.12806267E+04 E0= -.12806267E+04  d E =-.128063E+04
   7 F= -.12806302E+04 E0= -.12806302E+04  d E =-.128063E+04
   8 F= -.12806320E+04 E0= -.12806320E+04  d E =-.128063E+04
   9 F= -.12806327E+04 E0= -.12806327E+04  d E =-.128063E+04
  10 F= -.12806335E+04 E0= -.12806335E+04  d E =-.128063E+04
  11 F= -.12806341E+04 E0= -.12806341E+04  d E =-.128063E+04
  12 F= -.12806342E+04 E0= -.12806342E+04  d E =-.128063E+04
   1 F= -.12806343E+04 E0= -.12806343E+04  d E =-.129543E-14

       N       E                     dE             d eps       ncg     rms          rms(c)
...
DAV:   3    -0.128063590012E+04    0.27043E-01   -0.37272E-02   688   0.865E-01    0.256E-01
DAV:   4    -0.128063525707E+04    0.64305E-03   -0.27317E-02   704   0.443E-01    0.176E-01
DAV:   5    -0.128063493097E+04    0.32610E-03   -0.28682E-03   696   0.130E-01    0.985E-02
DAV:   6    -0.128063465528E+04    0.27569E-03   -0.61995E-04   448   0.675E-02    0.568E-02
DAV:   7    -0.128063445931E+04    0.19597E-03   -0.21280E-04   376   0.775E-02    0.252E-02
DAV:   8    -0.128063434956E+04    0.10974E-03   -0.35748E-04   380   0.123E-01
   1 F= -.12806343E+04 E0= -.12806343E+04  d E =-.129543E-14

  free  energy   TOTEN  =     -1280.63434956 eV
  energy  without entropy=    -1280.63434956  energy(sigma->0) =    -1280.63434956
```

At this charge every ion could keep its nominal one. It started from the perfect crystal's positions, slightly shaken. In 14 steps F fell by 0.99 eV, E0 ended at −1280.6344 eV, and the largest force ended at 0.049 eV/Å. Its electrons are even in number, and this run had no unpaired spins. The relaxation and the second sampling of k took 19 min of wall time on 16 CPU cores.

Its atoms are O 1, F 2 to 80, Sb 81 to 82, Ta 83 to 84 and Bi 85 to 96. These are the relaxed atoms nearest to the defect, and any others that moved far.

| Atom | From the defect (Å) | Offset x, y, z (Å) | Moved (Å) |
|---|---|---|---|
| O1 (the defect's) | 0.00 | 0.00 0.00 0.00 | 0.35 |
| Bi91 | 2.03 | −1.71 −0.88 0.65 | 0.23 |
| Bi94 | 2.04 | 1.97 −0.32 −0.44 | 0.20 |
| F63 | 2.63 | 1.51 1.83 −1.13 | 0.12 |
| F18 | 2.64 | −2.35 1.20 0.11 | 0.14 |
| F54 | 2.67 | −0.87 0.76 −2.41 | 0.05 |
| F16 | 2.69 | 0.03 2.20 1.56 | 0.07 |
| F67 | 2.81 | 2.42 0.60 1.29 | 0.08 |
| F33 | 2.85 | −1.41 −0.10 2.48 | 0.12 |
| F5 | 2.88 | 1.49 −0.76 −2.35 | 0.08 |
| F15 | 2.91 | −2.27 −1.35 −1.23 | 0.10 |
| F69 | 3.10 | 0.98 −1.47 2.54 | 0.05 |
| F12 | 3.13 | 0.18 −2.89 −1.18 | 0.07 |
| F80 | 3.20 | −1.16 −2.76 1.13 | 0.20 |

VASP's levels round the last filled one were these, in eV.

```
 k-point     1 :       0.2300    0.2700    0.2080
  band No.  band energies     occupation
    321      -2.1034      2.00000
    322      -2.0774      2.00000
    323      -2.0188      2.00000
    324      -1.9716      2.00000
    325      -1.4172      2.00000
    326      -0.9854      2.00000
    327       0.1149      0.00000
    328       0.3092      0.00000
    329       0.3485      0.00000
    330       0.6748      0.00000
    331       0.8159      0.00000
    332       0.9127      0.00000
```

The mean potential at the atoms differs from the perfect cell's so that −0.032 eV is added to each, and the perfect cell's highest filled level, −2.340 eV, is taken away. The shares are from VASP's projections on the atoms.

| Band | Level (eV) | Filling | Atoms spanned | Largest shares |
|---|---|---|---|---|
| 321 | 0.20 | 1.00 | 5.6 | F67 37%, F5 13%, F62 11% |
| 322 | 0.23 | 1.00 | 9.6 | F67 23%, F15 12%, F5 12% |
| 323 | 0.29 | 1.00 | 8.7 | F48 20%, F33 18%, F4 12% |
| 324 | 0.34 | 1.00 | 6.7 | F4 26%, F67 16%, F5 16% |
| 325 | 0.89 | 1.00 | 2.5 | O1 63%, F62 4%, F80 4% |
| 326 | 1.32 | 1.00 | 1.7 | O1 75%, F67 5%, F5 4% |
| 327 | 2.42 | 0.00 | 26.5 | Bi85 9%, Bi87 8%, Bi88 7% |

VASP's potentials at the atoms were these, in eV.

```
       1 -77.6771       2 -83.6652       3 -82.5981       4 -82.0082       5 -81.9572
       6 -82.7637       7 -82.6731       8 -82.5802       9 -82.8419      10 -82.6893
      11 -82.4597      12 -82.8340      13 -82.3024      14 -82.9094      15 -81.9982
      16 -82.5725      17 -83.2529      18 -83.1946      19 -82.6383      20 -83.7693
      21 -82.5822      22 -82.7023      23 -83.8188      24 -83.5650      25 -82.6168
      26 -82.6601      27 -82.9112      28 -82.8117      29 -82.7678      30 -82.8119
      31 -82.5946      32 -82.5665      33 -81.9703      34 -83.2380      35 -82.6401
      36 -82.8592      37 -83.6825      38 -82.3564      39 -83.6302      40 -82.6067
      41 -83.6920      42 -83.6496      43 -82.6218      44 -82.7008      45 -82.9226
      46 -82.8120      47 -82.6635      48 -82.0626      49 -82.6913      50 -82.9857
      51 -82.6527      52 -82.5704      53 -82.4442      54 -82.9264      55 -82.8634
      56 -82.6262      57 -83.2261      58 -83.6212      59 -82.6640      60 -83.6258
      61 -82.6106      62 -82.0433      63 -83.2475      64 -83.6439      65 -82.5620
      66 -82.4405      67 -81.9055      68 -82.8369      69 -82.8730      70 -82.8013
      71 -82.6042      72 -82.6244      73 -82.8643      74 -83.2025      75 -82.4644
      76 -82.8775      77 -83.6469      78 -82.4195      79 -83.6147      80 -82.1895
      81 -98.2913      82 -98.4939      83 -49.4641      84 -49.3922      85 -71.9115
      86 -71.9368      87 -72.0331      88 -72.0064      89 -71.9102      90 -71.8694
      91 -71.1274      92 -71.9570      93 -71.7675      94 -71.0795      95 -71.8764
      96 -71.9037
```

The point-charge model gives +0.288 eV for the images. Beyond 4.75 Å the 64 far atoms' potentials differ from the model's by −0.017 V, with a scatter of 0.056 V. So E_corr = 0.288 − (−1)(−0.017) = +0.270 eV.

E_defect − E_perfect = −1280.6344 − (−1280.2849) = −0.349 eV.

With the second sampling of k the same atoms gave this.

```
   1 F= -.12806188E+04 E0= -.12806188E+04  d E =-.769226E-39
```

There the difference is −1280.6188 − (−1280.2689) = −0.350 eV. The error bar is √(0.000² + 0.056² + 0.000²), which is rounded to 0.06 eV.

Against the pure elements, with E_F = 0, E_f = −0.349 + (0.270) + (−2.857) − (−5.676) + (−1)(−3.459) = 6.20 ± 0.06 eV. It becomes 6.20 + (0.00) − (0.00) = 6.20 eV when F-rich and 6.20 + (−0.23) − (0.00) = 5.97 eV when F-poor.

##### Its transition levels

Its lowest states cross where E_F = (3.14 − (1.41))/1 = 1.73 eV, from +1 to 0 and E_F = (6.20 − (3.14))/1 = 3.06 eV, from 0 to −1.

#### The H interstitial, from void 1

##### Charge +1

VASP printed this energy after each step of the relaxation, in eV, and then these last iterations.

```
   1 F= -.12851450E+04 E0= -.12851450E+04  d E =-.405182E-24
   1 F= -.12852018E+04 E0= -.12852018E+04  d E =-.128520E+04
   2 F= -.12853418E+04 E0= -.12853418E+04  d E =-.128534E+04
   3 F= -.12853473E+04 E0= -.12853473E+04  d E =-.128535E+04
   4 F= -.12853592E+04 E0= -.12853592E+04  d E =-.128536E+04
   5 F= -.12853623E+04 E0= -.12853623E+04  d E =-.128536E+04
   6 F= -.12853646E+04 E0= -.12853646E+04  d E =-.128536E+04
   7 F= -.12853659E+04 E0= -.12853659E+04  d E =-.128537E+04
   8 F= -.12853664E+04 E0= -.12853664E+04  d E =-.128537E+04
   9 F= -.12853667E+04 E0= -.12853667E+04  d E =-.128537E+04
  10 F= -.12853675E+04 E0= -.12853675E+04  d E =-.128537E+04
  11 F= -.12853672E+04 E0= -.12853672E+04  d E =-.128537E+04
  12 F= -.12853679E+04 E0= -.12853679E+04  d E =-.128537E+04
   1 F= -.12853681E+04 E0= -.12853681E+04  d E =-.382305E-17

       N       E                     dE             d eps       ncg     rms          rms(c)
...
DAV:   3    -0.128537376871E+04    0.25128E-01   -0.34807E-02   756   0.938E-01    0.358E-01
DAV:   4    -0.128537003568E+04    0.37330E-02   -0.30320E-02   696   0.573E-01    0.195E-01
DAV:   5    -0.128536890894E+04    0.11267E-02   -0.47367E-03   700   0.202E-01    0.927E-02
DAV:   6    -0.128536847741E+04    0.43153E-03   -0.74770E-04   536   0.971E-02    0.569E-02
DAV:   7    -0.128536815233E+04    0.32507E-03   -0.28848E-04   392   0.118E-01    0.247E-02
DAV:   8    -0.128536805739E+04    0.94949E-04   -0.97561E-04   568   0.164E-01
   1 F= -.12853681E+04 E0= -.12853681E+04  d E =-.382305E-17

  free  energy   TOTEN  =     -1285.36805739 eV
  energy  without entropy=    -1285.36805739  energy(sigma->0) =    -1285.36805739
```

At this charge every ion could keep its nominal one. It started from PET-MAD's structure, slightly shaken. In 14 steps F fell by 0.22 eV, E0 ended at −1285.3681 eV, and the largest force ended at 0.047 eV/Å. Its electrons are even in number, and this run had no unpaired spins. The relaxation and the second sampling of k took 17 min of wall time on 16 CPU cores.

Its atoms are H 1, F 2 to 81, Sb 82 to 83, Ta 84 to 85 and Bi 86 to 97. These are the relaxed atoms nearest to the defect, and any others that moved far.

| Atom | From the defect (Å) | Offset x, y, z (Å) | Moved (Å) |
|---|---|---|---|
| H1 (the defect's) | 0.00 | 0.00 0.00 0.00 |  |
| F26 | 1.07 | −0.90 −0.37 −0.44 | 0.18 |
| F8 | 1.27 | 0.99 0.64 0.46 | 0.55 |
| F22 | 2.37 | 1.40 −1.86 −0.45 | 0.02 |
| F14 | 2.54 | −0.11 −1.41 2.11 | 0.03 |
| Bi87 | 2.80 | 0.82 2.68 0.06 | 0.16 |
| F20 | 2.81 | −1.08 2.52 0.60 | 0.09 |
| F37 | 2.81 | 0.50 2.10 −1.80 | 0.10 |
| F18 | 2.87 | 0.36 −0.75 −2.75 | 0.09 |
| Ta84 | 2.93 | −1.43 −0.94 −2.38 | 0.16 |
| F39 | 3.23 | −2.41 0.13 2.14 | 0.03 |
| F4 | 3.34 | 2.83 0.43 −1.72 | 0.11 |
| F16 | 3.36 | 0.06 1.33 3.08 | 0.01 |
| F80 | 3.39 | −1.10 −2.78 −1.61 | 0.07 |

VASP's levels round the last filled one were these, in eV.

```
 k-point     1 :       0.2300    0.2700    0.2080
  band No.  band energies     occupation
    321      -2.3241      2.00000
    322      -2.3159      2.00000
    323      -2.3058      2.00000
    324      -2.2921      2.00000
    325      -2.2625      2.00000
    326      -2.2412      2.00000
    327       0.0425      0.00000
    328       0.3092      0.00000
    329       0.3893      0.00000
    330       0.5366      0.00000
    331       0.7650      0.00000
    332       0.9601      0.00000
```

The mean potential at the atoms differs from the perfect cell's so that +0.009 eV is added to each, and the perfect cell's highest filled level, −2.340 eV, is taken away. The shares are from VASP's projections on the atoms.

| Band | Level (eV) | Filling | Atoms spanned | Largest shares |
|---|---|---|---|---|
| 326 | 0.11 | 1.00 | 10.4 | F79 24%, F36 11%, F5 8% |
| 327 | 2.39 | 0.00 | 14.7 | Bi87 17%, F55 9%, F37 9% |

VASP's potentials at the atoms were these, in eV.

```
       1 -40.4319       2 -83.4393       3 -83.5426       4 -82.4282       5 -82.4818
       6 -82.6751       7 -82.6604       8 -83.7247       9 -82.4973      10 -82.6842
      11 -82.7148      12 -82.5039      13 -82.5219      14 -82.4118      15 -82.7313
      16 -82.6248      17 -82.3451      18 -83.4574      19 -83.4609      20 -82.8461
      21 -83.5881      22 -82.4425      23 -82.4602      24 -83.5841      25 -83.4308
      26 -84.1976      27 -82.4637      28 -82.7360      29 -82.6124      30 -82.8397
      31 -82.8836      32 -82.6214      33 -82.6189      34 -82.6625      35 -83.4609
      36 -82.4086      37 -83.1301      38 -83.4543      39 -82.3398      40 -83.3895
      41 -82.5030      42 -83.4991      43 -83.8868      44 -82.7224      45 -82.5250
      46 -82.6977      47 -82.7932      48 -82.5804      49 -82.4232      50 -82.7196
      51 -82.7164      52 -82.4613      53 -82.5179      54 -82.2614      55 -83.2367
      56 -82.6835      57 -83.6483      58 -83.0257      59 -83.4936      60 -82.5005
      61 -83.6660      62 -82.6277      63 -82.4633      64 -83.6320      65 -83.8647
      66 -82.3257      67 -82.5046      68 -82.6712      69 -82.8765      70 -82.5722
      71 -82.6019      72 -82.3935      73 -82.3844      74 -82.7307      75 -82.9754
      76 -82.5175      77 -82.7055      78 -83.8103      79 -82.2412      80 -83.8772
      81 -82.4297      82 -98.3452      83 -98.2593      84 -50.0328      85 -49.1889
      86 -71.7357      87 -72.2798      88 -71.7493      89 -71.7573      90 -71.6274
      91 -71.6731      92 -71.6697      93 -71.7534      94 -71.7650      95 -71.7302
      96 -71.9089      97 -71.9157
```

The point-charge model gives +0.288 eV for the images. Beyond 4.75 Å the 67 far atoms' potentials differ from the model's by +0.002 V, with a scatter of 0.094 V. So E_corr = 0.288 − (+1)(0.002) = +0.286 eV.

E_defect − E_perfect = −1285.3681 − (−1280.2849) = −5.083 eV.

With the second sampling of k the same atoms gave this.

```
   1 F= -.12853517E+04 E0= -.12853517E+04  d E =-.113244E-20
```

There the difference is −1285.3517 − (−1280.2689) = −5.083 eV. The error bar is √(0.000² + 0.094² + 0.000²), which is rounded to 0.10 eV.

Against the pure elements, with E_F = 0, E_f = −5.083 + (0.286) − (−3.410) + (+1)(−3.459) = −4.85 ± 0.10 eV. It becomes −4.85 − (−3.27) = −1.58 eV when F-rich and −4.85 − (−3.04) = −1.80 eV when F-poor.

##### Charge 0

VASP printed this energy after each step of the relaxation, in eV, and then these last iterations.

```
   1 F= -.12850100E+04 E0= -.12850100E+04  d E =-.555946E-05  mag=     0.9999
   1 F= -.12852029E+04 E0= -.12852029E+04  d E =-.128520E+04  mag=     1.0000
   2 F= -.12853908E+04 E0= -.12853908E+04  d E =-.128539E+04  mag=     1.0000
   3 F= -.12854510E+04 E0= -.12854510E+04  d E =-.128545E+04  mag=     1.0000
   4 F= -.12855113E+04 E0= -.12855113E+04  d E =-.128551E+04  mag=     1.0000
   5 F= -.12855438E+04 E0= -.12855438E+04  d E =-.128554E+04  mag=     1.0000
   6 F= -.12855818E+04 E0= -.12855818E+04  d E =-.128558E+04  mag=     1.0000
   7 F= -.12856105E+04 E0= -.12856105E+04  d E =-.128561E+04  mag=     1.0000
   8 F= -.12856233E+04 E0= -.12856233E+04  d E =-.128562E+04  mag=     1.0000
   9 F= -.12856335E+04 E0= -.12856335E+04  d E =-.128563E+04  mag=     1.0000
  10 F= -.12856374E+04 E0= -.12856374E+04  d E =-.128564E+04  mag=     1.0000
  11 F= -.12856409E+04 E0= -.12856409E+04  d E =-.128564E+04  mag=     1.0000
  12 F= -.12856384E+04 E0= -.12856384E+04  d E =-.128564E+04  mag=     1.0000
  13 F= -.12856426E+04 E0= -.12856426E+04  d E =-.128564E+04  mag=     1.0000
  14 F= -.12855645E+04 E0= -.12855645E+04  d E =-.128556E+04  mag=     1.0000
  15 F= -.12856410E+04 E0= -.12856410E+04  d E =-.128564E+04  mag=     1.0000
  16 F= -.12855847E+04 E0= -.12855847E+04  d E =-.128558E+04  mag=     1.0000
  17 F= -.12856359E+04 E0= -.12856359E+04  d E =-.128564E+04  mag=     1.0000
   1 F= -.12856367E+04 E0= -.12856367E+04  d E =-.208743E-34  mag=     1.0000

       N       E                     dE             d eps       ncg     rms          rms(c)
DAV:   1    -0.128563668997E+04   -0.12856E+04   -0.16369E-04   704   0.240E-02    0.991E-03
DAV:   2    -0.128563669426E+04   -0.42896E-05   -0.36634E-05   704   0.108E-02    0.119E-02
DAV:   3    -0.128563669529E+04   -0.10301E-05   -0.11594E-05   704   0.500E-03
   1 F= -.12856367E+04 E0= -.12856367E+04  d E =-.208743E-34  mag=     1.0000

  free  energy   TOTEN  =     -1285.63669529 eV
  energy  without entropy=    -1285.63669529  energy(sigma->0) =    -1285.63669529
```

It has 1 electron more than the nominal charges would give. It started from PET-MAD's structure, with the bonds round one or two ions bent to hold the extra charge, slightly shaken. In 19 steps F fell by 0.63 eV, E0 ended at −1285.6367 eV, and the largest force ended at 0.172 eV/Å. The cell's moment is 1.00 μB. The relaxation and the second sampling of k took 51 min of wall time on 16 CPU cores.

Its atoms are H 1, F 2 to 81, Sb 82 to 83, Ta 84 to 85 and Bi 86 to 97. These are the relaxed atoms nearest to the defect, and any others that moved far or hold much spin, with the moments that VASP found in their spheres.

| Atom | From the defect (Å) | Offset x, y, z (Å) | Moved (Å) | Moment (μB) |
|---|---|---|---|---|
| H1 (the defect's) | 0.00 | 0.00 0.00 0.00 |  | 0.00 |
| F8 | 1.01 | 0.78 0.51 0.39 | 0.63 | 0.03 |
| F26 | 1.38 | −1.14 −0.39 −0.69 | 0.12 | 0.00 |
| F22 | 2.33 | 1.23 −1.85 −0.68 | 0.07 | 0.00 |
| F14 | 2.39 | −0.28 −1.41 1.91 | 0.05 | 0.00 |
| Bi87 | 2.79 | 0.58 2.73 −0.08 | 0.19 | 0.16 |
| F37 | 2.86 | 0.33 2.01 −2.01 | 0.07 | 0.22 |
| F20 | 2.92 | −1.42 2.53 0.33 | 0.23 | 0.11 |
| F18 | 3.09 | 0.21 −0.68 −3.00 | 0.06 | 0.00 |
| Ta84 | 3.11 | −1.57 −0.85 −2.55 | 0.11 | 0.00 |
| F16 | 3.19 | −0.14 1.34 2.89 | 0.06 | 0.00 |
| F39 | 3.21 | −2.57 0.16 1.92 | 0.04 | 0.00 |
| F4 | 3.32 | 2.67 0.49 −1.90 | 0.11 | 0.00 |
| F80 | 3.52 | −1.24 −2.72 −1.86 | 0.05 | 0.00 |
| F55 | 4.00 | 1.28 3.36 1.77 | 0.17 | 0.25 |

VASP's levels round the last filled one were these, in eV.

```
 spin component 1
 k-point     1 :       0.2300    0.2700    0.2080
  band No.  band energies     occupation
    322      -2.2786      1.00000
    323      -2.2394      1.00000
    324      -2.2232      1.00000
    325      -2.1878      1.00000
    326      -2.1094      1.00000
    327      -0.5591      1.00000
    328       0.1901      0.00000
    329       0.2645      0.00000
    330       0.4830      0.00000
    331       0.8455      0.00000
    332       0.8579      0.00000
    333       1.0124      0.00000
 spin component 2
 k-point     1 :       0.2300    0.2700    0.2080
  band No.  band energies     occupation
    321      -2.2326      1.00000
    322      -2.1509      1.00000
    323      -2.1434      1.00000
    324      -2.1047      1.00000
    325      -2.0682      1.00000
    326      -1.9849      1.00000
    327       0.1320      0.00000
    328       0.2533      0.00000
    329       0.3420      0.00000
    330       0.4888      0.00000
    331       0.8487      0.00000
    332       0.8619      0.00000
```

The mean potential at the atoms differs from the perfect cell's so that −0.044 eV is added to each, and the perfect cell's highest filled level, −2.340 eV, is taken away. The shares are from VASP's projections on the atoms.

| Spin | Band | Level (eV) | Filling | Atoms spanned | Largest shares |
|---|---|---|---|---|---|
| up | 325 | 0.11 | 1.00 | 6 | F20 28%, F73 21%, F37 20% |
| up | 326 | 0.19 | 1.00 | 3.8 | F20 48%, F37 12%, F72 11% |
| up | 327 | 1.74 | 1.00 | 6.8 | Bi87 26%, F55 17%, F37 16% |
| up | 328 | 2.49 | 0.00 | 34.6 | Bi86 7%, Bi89 6%, Bi88 5% |
| down | 322 | 0.15 | 1.00 | 4.7 | F55 42%, F37 14%, F20 9% |
| down | 323 | 0.15 | 1.00 | 4.4 | F20 44%, F55 13%, F73 7% |
| down | 324 | 0.19 | 1.00 | 4.2 | F55 45%, F20 16%, F16 6% |
| down | 325 | 0.23 | 1.00 | 5.2 | F37 37%, F20 15%, F73 12% |
| down | 326 | 0.31 | 1.00 | 3.7 | F37 37%, F20 35%, F55 8% |
| down | 327 | 2.43 | 0.00 | 40.4 | F55 6%, Bi87 6%, F37 5% |

E_defect − E_perfect = −1285.6367 − (−1280.2849) = −5.352 eV.

With the second sampling of k the same atoms gave this.

```
   1 F= -.12856197E+04 E0= -.12856197E+04  d E =-.405035E-11  mag=     1.0000
```

There the difference is −1285.6197 − (−1280.2689) = −5.351 eV. The error bar is √(0.001² + 0.008²), which is rounded to 0.01 eV.

Against the pure elements, with E_F = 0, E_f = −5.352 − (−3.410) = −1.94 ± 0.01 eV. It becomes −1.94 − (−3.27) = 1.33 eV when F-rich and −1.94 − (−3.04) = 1.10 eV when F-poor.

##### Charge −1

VASP printed this energy after each step of the relaxation, in eV, and then these last iterations.

```
   1 F= -.12847612E+04 E0= -.12847612E+04  d E =-.369970E-07
   1 F= -.12849824E+04 E0= -.12849824E+04  d E =-.128498E+04
   2 F= -.12851821E+04 E0= -.12851821E+04  d E =-.128518E+04
   3 F= -.12852199E+04 E0= -.12852199E+04  d E =-.128522E+04
   4 F= -.12852691E+04 E0= -.12852691E+04  d E =-.128527E+04
   5 F= -.12853243E+04 E0= -.12853243E+04  d E =-.128532E+04
   6 F= -.12853777E+04 E0= -.12853777E+04  d E =-.128538E+04
   7 F= -.12854334E+04 E0= -.12854334E+04  d E =-.128543E+04
   8 F= -.12855094E+04 E0= -.12855094E+04  d E =-.128551E+04
   9 F= -.12856073E+04 E0= -.12856073E+04  d E =-.128561E+04
  10 F= -.12855364E+04 E0= -.12855364E+04  d E =-.128554E+04
  11 F= -.12856746E+04 E0= -.12856746E+04  d E =-.128567E+04
  12 F= -.12858511E+04 E0= -.12858511E+04  d E =-.128585E+04
  13 F= -.12859702E+04 E0= -.12859702E+04  d E =-.128597E+04
  14 F= -.12861152E+04 E0= -.12861152E+04  d E =-.128612E+04
  15 F= -.12862517E+04 E0= -.12862517E+04  d E =-.128625E+04
  16 F= -.12863175E+04 E0= -.12863175E+04  d E =-.128632E+04
  17 F= -.12863525E+04 E0= -.12863525E+04  d E =-.128635E+04
  18 F= -.12863798E+04 E0= -.12863798E+04  d E =-.128638E+04
  19 F= -.12864051E+04 E0= -.12864051E+04  d E =-.128641E+04
  20 F= -.12864213E+04 E0= -.12864213E+04  d E =-.128642E+04
  21 F= -.12864346E+04 E0= -.12864346E+04  d E =-.128643E+04
  22 F= -.12864481E+04 E0= -.12864481E+04  d E =-.128645E+04
  23 F= -.12864639E+04 E0= -.12864639E+04  d E =-.128646E+04
  24 F= -.12864862E+04 E0= -.12864862E+04  d E =-.128649E+04
  25 F= -.12865163E+04 E0= -.12865163E+04  d E =-.128652E+04
  26 F= -.12865364E+04 E0= -.12865364E+04  d E =-.128654E+04
  27 F= -.12865700E+04 E0= -.12865700E+04  d E =-.128657E+04
  28 F= -.12865717E+04 E0= -.12865717E+04  d E =-.128657E+04
  29 F= -.12866051E+04 E0= -.12866051E+04  d E =-.128661E+04
  30 F= -.12866151E+04 E0= -.12866151E+04  d E =-.128662E+04
  31 F= -.12866221E+04 E0= -.12866221E+04  d E =-.128662E+04
  32 F= -.12866265E+04 E0= -.12866265E+04  d E =-.128663E+04
  33 F= -.12866293E+04 E0= -.12866293E+04  d E =-.128663E+04
   1 F= -.12866311E+04 E0= -.12866311E+04  d E =-.744636E-18

       N       E                     dE             d eps       ncg     rms          rms(c)
...
DAV:   3    -0.128662984453E+04    0.11720E+00   -0.19463E-01   704   0.179E+00    0.427E-01
DAV:   4    -0.128663318896E+04   -0.33444E-02   -0.11280E-01   696   0.808E-01    0.370E-01
DAV:   5    -0.128663173697E+04    0.14520E-02   -0.13557E-02   704   0.352E-01    0.138E-01
DAV:   6    -0.128663153433E+04    0.20264E-03   -0.15961E-03   672   0.109E-01    0.996E-02
DAV:   7    -0.128663116790E+04    0.36643E-03   -0.43918E-04   400   0.138E-01    0.467E-02
DAV:   8    -0.128663105560E+04    0.11230E-03   -0.16816E-03   616   0.179E-01
   1 F= -.12866311E+04 E0= -.12866311E+04  d E =-.744636E-18

  free  energy   TOTEN  =     -1286.63105560 eV
  energy  without entropy=    -1286.63105560  energy(sigma->0) =    -1286.63105560
```

It has 2 electrons more than the nominal charges would give. It started from PET-MAD's structure, slightly shaken. In 35 steps F fell by 1.87 eV, E0 ended at −1286.6311 eV, and the largest force ended at 0.067 eV/Å. Its electrons are even in number, and this run had no unpaired spins. The relaxation and the second sampling of k took 42 min of wall time on 16 CPU cores.

Its atoms are H 1, F 2 to 81, Sb 82 to 83, Ta 84 to 85 and Bi 86 to 97. These are the relaxed atoms nearest to the defect, and any others that moved far.

| Atom | From the defect (Å) | Offset x, y, z (Å) | Moved (Å) |
|---|---|---|---|
| H1 (the defect's) | 0.00 | 0.00 0.00 0.00 |  |
| F8 | 0.97 | 0.58 0.68 −0.39 | 0.62 |
| F14 | 1.49 | −0.79 −1.09 0.65 | 0.10 |
| F16 | 2.48 | −0.69 1.58 1.77 | 0.18 |
| F26 | 2.48 | −1.57 0.10 −1.92 | 0.19 |
| F22 | 2.53 | 0.77 −1.59 −1.80 | 0.08 |
| F13 | 2.54 | 1.79 −0.04 1.80 | 0.19 |
| Bi87 | 3.11 | 0.07 2.66 −1.60 | 0.42 |
| Sb82 | 3.15 | −2.61 −1.30 1.18 | 0.13 |
| F39 | 3.18 | −3.08 0.43 0.67 | 0.08 |
| F10 | 3.26 | 1.89 −2.57 0.63 | 0.06 |
| F29 | 3.33 | 3.23 −0.48 −0.64 | 0.07 |
| F55 | 3.54 | 0.47 3.50 0.20 | 0.46 |
| F4 | 3.63 | 2.04 0.79 −2.90 | 0.36 |
| F20 | 3.85 | −2.11 2.92 −1.37 | 0.74 |
| F37 | 4.82 | −0.12 2.55 −4.09 | 0.95 |
| F73 | 6.05 | −2.55 4.23 −3.49 | 0.42 |
| F41 | 6.26 | 1.60 1.66 −5.83 | 0.33 |
| F9 | 6.79 | 0.93 −5.53 3.82 | 0.47 |
| Bi86 | 6.81 | 0.55 3.39 −5.88 | 0.35 |

VASP's levels round the last filled one were these, in eV.

```
 k-point     1 :       0.2300    0.2700    0.2080
  band No.  band energies     occupation
    322      -2.1204      2.00000
    323      -2.0537      2.00000
    324      -1.9626      2.00000
    325      -1.7678      2.00000
    326      -1.7188      2.00000
    327      -1.4350      2.00000
    328       0.2447      0.00000
    329       0.3930      0.00000
    330       0.5793      0.00000
    331       0.8133      0.00000
    332       0.9689      0.00000
    333       1.0779      0.00000
```

The mean potential at the atoms differs from the perfect cell's so that −0.093 eV is added to each, and the perfect cell's highest filled level, −2.340 eV, is taken away. The shares are from VASP's projections on the atoms.

| Band | Level (eV) | Filling | Atoms spanned | Largest shares |
|---|---|---|---|---|
| 322 | 0.13 | 1.00 | 9.8 | F70 17%, F73 17%, F72 14% |
| 323 | 0.19 | 1.00 | 9.6 | F72 17%, F41 15%, F37 14% |
| 324 | 0.28 | 1.00 | 8.2 | F73 24%, F9 15%, F70 11% |
| 325 | 0.48 | 1.00 | 1.6 | F55 79%, F50 4% |
| 326 | 0.53 | 1.00 | 1.5 | F55 81%, F16 5%, F43 3% |
| 327 | 0.81 | 1.00 | 5.9 | F55 30%, Bi87 22%, F20 11% |
| 328 | 2.49 | 0.00 | 18.3 | Bi92 10%, Bi95 10%, Bi94 10% |

VASP's potentials at the atoms were these, in eV.

```
       1 -40.3914       2 -83.4958       3 -83.5713       4 -82.7933       5 -82.6350
       6 -82.7993       7 -82.8747       8 -83.4045       9 -82.3361      10 -82.6603
      11 -82.8693      12 -82.6829      13 -82.4993      14 -83.3333      15 -82.5713
      16 -82.7246      17 -82.3702      18 -83.1440      19 -83.5084      20 -82.3944
      21 -83.7587      22 -82.6158      23 -82.4066      24 -83.6541      25 -83.5496
      26 -82.7222      27 -82.7414      28 -82.6787      29 -82.8357      30 -82.5517
      31 -82.5228      32 -82.3373      33 -82.4250      34 -82.7428      35 -83.1906
      36 -82.5640      37 -82.3113      38 -83.0146      39 -82.6202      40 -83.0434
      41 -82.3397      42 -83.0200      43 -83.1400      44 -82.4379      45 -82.4154
      46 -82.6262      47 -82.6052      48 -82.3989      49 -82.4420      50 -82.7134
      51 -82.7484      52 -82.5183      53 -82.6242      54 -82.5405      55 -81.2139
      56 -82.3924      57 -82.7415      58 -83.1362      59 -83.2290      60 -82.3062
      61 -83.8478      62 -82.4044      63 -82.7082      64 -83.8122      65 -83.6144
      66 -82.3427      67 -82.7626      68 -82.8629      69 -82.5435      70 -82.1766
      71 -82.5669      72 -82.2314      73 -82.2878      74 -82.6217      75 -82.7523
      76 -82.7492      77 -82.5648      78 -82.9973      79 -82.5161      80 -83.6051
      81 -82.4555      82 -98.7350      83 -98.5302      84 -49.5426      85 -49.1852
      86 -71.6817      87 -71.1532      88 -71.7850      89 -71.7018      90 -71.5891
      91 -71.9412      92 -71.7825      93 -71.6203      94 -71.9427      95 -71.9651
      96 -71.5924      97 -71.6567
```

The point-charge model gives +0.288 eV for the images. Beyond 4.75 Å the 67 far atoms' potentials differ from the model's by −0.218 V, with a scatter of 0.189 V. So E_corr = 0.288 − (−1)(−0.218) = +0.070 eV.

E_defect − E_perfect = −1286.6311 − (−1280.2849) = −6.346 eV.

With the second sampling of k the same atoms gave this.

```
   1 F= -.12866135E+04 E0= -.12866135E+04  d E =-.136082E-21
```

There the difference is −1286.6135 − (−1280.2689) = −6.345 eV. The error bar is √(0.002² + 0.189² + 0.002²), which is rounded to 0.19 eV.

Against the pure elements, with E_F = 0, E_f = −6.346 + (0.070) − (−3.410) + (−1)(−3.459) = 0.59 ± 0.19 eV. It becomes 0.59 − (−3.27) = 3.86 eV when F-rich and 0.59 − (−3.04) = 3.63 eV when F-poor.

##### Charge −1, another start, started in void 1, away from the host's anions

VASP printed this energy after each step of the relaxation, in eV, and then these last iterations.

```
   1 F= -.12812609E+04 E0= -.12812609E+04  d E =-.334895E-08
   1 F= -.12821255E+04 E0= -.12821255E+04  d E =-.128213E+04
   2 F= -.12830867E+04 E0= -.12830867E+04  d E =-.128309E+04
   3 F= -.12840217E+04 E0= -.12840217E+04  d E =-.128402E+04
   4 F= -.12839988E+04 E0= -.12839988E+04  d E =-.128400E+04
   5 F= -.12843577E+04 E0= -.12843577E+04  d E =-.128436E+04
   6 F= -.12849285E+04 E0= -.12849285E+04  d E =-.128493E+04
   7 F= -.12851603E+04 E0= -.12851603E+04  d E =-.128516E+04
   8 F= -.12852838E+04 E0= -.12852838E+04  d E =-.128528E+04
   9 F= -.12853911E+04 E0= -.12853911E+04  d E =-.128539E+04
  10 F= -.12854505E+04 E0= -.12854505E+04  d E =-.128545E+04
  11 F= -.12855931E+04 E0= -.12855931E+04  d E =-.128559E+04
  12 F= -.12857625E+04 E0= -.12857625E+04  d E =-.128576E+04
  13 F= -.12859560E+04 E0= -.12859560E+04  d E =-.128596E+04
  14 F= -.12861431E+04 E0= -.12861431E+04  d E =-.128614E+04
  15 F= -.12862427E+04 E0= -.12862427E+04  d E =-.128624E+04
  16 F= -.12862661E+04 E0= -.12862661E+04  d E =-.128627E+04
  17 F= -.12863138E+04 E0= -.12863138E+04  d E =-.128631E+04
  18 F= -.12863615E+04 E0= -.12863615E+04  d E =-.128636E+04
  19 F= -.12863826E+04 E0= -.12863826E+04  d E =-.128638E+04
  20 F= -.12863928E+04 E0= -.12863928E+04  d E =-.128639E+04
  21 F= -.12863999E+04 E0= -.12863999E+04  d E =-.128640E+04
  22 F= -.12864058E+04 E0= -.12864058E+04  d E =-.128641E+04
  23 F= -.12864102E+04 E0= -.12864102E+04  d E =-.128641E+04
  24 F= -.12864157E+04 E0= -.12864157E+04  d E =-.128642E+04
  25 F= -.12864256E+04 E0= -.12864256E+04  d E =-.128643E+04
  26 F= -.12864417E+04 E0= -.12864417E+04  d E =-.128644E+04
  27 F= -.12864493E+04 E0= -.12864493E+04  d E =-.128645E+04
  28 F= -.12864663E+04 E0= -.12864663E+04  d E =-.128647E+04
  29 F= -.12864743E+04 E0= -.12864743E+04  d E =-.128647E+04
  30 F= -.12864873E+04 E0= -.12864873E+04  d E =-.128649E+04
  31 F= -.12864928E+04 E0= -.12864928E+04  d E =-.128649E+04
  32 F= -.12864969E+04 E0= -.12864969E+04  d E =-.128650E+04
  33 F= -.12865004E+04 E0= -.12865004E+04  d E =-.128650E+04
   1 F= -.12865023E+04 E0= -.12865023E+04  d E =-.630340E-36

       N       E                     dE             d eps       ncg     rms          rms(c)
...
DAV:   3    -0.128650767140E+04    0.10233E+00   -0.15334E-01   708   0.169E+00    0.505E-01
DAV:   4    -0.128650525805E+04    0.24134E-02   -0.10514E-01   692   0.869E-01    0.341E-01
DAV:   5    -0.128650366090E+04    0.15972E-02   -0.13654E-02   692   0.314E-01    0.141E-01
DAV:   6    -0.128650310501E+04    0.55588E-03   -0.14353E-03   696   0.128E-01    0.997E-02
DAV:   7    -0.128650246075E+04    0.64427E-03   -0.73652E-04   496   0.182E-01    0.366E-02
DAV:   8    -0.128650229278E+04    0.16797E-03   -0.18636E-03   704   0.217E-01
   1 F= -.12865023E+04 E0= -.12865023E+04  d E =-.630340E-36

  free  energy   TOTEN  =     -1286.50229278 eV
  energy  without entropy=    -1286.50229278  energy(sigma->0) =    -1286.50229278
```

It has 2 electrons more than the nominal charges would give. It started from the perfect crystal's positions, slightly shaken. In 35 steps F fell by 5.24 eV, E0 ended at −1286.5023 eV, and the largest force ended at 0.081 eV/Å. Its electrons are even in number, and this run had no unpaired spins. The relaxation and the second sampling of k took 33 min of wall time on 16 CPU cores.

Its atoms are H 1, F 2 to 81, Sb 82 to 83, Ta 84 to 85 and Bi 86 to 97. These are the relaxed atoms nearest to the defect, and any others that moved far.

| Atom | From the defect (Å) | Offset x, y, z (Å) | Moved (Å) |
|---|---|---|---|
| H1 (the defect's) | 0.00 | 0.00 0.00 0.00 |  |
| F16 | 0.99 | −0.78 0.58 0.16 | 0.48 |
| F13 | 1.49 | 1.26 −0.78 0.05 | 0.34 |
| F8 | 2.26 | 0.34 0.22 −2.23 | 0.17 |
| F14 | 2.41 | −1.30 −1.97 −0.45 | 0.11 |
| F81 | 2.49 | 0.21 −0.88 2.32 | 0.71 |
| F2 | 2.67 | 1.16 1.77 1.63 | 0.05 |
| Bi92 | 2.94 | −0.88 1.17 2.55 | 0.31 |
| F6 | 2.99 | 2.51 1.43 −0.77 | 0.08 |
| F55 | 3.02 | 0.25 2.87 −0.92 | 0.06 |
| Bi88 | 3.06 | 1.34 −2.44 1.27 | 0.30 |
| Bi87 | 3.35 | −0.34 2.05 −2.63 | 0.09 |
| F10 | 3.60 | 1.19 −3.36 −0.50 | 0.23 |
| F67 | 3.60 | −2.71 −1.58 1.77 | 0.08 |
| F49 | 4.05 | −3.16 1.31 2.18 | 0.76 |
| F45 | 4.60 | −3.64 2.81 0.18 | 0.47 |
| Bi89 | 5.52 | −5.05 1.85 1.24 | 0.31 |

VASP's levels round the last filled one were these, in eV.

```
 k-point     1 :       0.2300    0.2700    0.2080
  band No.  band energies     occupation
    322      -2.0363      2.00000
    323      -2.0002      2.00000
    324      -1.9346      2.00000
    325      -1.8627      2.00000
    326      -1.8402      2.00000
    327      -1.4090      2.00000
    328       0.2245      0.00000
    329       0.2961      0.00000
    330       0.5520      0.00000
    331       0.7955      0.00000
    332       0.8961      0.00000
    333       0.9079      0.00000
```

The mean potential at the atoms differs from the perfect cell's so that −0.097 eV is added to each, and the perfect cell's highest filled level, −2.340 eV, is taken away. The shares are from VASP's projections on the atoms.

| Band | Level (eV) | Filling | Atoms spanned | Largest shares |
|---|---|---|---|---|
| 322 | 0.21 | 1.00 | 9.1 | F54 24%, F36 16%, F27 11% |
| 323 | 0.24 | 1.00 | 8.4 | F79 25%, F36 16%, F27 13% |
| 324 | 0.31 | 1.00 | 6.5 | F45 24%, F23 23%, F49 18% |
| 325 | 0.38 | 1.00 | 1.6 | F34 78%, F77 5%, F17 4% |
| 326 | 0.40 | 1.00 | 1.7 | F34 75%, F7 7%, F70 6% |
| 327 | 0.83 | 1.00 | 5.7 | F34 33%, Bi92 20%, F49 11% |
| 328 | 2.47 | 0.00 | 23 | Bi93 13%, F15 7%, Bi91 6% |

VASP's potentials at the atoms were these, in eV.

```
       1 -40.2058       2 -83.0630       3 -83.7098       4 -82.6177       5 -82.4539
       6 -82.6282       7 -82.8798       8 -82.7848       9 -82.0806      10 -82.2850
      11 -82.5509      12 -82.4327      13 -82.8448      14 -82.6604      15 -82.8072
      16 -83.2868      17 -82.5639      18 -83.2192      19 -83.1018      20 -82.7182
      21 -83.0855      22 -82.6128      23 -82.2022      24 -82.8315      25 -83.6592
      26 -82.5190      27 -82.1624      28 -82.5317      29 -82.7439      30 -82.7631
      31 -82.8446      32 -82.5753      33 -82.6579      34 -81.3306      35 -83.2276
      36 -82.1479      37 -82.9140      38 -83.7057      39 -82.6422      40 -83.6436
      41 -82.0786      42 -82.7820      43 -83.7651      44 -82.6923      45 -82.2709
      46 -82.1989      47 -82.7946      48 -82.7730      49 -82.2353      50 -82.6487
      51 -82.7321      52 -82.2816      53 -82.3371      54 -81.9894      55 -82.9242
      56 -82.3108      57 -82.5604      58 -83.2186      59 -82.8973      60 -82.7668
      61 -83.6640      62 -82.6016      63 -82.5265      64 -83.7725      65 -83.5848
      66 -82.5115      67 -82.7975      68 -82.6866      69 -82.8597      70 -82.8857
      71 -82.7433      72 -82.5949      73 -82.6049      74 -82.3247      75 -83.2128
      76 -82.6984      77 -83.0999      78 -83.6947      79 -81.9705      80 -83.5757
      81 -82.2737      82 -98.6066      83 -97.9512      84 -49.3900      85 -49.4297
      86 -71.3505      87 -72.0097      88 -71.7711      89 -71.5425      90 -71.8816
      91 -71.9050      92 -71.4360      93 -72.0347      94 -71.7018      95 -71.7498
      96 -71.8931      97 -71.9172
```

The point-charge model gives +0.288 eV for the images. Beyond 4.75 Å the 64 far atoms' potentials differ from the model's by −0.181 V, with a scatter of 0.300 V. So E_corr = 0.288 − (−1)(−0.181) = +0.107 eV.

E_defect − E_perfect = −1286.5023 − (−1280.2849) = −6.217 eV.

With the second sampling of k the same atoms gave this.

```
   1 F= -.12864894E+04 E0= -.12864894E+04  d E =-.974702E-43
```

There the difference is −1286.4894 − (−1280.2689) = −6.220 eV. The error bar is √(0.003² + 0.300² + 0.010²), which is rounded to 0.30 eV.

Against the pure elements, with E_F = 0, E_f = −6.217 + (0.107) − (−3.410) + (−1)(−3.459) = 0.76 ± 0.30 eV. It becomes 0.76 − (−3.27) = 4.03 eV when F-rich and 0.76 − (−3.04) = 3.80 eV when F-poor. The first start shown for this charge has a formation energy lower by 0.166 eV, and that one counts.

##### Its transition levels

Its lowest states cross where E_F = (0.59 − (−4.85))/2 = 2.72 eV, from +1 to −1.

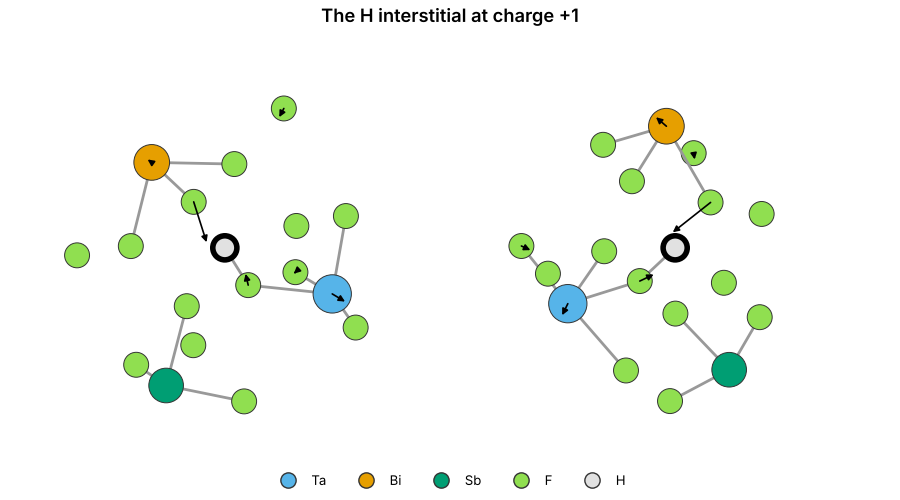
The relaxed atoms within 3.7 Å of the H interstitial at charge +1, in two views. The defect's own atom has a thick black ring. An arrow starts at an atom's new place and shows the move that brought it there, 2 times enlarged, where that is over 0.1 Å.

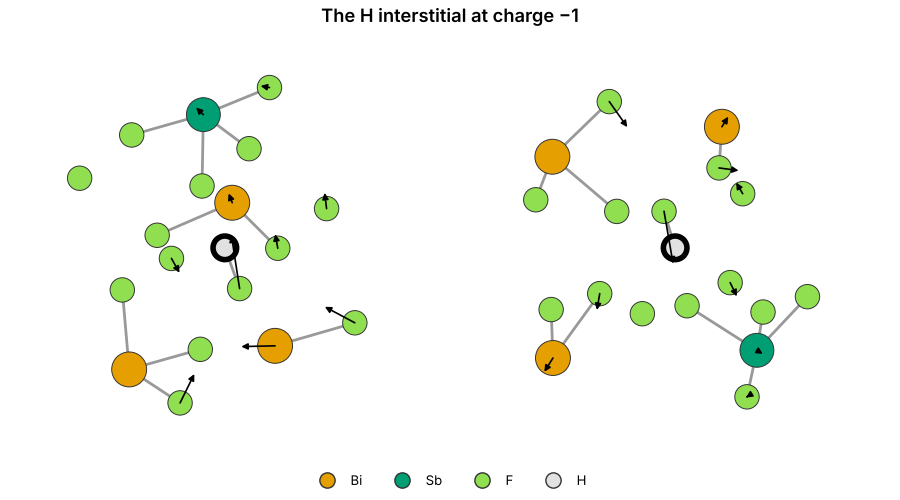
The relaxed atoms within 3.8 Å of the H interstitial at charge −1, in two views. The defect's own atom has a thick black ring. An arrow starts at an atom's new place and shows the move that brought it there, 2 times enlarged, where that is over 0.1 Å.

### All the dopants' energies

| Dopant | Charge | F-rich (eV) | F-poor (eV) | Error bar (eV) |
|---|---|---|---|---|
| Ti-on-Sb substitute | +1 | −0.41 | −0.19 | 0.14 |
| Ti-on-Sb substitute | 0 | 0.86 | 1.08 | 0.01 |
| Ti-on-Sb substitute | −1 | 3.08 | 3.31 | 0.09 |
| W-on-Sb substitute | +1 | −1.13 | −1.36 | 0.09 |
| Ti-on-Ta substitute | 0 | 0.81 | 1.04 | 0.02 |
| Ti-on-Ta substitute | −1 | 3.07 | 3.30 | 0.08 |
| W-on-Ta substitute | +1 | −1.17 | −1.40 | 0.10 |
| Zr-on-Bi substitute | +1 | 0.27 | 0.50 | 0.09 |
| Zr-on-Bi substitute | 0 | 1.75 | 1.98 | 0.01 |
| Zr-on-Bi substitute | −1 | 3.50 | 3.73 | 0.12 |
| O-on-F substitute | +1 | 1.42 | 1.19 | 0.13 |
| O-on-F substitute | 0 | 3.14 | 2.91 | 0.01 |
| O-on-F substitute | −1 | 6.20 | 5.97 | 0.06 |
| H interstitial | +1 | −1.58 | −1.80 | 0.10 |
| H interstitial | 0 | 1.33 | 1.10 | 0.01 |
| H interstitial | −1 | 3.86 | 3.63 | 0.19 |

These are for a Fermi level at the valence band's top. A value that stays negative at the crystal's own Fermi level means that the dopant would alloy with it, or form a compound that wasn't counted.

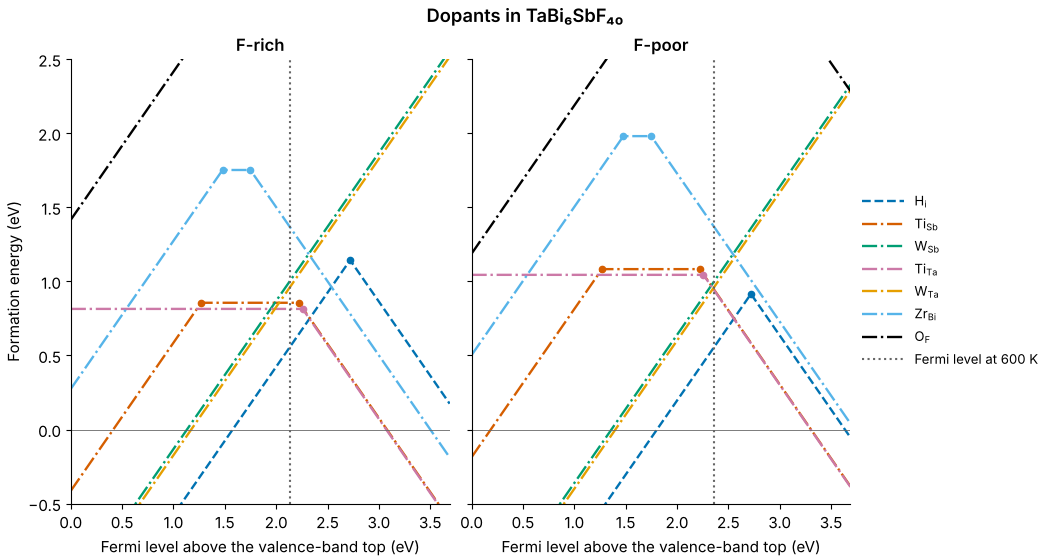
Each dopant's formation energy against the Fermi level, in the lowest of the charge states that gave an energy, under F-rich and F-poor conditions. A line's slope is the charge, and a dot is a transition level. Each dopant is as rich as its element and the binaries that were calculated allow, and its subscript is the site that it takes, or i between the sites. The dotted line is the Fermi level at which the undoped crystal is neutral at 600 K. Lines above 2.5 eV or below −0.5 eV are cut off.

| Dopant | Transition levels (eV above the valence band's top) |
|---|---|
| Ti-on-Sb substitute | (+1/0) at 1.27 ± 0.14; (0/−1) at 2.22 ± 0.09; at 0 the hole is mainly on a host F |
| W-on-Sb substitute | +1 throughout, of the charges tried |
| Ti-on-Ta substitute | (0/−1) at 2.26 ± 0.08; at 0 the hole is mainly on a host F |
| W-on-Ta substitute | +1 throughout, of the charges tried |
| Zr-on-Bi substitute | (+1/0) at 1.48 ± 0.09; (0/−1) at 1.75 ± 0.12; at +1 a hole is mainly on a host F |
| O-on-F substitute | (+1/0) at 1.73 ± 0.13; (0/−1) at 3.06 ± 0.06 |
| H interstitial | (+1/−1) at 2.72 ± 0.11 |

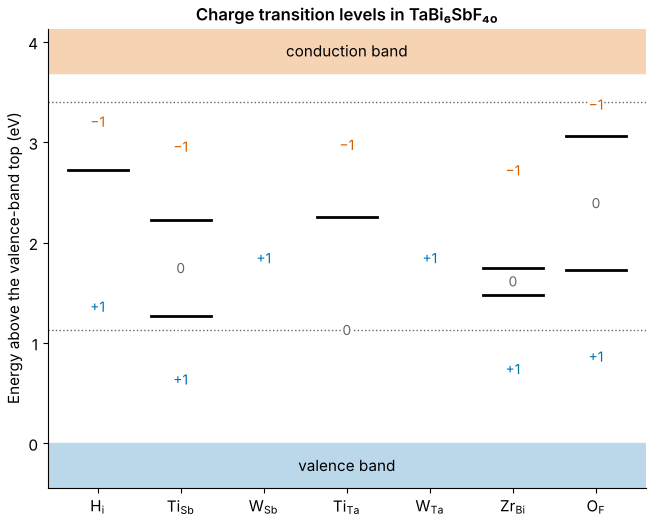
Each dopant's transition levels in the gap, as black bars, with the charge that it takes for a Fermi level between them. Only some charges were tried, so a level can be missing, most of all for a dear defect. One without a bar keeps one of those charges across the gap, and a range too narrow for a label has none. The band edges are HSE06's, and the dotted lines are those of r²SCAN+rVV10.

### What doping would give

For each dopant the neutrality of the crystal was solved again, with 1.0×10¹⁸ of its atoms per cm³ put in whether or not they would dissolve. The native defects reach equilibrium with them at 600 K, and all are then frozen and cooled to 300 K. Where native defects are cheap they take up a dopant's charge, and the carriers stay near the undoped crystal's, which has under 1 holes and under 1 electrons per cm³ when F-rich and under 1 holes and under 1 electrons per cm³ when F-poor.

| Dopant | Condition | Fermi level at 600 K (eV) | Commonest native defect (cm⁻³) | Fermi level at 300 K (eV) | Free holes (cm⁻³) | Free electrons (cm⁻³) | Self-trapped carriers (cm⁻³) | The sought free carrier, middle 68% of 150 draws from the error bars |
|---|---|---|---|---|---|---|---|---|
| Ti-on-Sb substitute | F-rich | 1.81 | Sb-on-Ta antisite, 1.1×10²¹ | 2.01 | under 1 | under 1 | under 1 | holes, under 1 |
| Ti-on-Sb substitute | F-poor | 1.92 | Sb-on-Ta antisite, 1.1×10²¹ | 2.07 | under 1 | under 1 | under 1 | holes, under 1 |
| W-on-Sb substitute | F-rich | 2.86 | Sb-on-Ta antisite, 1.1×10²¹ | 2.68 | under 1 | 2.7×10² | under 1 | electrons, 1.1×10⁰ to 4.1×10³ |
| W-on-Sb substitute | F-poor | 3.09 | Sb-on-Ta antisite, 1.1×10²¹ | 3.42 | under 1 | 7.8×10¹⁴ | under 1 | electrons, 2.4×10¹³ to 3.0×10¹⁵ |
| Ti-on-Ta substitute | F-rich | 1.83 | Sb-on-Ta antisite, 1.1×10²¹ | 2.04 | under 1 | under 1 | under 1 | holes, under 1 |
| Ti-on-Ta substitute | F-poor | 1.94 | Sb-on-Ta antisite, 1.1×10²¹ | 2.10 | under 1 | under 1 | under 1 | holes, under 1 |
| W-on-Ta substitute | F-rich | 2.86 | Sb-on-Ta antisite, 1.1×10²¹ | 2.68 | under 1 | 2.7×10² | under 1 | electrons, 1.1×10⁰ to 4.1×10³ |
| W-on-Ta substitute | F-poor | 3.09 | Sb-on-Ta antisite, 1.1×10²¹ | 3.42 | under 1 | 7.8×10¹⁴ | under 1 | electrons, 2.4×10¹³ to 3.0×10¹⁵ |
| Zr-on-Bi substitute | F-rich | 1.62 | Sb-on-Ta antisite, 1.1×10²¹ | 1.64 | under 1 | under 1 | under 1 | holes, under 1 |
| Zr-on-Bi substitute | F-poor | 1.70 | Sb-on-Ta antisite, 1.1×10²¹ | 1.72 | under 1 | under 1 | under 1 | holes, under 1 |
| O-on-F substitute | F-rich | 2.29 | Sb-on-Ta antisite, 1.1×10²¹ | 2.23 | under 1 | under 1 | under 1 | holes, under 1 |
| O-on-F substitute | F-poor | 2.39 | Sb-on-Ta antisite, 1.1×10²¹ | 2.41 | under 1 | under 1 | under 1 | holes, under 1 |
| H interstitial | F-rich | 2.72 | Sb-on-Ta antisite, 1.1×10²¹ | 2.72 | under 1 | 1.4×10³ | under 1 | electrons, 4.2×10⁰ to 1.4×10⁴ |
| H interstitial | F-poor | 2.72 | Sb-on-Ta antisite, 1.1×10²¹ | 2.72 | under 1 | 1.5×10³ | under 1 | electrons, 2.3×10¹ to 5.1×10⁴ |

### Limits

Each dopant was tried on one site, from one start for each charge, or from two spin states for a second carrier on an anion or in a d shell, and all of hydrogen's charges started from its neutral structure, and −1 was also started in the void furthest from the anions, where it may have bonded to a cation. One that would rather sit elsewhere, or pair with a native defect, could compensate itself, and that wasn't tested. The error bars leave out the cell's size and the functional.

## Optical transitions of the defects in polymorph F1 of TaBi₆SbF₄₀

Light moves an electron faster than the atoms can follow. So a defect absorbs at its level's distance from a band plus the energy by which its new charge then relaxes, and emits at that distance less the relaxation of its old one. Each of those relaxation energies needs one charge calculated with the atoms where the other charge had left them.

The supercell of 96 atoms, the settings of VASP's r²SCAN+rVV10, the formation energy and the crystal's chemical potentials are those of the native point defects. There the perfect cell's energy was −1280.2849 eV, and HSE06's band edges gave E_v = −3.459 eV and a gap of 3.69 eV.

In such a cell the atoms screen the old charge q′, and only the electrons screen the new one, q. A unit charge's images cost 0.7160 eV with the electronic permittivity (as DFT gave it for the dielectric response, with principal values of 2.56, 2.58 and 2.61) and 0.2876 eV with the static one, so the relaxed atoms hold a charge p = −q′(1 − 0.2876/0.7160). After Gake, Kumagai, Freysoldt and Oba, the correction is then the old charge's own, less 0.7160(q′ + p)², plus 0.7160(q + p)², less (q + p)C + (q − q′)C′. C is the constant by which the sudden change of potential at the far atoms differs from a point charge's, and C′ is the old charge's such constant, from its table. That point charge is put on the atom with the largest share of the orbital, if that is over a quarter, and otherwise on the defect. A transition's error bar has those two constants' scatter and the two states' change with k. Levels in the gap were taken with common defects first. The list needn't be complete, and some of its defects may be rare.

### The F interstitial (0/−1)

Among the native defects, the two relaxed states gave these values.

| State | E_defect − E_perfect (eV) | Far atoms' constant (V) | E_corr (eV) | E_f against the pure elements, at E_F = 0 (eV) |
|---|---|---|---|---|
| F interstitial at 0 | −2.062 | 0.000 | 0.000 | 0.79 |
| F interstitial at −1 | −3.255 | −0.068 | 0.219 | 3.28 |

At charge 0, with the atoms of charge −1, VASP ended with these iterations and levels, in eV.

```
       N       E                     dE             d eps       ncg     rms          rms(c)
DAV:   1    -0.128146566310E+04   -0.12815E+04   -0.72304E-03   936   0.130E-01    0.106E+00
DAV:   2    -0.128146523518E+04    0.42793E-03   -0.11812E-03   752   0.778E-02    0.998E-01
DAV:   3    -0.128146465887E+04    0.57630E-03   -0.80980E-04   736   0.373E-02
   1 F= -.12814647E+04 E0= -.12814600E+04  d E =-.929748E-02  mag=     1.0000

  free  energy   TOTEN  =     -1281.46465887 eV
  energy  without entropy=    -1281.45536140  energy(sigma->0) =    -1281.46001013

 spin component 1
 k-point     1 :       0.2300    0.2700    0.2080
  band No.  band energies     occupation
    325      -2.3708      1.00000
    326      -2.3649      1.00000
    327      -2.3601      1.00000
    328      -2.3518      1.00000
    329      -2.3432      1.00000
    330      -2.3268      1.00000
    331       0.2061      0.00000
    332       0.3228      0.00000
    333       0.4535      0.00000
    334       0.6200      0.00000
    335       0.9015      0.00000
    336       0.9344      0.00000
 spin component 2
 k-point     1 :       0.2300    0.2700    0.2080
  band No.  band energies     occupation
    324      -2.3411      1.00000
    325      -2.3305      0.99999
    326      -2.3153      0.99956
    327      -2.3076      0.99728
    328      -2.2927      0.95819
    329      -2.2814      0.82247
    330      -2.2575      0.22250
    331       0.2122      0.00000
    332       0.3264      0.00000
    333       0.4622      0.00000
    334       0.6423      0.00000
    335       0.9062      0.00000
```

This single point took 51 min of wall time on 16 CPU cores. Its potentials at the atoms were these, and are compared with those of the old charge's relaxed cell. Its atoms are F 1 to 81, Sb 82 to 83, Ta 84 to 85 and Bi 86 to 97.

```
       1 -83.5358       2 -83.1484       3 -82.9059       4 -82.5833       5 -82.7993
       6 -82.7063       7 -82.6473       8 -82.5505       9 -82.8038      10 -82.8169
      11 -82.5741      12 -82.6139      13 -82.4062      14 -82.5644      15 -82.8141
      16 -82.4374      17 -83.0447      18 -83.5360      19 -82.5332      20 -83.6831
      21 -82.7192      22 -82.5963      23 -83.7065      24 -83.1844      25 -82.4751
      26 -82.5875      27 -82.8199      28 -82.7318      29 -82.8485      30 -82.7367
      31 -82.6947      32 -82.7283      33 -82.8627      34 -83.0156      35 -82.6598
      36 -82.9099      37 -83.4135      38 -82.3951      39 -83.2982      40 -82.5718
      41 -83.5306      42 -83.4309      43 -82.5833      44 -82.6224      45 -82.7515
      46 -82.6888      47 -82.4641      48 -82.6572      49 -82.9062      50 -82.7852
      51 -82.5732      52 -82.5364      53 -82.4457      54 -82.6773      55 -82.7326
      56 -82.3719      57 -82.9210      58 -83.5267      59 -82.3836      60 -83.6590
      61 -82.5714      62 -82.5448      63 -83.6766      64 -83.3401      65 -82.4544
      66 -82.5700      67 -82.8388      68 -82.6563      69 -82.5312      70 -82.5660
      71 -82.4751      72 -82.4941      73 -82.8010      74 -83.1512      75 -82.5473
      76 -82.6492      77 -83.5703      78 -82.4686      79 -83.5397      80 -82.5804
      81 -83.4065      82 -98.3803      83 -98.4185      84 -49.2228      85 -49.3025
      86 -71.8070      87 -71.8262      88 -71.8556      89 -71.8566      90 -71.6193
      91 -71.8160      92 -71.8432      93 -71.6054      94 -71.8439      95 -71.8402
      96 -71.8655      97 -71.7374
```

Here p = 0.598, and C = 0.192 V with a scatter of 0.213 V, so the correction is 0.219 − 0.7160 × (−0.402)² + 0.7160 × (0.598)² − (0.598)(0.192) − (+1)(−0.068) = +0.314 eV. Charge 0 then relaxes by (−1281.4600 + (0.314)) − (−1282.3472 + (0.000)) = 1.20 eV. At these atoms the hole is spread widely enough to count as a band's, so the defect's own relaxation energy may be larger than this.

At charge −1, with the atoms of charge 0, VASP ended with these iterations and levels, in eV.

```
       N       E                     dE             d eps       ncg     rms          rms(c)
DAV:   1    -0.128203138156E+04   -0.12820E+04   -0.96255E-03   464   0.151E-01    0.264E+00
DAV:   2    -0.128202737662E+04    0.40049E-02   -0.37065E-03   392   0.112E-01    0.630E-01
DAV:   3    -0.128202980459E+04   -0.24280E-02   -0.33567E-03   392   0.874E-02    0.147E+00
DAV:   4    -0.128202829463E+04    0.15100E-02   -0.11955E-03   384   0.732E-02
   1 F= -.12820283E+04 E0= -.12820223E+04  d E =-.119521E-01

  free  energy   TOTEN  =     -1282.02829463 eV
  energy  without entropy=    -1282.01634257  energy(sigma->0) =    -1282.02231860

 k-point     1 :       0.2300    0.2700    0.2080
  band No.  band energies     occupation
    325      -2.1995      2.00000
    326      -2.1372      2.00000
    327      -1.8657      2.00000
    328      -1.8507      2.00000
    329      -1.1885      2.00000
    330       0.1615      1.74046
    331       0.1934      0.25954
    332       0.3254      0.00000
    333       0.4629      0.00000
    334       0.5606      0.00000
    335       0.8720      0.00000
    336       0.9298      0.00000
```

This single point took 21 min of wall time on 16 CPU cores. Its potentials at the atoms were these, and are compared with those of the old charge's relaxed cell. Its atoms are F 1 to 81, Sb 82 to 83, Ta 84 to 85 and Bi 86 to 97.

```
       1 -83.5389       2 -83.5250       3 -82.6319       4 -82.5633       5 -82.8206
       6 -82.7040       7 -82.6728       8 -82.5393       9 -82.7562      10 -82.8014
      11 -82.6133      12 -82.6043      13 -82.3886      14 -82.8458      15 -82.7222
      16 -82.0458      17 -83.2772      18 -83.5990      19 -82.6452      20 -83.8160
      21 -82.5757      22 -82.5318      23 -83.8383      24 -83.3846      25 -82.6691
      26 -82.7684      27 -82.8263      28 -82.7550      29 -82.7185      30 -82.6969
      31 -82.4407      32 -82.5181      33 -82.6530      34 -83.2152      35 -82.6680
      36 -82.8615      37 -83.4734      38 -82.3981      39 -83.0116      40 -82.5657
      41 -83.6279      42 -83.6005      43 -82.3512      44 -82.6412      45 -82.8060
      46 -82.5252      47 -82.4532      48 -82.4720      49 -82.8982      50 -82.7751
      51 -82.4454      52 -82.6682      53 -82.5436      54 -82.8386      55 -82.7309
      56 -82.6526      57 -81.5458      58 -83.5786      59 -82.4557      60 -83.6862
      61 -82.2182      62 -82.5048      63 -83.6153      64 -83.5367      65 -82.0627
      66 -82.3420      67 -82.6556      68 -82.6723      69 -82.5477      70 -82.6324
      71 -82.4307      72 -82.4225      73 -82.7497      74 -81.6532      75 -82.7595
      76 -82.5348      77 -83.6374      78 -82.5343      79 -83.5808      80 -82.4476
      81 -82.1659      82 -98.3856      83 -98.5620      84 -49.4699      85 -48.6728
      86 -71.7574      87 -71.8846      88 -71.8085      89 -71.8529      90 -71.6520
      91 -71.8123      92 -71.7438      93 -71.6866      94 -71.9020      95 -71.7686
      96 -71.7870      97 -71.6532
```

Here p = 0.000, and C = −0.168 V with a scatter of 0.091 V, so the correction is 0.000 − 0.7160 × (0.000)² + 0.7160 × (−1.000)² − (−1.000)(−0.168) − (−1)(0.000) = +0.548 eV. Charge −1 then relaxes by (−1282.0223 + (0.548)) − (−1283.5395 + (0.219)) = 1.85 eV.

The level is the difference of the two formation energies, 3.28 − (0.79) = 2.49 eV above the valence band. No band shape: the two structures differ by up to 1.5 Å, by a rebuilding or a change of site, so absorption and emission needn't belong to one cycle. A carrier spread out at the other charge's atoms, so the marked energies may be only bounds, with no band shape.

| The carrier comes from or goes to the | Zero-phonon line (eV) | Absorption (eV) | Emission (eV) | Width at 300 K (eV) |
|---|---|---|---|---|
| conduction band | 3.69 − 2.49 = 1.20 | 1.20 + 1.20 = 2.40 ± 0.17 or more | 1.20 − 1.85 = −0.64 ± 0.10 (so no light) |  |
| valence band | 2.49 | 2.49 + 1.85 = 4.33 ± 0.10 | 2.49 − 1.20 = 1.29 ± 0.17 or less |  |

### The F interstitial (+1/0)

Among the native defects, the two relaxed states gave these values.

| State | E_defect − E_perfect (eV) | Far atoms' constant (V) | E_corr (eV) | E_f against the pure elements, at E_F = 0 (eV) |
|---|---|---|---|---|
| F interstitial at +1 | −0.115 | 0.005 | 0.283 | −0.43 |
| F interstitial at 0 | −2.062 | 0.000 | 0.000 | 0.79 |

At charge +1, with the atoms of charge 0, VASP ended with these iterations and levels, in eV.

```
       N       E                     dE             d eps       ncg     rms          rms(c)
...
DAV:  32    -0.127952602188E+04   -0.30591E-01   -0.71830E-03   688   0.190E-01    0.977E-01
DAV:  33    -0.127954850609E+04   -0.22484E-01   -0.46845E-03   704   0.193E-01    0.374E-01
DAV:  34    -0.127955222847E+04   -0.37224E-02   -0.10265E-03   576   0.979E-02    0.518E-01
DAV:  35    -0.127955177674E+04    0.45174E-03   -0.24338E-04   400   0.550E-02    0.580E-01
DAV:  36    -0.127955127716E+04    0.49958E-03   -0.22077E-04   368   0.546E-02    0.502E-01
DAV:  37    -0.127955110835E+04    0.16880E-03   -0.18039E-04   368   0.477E-02
   1 F= -.12795511E+04 E0= -.12795423E+04  d E =-.175776E-01

  free  energy   TOTEN  =     -1279.55110835 eV
  energy  without entropy=    -1279.53353078  energy(sigma->0) =    -1279.54231957

 k-point     1 :       0.2300    0.2700    0.2080
  band No.  band energies     occupation
    324      -2.3871      1.99999
    325      -2.3771      1.99979
    326      -2.3666      1.99705
    327      -2.3559      1.97310
    328      -2.3518      1.94530
    329      -2.3389      1.68710
    330      -2.3126      0.39767
    331       0.2121      0.00000
    332       0.3287      0.00000
    333       0.4789      0.00000
    334       0.5396      0.00000
    335       0.9092      0.00000
```

This single point took 6 min of wall time on 16 CPU cores. Its potentials at the atoms were these, and are compared with those of the old charge's relaxed cell. Its atoms are F 1 to 81, Sb 82 to 83, Ta 84 to 85 and Bi 86 to 97.

```
       1 -83.5231       2 -83.4701       3 -82.5689       4 -82.5922       5 -82.7953
       6 -82.6632       7 -82.5181       8 -82.5159       9 -82.7415      10 -82.7688
      11 -82.5648      12 -82.6031      13 -82.4916      14 -82.7926      15 -82.7583
      16 -82.7299      17 -82.9373      18 -83.5593      19 -82.5480      20 -83.6216
      21 -82.5080      22 -82.5763      23 -83.6356      24 -83.7249      25 -82.3565
      26 -82.5831      27 -82.7813      28 -82.7177      29 -82.6955      30 -82.6422
      31 -82.6841      32 -82.5729      33 -82.7935      34 -82.8891      35 -82.5911
      36 -82.6856      37 -83.5041      38 -82.4704      39 -83.6009      40 -82.5340
      41 -83.4866      42 -83.5249      43 -82.6616      44 -82.6805      45 -82.7680
      46 -82.8970      47 -82.5265      48 -82.8640      49 -82.8789      50 -82.7812
      51 -82.6142      52 -82.6041      53 -82.4422      54 -82.7083      55 -82.7140
      56 -82.3708      57 -84.4850      58 -83.4793      59 -82.5066      60 -83.6079
      61 -82.9771      62 -82.5799      63 -83.5913      64 -83.3794      65 -82.7345
      66 -82.6602      67 -82.8153      68 -82.7645      69 -82.6508      70 -82.6993
      71 -82.4828      72 -82.5581      73 -82.7643      74 -84.6221      75 -82.6375
      76 -82.7819      77 -83.4484      78 -82.4548      79 -83.3216      80 -82.6298
      81 -83.3775      82 -98.3792      83 -98.3750      84 -49.1352      85 -49.7585
      86 -71.7369      87 -71.7139      88 -71.8087      89 -71.8178      90 -71.7132
      91 -71.7345      92 -71.8392      93 -71.7233      94 -71.8138      95 -71.7934
      96 -71.7260      97 -71.8515
```

Here p = 0.000, and C = 0.241 V with a scatter of 0.131 V, so the correction is 0.000 − 0.7160 × (0.000)² + 0.7160 × (1.000)² − (1.000)(0.241) − (+1)(0.000) = +0.475 eV. Charge +1 then relaxes by (−1279.5423 + (0.475)) − (−1280.3996 + (0.283)) = 1.05 eV. At these atoms the hole is spread widely enough to count as a band's, so the defect's own relaxation energy may be larger than this.

At charge 0, with the atoms of charge +1, VASP ended with these iterations and levels, in eV.

```
       N       E                     dE             d eps       ncg     rms          rms(c)
DAV:   1    -0.128020687284E+04   -0.12802E+04   -0.86964E-03   808   0.773E-02    0.704E-01
DAV:   2    -0.128020711502E+04   -0.24218E-03   -0.14046E-03   768   0.510E-02    0.966E-01
DAV:   3    -0.128020659637E+04    0.51865E-03   -0.28005E-04   736   0.300E-02
   1 F= -.12802066E+04 E0= -.12802064E+04  d E =-.465471E-03  mag=     1.0000

  free  energy   TOTEN  =     -1280.20659637 eV
  energy  without entropy=    -1280.20613090  energy(sigma->0) =    -1280.20636363

 spin component 1
 k-point     1 :       0.2300    0.2700    0.2080
  band No.  band energies     occupation
    325      -2.2805      1.00000
    326      -2.2667      1.00000
    327      -2.2534      1.00000
    328      -2.2485      1.00000
    329      -2.2312      1.00000
    330       0.2216      0.99422
    331       0.2930      0.00578
    332       0.3995      0.00000
    333       0.4631      0.00000
    334       0.5461      0.00000
    335       0.8550      0.00000
    336       0.9909      0.00000
 spin component 2
 k-point     1 :       0.2300    0.2700    0.2080
  band No.  band energies     occupation
    324      -2.2788      1.00000
    325      -2.2705      1.00000
    326      -2.2552      1.00000
    327      -2.2429      1.00000
    328      -2.2375      1.00000
    329      -2.2206      1.00000
    330       0.3121      0.00000
    331       0.4620      0.00000
    332       0.5239      0.00000
    333       0.6158      0.00000
    334       0.8847      0.00000
    335       0.9219      0.00000
```

This single point took 13 min of wall time on 16 CPU cores. Its potentials at the atoms were these, and are compared with those of the old charge's relaxed cell. Its atoms are F 1 to 81, Sb 82 to 83, Ta 84 to 85 and Bi 86 to 97.

```
       1 -83.3987       2 -83.4346       3 -82.5371       4 -82.4495       5 -82.5998
       6 -82.6411       7 -82.5424       8 -82.3773       9 -82.6350      10 -82.6330
      11 -82.3926      12 -82.4428      13 -82.3384      14 -82.6102      15 -82.5438
      16 -83.0667      17 -83.2910      18 -83.4189      19 -82.4175      20 -83.6637
      21 -82.7886      22 -82.3875      23 -83.6434      24 -84.7245      25 -82.4814
      26 -82.5690      27 -82.6314      28 -82.7229      29 -82.5548      30 -82.6020
      31 -82.3764      32 -82.4442      33 -82.5612      34 -83.1295      35 -82.5491
      36 -82.6256      37 -83.4803      38 -82.3048      39 -83.6337      40 -82.3948
      41 -83.4434      42 -83.4862      43 -82.4431      44 -82.4564      45 -82.6460
      46 -82.5884      47 -82.3603      48 -82.3580      49 -82.5991      50 -82.6307
      51 -82.4009      52 -82.4819      53 -82.3833      54 -82.6284      55 -82.5760
      56 -82.5346      57 -85.1279      58 -83.4255      59 -82.4001      60 -83.5811
      61 -82.8864      62 -82.3850      63 -83.5949      64 -83.6886      65 -83.0743
      66 -82.5609      67 -82.5940      68 -82.7484      69 -82.6657      70 -82.6901
      71 -82.4728      72 -82.4342      73 -82.5689      74 -85.0393      75 -82.5076
      76 -82.5628      77 -83.4680      78 -82.3577      79 -83.4048      80 -82.3946
      81 -83.5014      82 -98.3385      83 -98.3861      84 -49.3775      85 -50.1217
      86 -71.5797      87 -71.6307      88 -71.6604      89 -71.6700      90 -71.7068
      91 -71.7817      92 -71.5530      93 -71.5861      94 -71.6269      95 -71.6460
      96 -71.6274      97 -71.7342
```

Here p = −0.598, and C = −0.253 V with a scatter of 0.116 V, so the correction is 0.283 − 0.7160 × (0.402)² + 0.7160 × (−0.598)² − (−0.598)(−0.253) − (−1)(0.005) = +0.277 eV. Charge 0 then relaxes by (−1280.2064 + (0.277)) − (−1282.3472 + (0.000)) = 2.42 eV. At these atoms the electron is spread widely enough to count as a band's, so the defect's own relaxation energy may be larger than this.

The level is the difference of the two formation energies, 0.79 − (−0.43) = 1.23 eV above the valence band. A carrier spread out at the other charge's atoms, so the marked energies may be only bounds, with no band shape.

| The carrier comes from or goes to the | Zero-phonon line (eV) | Absorption (eV) | Emission (eV) | Width at 300 K (eV) |
|---|---|---|---|---|
| conduction band | 3.69 − 1.23 = 2.46 | 2.46 + 1.05 = 3.51 ± 0.14 or more | 2.46 − 2.42 = 0.04 ± 0.18 or less |  |
| valence band | 1.23 | 1.23 + 2.42 = 3.65 ± 0.18 or more | 1.23 − 1.05 = 0.18 ± 0.14 or less |  |

### The F vacancy (+1/0)

Among the native defects, the two relaxed states gave these values.

| State | E_defect − E_perfect (eV) | Far atoms' constant (V) | E_corr (eV) | E_f against the pure elements, at E_F = 0 (eV) |
|---|---|---|---|---|
| F vacancy at +1 | 5.150 | 0.106 | 0.182 | −0.98 |
| F vacancy at 0 | 4.483 | 0.000 | 0.000 | 1.63 |

At charge +1, with the atoms of charge 0, VASP ended with these iterations and levels, in eV.

```
       N       E                     dE             d eps       ncg     rms          rms(c)
...
DAV:   2    -0.127427924389E+04    0.49277E+00   -0.22351E+00   688   0.341E+00    0.239E+00
DAV:   3    -0.127428385402E+04   -0.46101E-02   -0.38771E-01   704   0.145E+00    0.144E+00
DAV:   4    -0.127428699032E+04   -0.31363E-02   -0.85557E-02   720   0.808E-01    0.772E-01
DAV:   5    -0.127428431283E+04    0.26775E-02   -0.14357E-02   728   0.398E-01    0.208E-01
DAV:   6    -0.127428477963E+04   -0.46680E-03   -0.35402E-03   688   0.142E-01    0.112E-01
DAV:   7    -0.127428470161E+04    0.78025E-04   -0.53044E-04   456   0.834E-02
   1 F= -.12742847E+04 E0= -.12742847E+04  d E =-.601901E-16

  free  energy   TOTEN  =     -1274.28470161 eV
  energy  without entropy=    -1274.28470161  energy(sigma->0) =    -1274.28470161

 k-point     1 :       0.2300    0.2700    0.2080
  band No.  band energies     occupation
    317      -2.3018      2.00000
    318      -2.2729      2.00000
    319      -2.2612      2.00000
    320      -2.2433      2.00000
    321      -2.2131      2.00000
    322      -2.1724      2.00000
    323      -1.9270      0.00000
    324       0.1132      0.00000
    325       0.2662      0.00000
    326       0.3636      0.00000
    327       0.6597      0.00000
    328       0.8273      0.00000
```

This single point took 2 min of wall time on 16 CPU cores. Its potentials at the atoms were these, and are compared with those of the old charge's relaxed cell. Its atoms are F 1 to 79, Sb 80 to 81, Ta 82 to 83 and Bi 84 to 95.

```
       1 -83.4872       2 -84.1043       3 -83.9835       4 -82.5785       5 -82.8530
       6 -83.6848       7 -82.5269       8 -83.1875       9 -82.7470      10 -82.4833
      11 -82.8750      12 -82.3852      13 -82.7935      14 -82.6921      15 -82.4605
      16 -83.1099      17 -83.4328      18 -82.7542      19 -83.8910      20 -83.8694
      21 -82.4403      22 -83.6281      23 -84.0969      24 -82.4774      25 -82.5309
      26 -82.7143      27 -84.1484      28 -82.9786      29 -83.0967      30 -83.1459
      31 -82.9139      32 -82.7773      33 -82.9737      34 -82.7839      35 -83.1382
      36 -83.4785      37 -82.2218      38 -83.3734      39 -82.6770      40 -83.4779
      41 -83.4622      42 -82.3246      43 -82.4561      44 -82.6240      45 -82.5206
      46 -82.3453      47 -82.4450      48 -82.6660      49 -82.8095      50 -82.5191
      51 -82.5208      52 -82.3614      53 -83.0119      54 -82.7465      55 -82.3845
      56 -82.8808      57 -83.5542      58 -82.6739      59 -83.5531      60 -82.2922
      61 -82.5561      62 -83.6125      63 -83.2938      64 -82.3963      65 -82.4251
      66 -82.7692      67 -82.5057      68 -82.5165      69 -82.4756      70 -82.2594
      71 -82.2765      72 -82.7583      73 -83.1221      74 -82.4147      75 -82.8308
      76 -83.8230      77 -82.6483      78 -83.6200      79 -82.5527      80 -98.2695
      81 -98.4742      82 -49.2344      83 -49.3049      84 -71.7819      85 -72.1706
      86 -71.9841      87 -71.7142      88 -71.5277      89 -73.5466      90 -71.7313
      91 -71.8493      92 -71.7382      93 -71.8267      94 -72.1254      95 -71.5546
```

Here p = 0.000, and C = 0.133 V with a scatter of 0.131 V, so the correction is 0.000 − 0.7160 × (0.000)² + 0.7160 × (1.000)² − (1.000)(0.133) − (+1)(0.000) = +0.583 eV. Charge +1 then relaxes by (−1274.2847 + (0.583)) − (−1275.1346 + (0.182)) = 1.25 eV.

At charge 0, with the atoms of charge +1, VASP ended with these iterations and levels, in eV.

```
       N       E                     dE             d eps       ncg     rms          rms(c)
DAV:   1    -0.127535302766E+04   -0.12754E+04   -0.24544E-04   720   0.305E-02    0.125E-02
DAV:   2    -0.127535303751E+04   -0.98570E-05   -0.48872E-05   704   0.125E-02    0.102E-02
DAV:   3    -0.127535304480E+04   -0.72881E-05   -0.17686E-05   720   0.670E-03
   1 F= -.12753530E+04 E0= -.12753530E+04  d E =-.105690E-16  mag=     1.0000

  free  energy   TOTEN  =     -1275.35304480 eV
  energy  without entropy=    -1275.35304480  energy(sigma->0) =    -1275.35304480

 spin component 1
 k-point     1 :       0.2300    0.2700    0.2080
  band No.  band energies     occupation
    318      -2.3884      1.00000
    319      -2.3821      1.00000
    320      -2.3768      1.00000
    321      -2.3401      1.00000
    322      -2.2518      1.00000
    323      -0.0786      1.00000
    324       0.2193      0.00000
    325       0.2461      0.00000
    326       0.3730      0.00000
    327       0.6842      0.00000
    328       0.7797      0.00000
    329       0.8357      0.00000
 spin component 2
 k-point     1 :       0.2300    0.2700    0.2080
  band No.  band energies     occupation
    317      -2.3879      1.00000
    318      -2.3721      1.00000
    319      -2.3684      1.00000
    320      -2.3575      1.00000
    321      -2.3009      1.00000
    322      -2.2008      1.00000
    323       0.0937      0.00000
    324       0.2683      0.00000
    325       0.3475      0.00000
    326       0.4610      0.00000
    327       0.7919      0.00000
    328       0.8196      0.00000
```

This single point took 5 min of wall time on 16 CPU cores. Its potentials at the atoms were these, and are compared with those of the old charge's relaxed cell. Its atoms are F 1 to 79, Sb 80 to 81, Ta 82 to 83 and Bi 84 to 95.

```
       1 -83.6105       2 -83.0969       3 -82.5269       4 -82.6241       5 -82.7275
       6 -83.1393       7 -82.5849       8 -82.8148       9 -82.6902      10 -82.6258
      11 -82.6233      12 -82.4192      13 -82.7241      14 -82.7587      15 -82.6623
      16 -83.0043      17 -83.5621      18 -82.6601      19 -83.6808      20 -82.1698
      21 -82.6462      22 -83.8420      23 -83.2033      24 -82.4629      25 -82.7126
      26 -82.8459      27 -82.8709      28 -82.7140      29 -82.6832      30 -82.9459
      31 -82.5809      32 -82.7781      33 -83.2131      34 -82.6400      35 -82.8315
      36 -83.6439      37 -82.4749      38 -83.7003      39 -82.5327      40 -83.5867
      41 -83.5720      42 -82.6012      43 -82.7093      44 -82.8654      45 -82.7994
      46 -82.3723      47 -82.5668      48 -82.9053      49 -82.9027      50 -82.5877
      51 -82.7000      52 -82.5860      53 -82.8168      54 -82.7771      55 -82.5723
      56 -83.4398      57 -83.6673      58 -82.4578      59 -83.7489      60 -82.5852
      61 -82.6346      62 -83.7487      63 -83.5943      64 -82.6037      65 -82.6494
      66 -82.9179      67 -82.8392      68 -82.8883      69 -82.8269      70 -82.5943
      71 -82.6382      72 -82.7663      73 -83.2068      74 -82.5388      75 -82.6663
      76 -83.6336      77 -82.4396      78 -83.4061      79 -82.6401      80 -98.4487
      81 -98.5202      82 -49.3061      83 -49.4587      84 -71.7847      85 -71.8212
      86 -71.8864      87 -71.9147      88 -71.8827      89 -71.5822      90 -71.8192
      91 -71.6648      92 -71.8828      93 -71.8953      94 -71.7712      95 -71.8339
```

Here p = −0.598, and C = −0.208 V with a scatter of 0.173 V, so the correction is 0.182 − 0.7160 × (0.402)² + 0.7160 × (−0.598)² − (−0.598)(−0.208) − (−1)(0.106) = +0.304 eV. Charge 0 then relaxes by (−1275.3530 + (0.304)) − (−1275.8018 + (0.000)) = 0.75 eV. At these atoms the electron is spread widely enough to count as a band's, so the defect's own relaxation energy may be larger than this.

The level is the difference of the two formation energies, 1.63 − (−0.98) = 2.61 eV above the valence band. A carrier spread out at the other charge's atoms, so the marked energies may be only bounds, with no band shape.

| The carrier comes from or goes to the | Zero-phonon line (eV) | Absorption (eV) | Emission (eV) | Width at 300 K (eV) |
|---|---|---|---|---|
| conduction band | 3.69 − 2.61 = 1.08 | 1.08 + 1.25 = 2.33 ± 0.14 | 1.08 − 0.75 = 0.33 ± 0.20 or less |  |
| valence band | 2.61 | 2.61 + 0.75 = 3.36 ± 0.20 or more | 2.61 − 1.25 = 1.36 ± 0.14 |  |

### The F vacancy (0/−1)

Among the native defects, the two relaxed states gave these values.

| State | E_defect − E_perfect (eV) | Far atoms' constant (V) | E_corr (eV) | E_f against the pure elements, at E_F = 0 (eV) |
|---|---|---|---|---|
| F vacancy at 0 | 4.483 | 0.000 | 0.000 | 1.63 |
| F vacancy at −1 | 3.718 | −0.085 | 0.203 | 4.52 |

At charge 0, with the atoms of charge −1, VASP ended with these iterations and levels, in eV.

```
       N       E                     dE             d eps       ncg     rms          rms(c)
DAV:   1    -0.127481678973E+04   -0.12748E+04   -0.13713E-02   960   0.118E-01    0.121E+00
DAV:   2    -0.127481542862E+04    0.13611E-02   -0.19054E-03   760   0.843E-02    0.942E-01
DAV:   3    -0.127481518343E+04    0.24519E-03   -0.59820E-04   720   0.420E-02
   1 F= -.12748152E+04 E0= -.12748127E+04  d E =-.494386E-02  mag=     1.0000

  free  energy   TOTEN  =     -1274.81518343 eV
  energy  without entropy=    -1274.81023957  energy(sigma->0) =    -1274.81271150

 spin component 1
 k-point     1 :       0.2300    0.2700    0.2080
  band No.  band energies     occupation
    318      -2.3144      1.00000
    319      -2.2913      1.00000
    320      -2.2806      1.00000
    321      -2.2374      1.00000
    322      -2.2125      1.00000
    323      -2.1738      1.00000
    324       0.1337      0.00000
    325       0.2264      0.00000
    326       0.3756      0.00000
    327       0.7664      0.00000
    328       0.8020      0.00000
    329       0.8487      0.00000
 spin component 2
 k-point     1 :       0.2300    0.2700    0.2080
  band No.  band energies     occupation
    317      -2.2742      1.00000
    318      -2.2614      1.00000
    319      -2.2315      1.00000
    320      -2.1919      1.00000
    321      -2.1681      0.99997
    322      -2.1300      0.90062
    323      -2.0936      0.09941
    324       0.1420      0.00000
    325       0.2298      0.00000
    326       0.3958      0.00000
    327       0.7750      0.00000
    328       0.8054      0.00000
```

This single point took 12 min of wall time on 16 CPU cores. Its potentials at the atoms were these, and are compared with those of the old charge's relaxed cell. Its atoms are F 1 to 79, Sb 80 to 81, Ta 82 to 83 and Bi 84 to 95.

```
       1 -83.6774       2 -83.3530       3 -83.4500       4 -82.6394       5 -82.9685
       6 -82.6616       7 -82.6289       8 -83.0812       9 -83.0785      10 -82.7044
      11 -82.8501      12 -82.6772      13 -82.5639      14 -82.8648      15 -82.1702
      16 -83.3427      17 -83.6438      18 -82.2805      19 -83.8537      20 -83.1737
      21 -82.5741      22 -83.7015      23 -83.2792      24 -82.6436      25 -82.5687
      26 -82.8553      27 -82.7499      28 -82.7361      29 -82.9992      30 -82.7379
      31 -82.8217      32 -83.0243      33 -83.1268      34 -82.6678      35 -82.8327
      36 -83.3302      37 -82.4361      38 -83.2870      39 -82.6575      40 -83.5674
      41 -82.9460      42 -82.2444      43 -82.6135      44 -82.7852      45 -82.4278
      46 -82.3106      47 -82.6524      48 -82.8501      49 -82.7803      50 -82.5687
      51 -82.7552      52 -82.3777      53 -82.5187      54 -82.7408      55 -82.4664
      56 -82.5402      57 -83.5557      58 -82.4526      59 -83.8493      60 -82.2446
      61 -82.5945      62 -83.8019      63 -83.3819      64 -82.3198      65 -82.6501
      66 -82.8122      67 -82.3500      68 -82.4718      69 -82.5499      70 -82.3642
      71 -82.4837      72 -82.8805      73 -82.9392      74 -82.6244      75 -82.6138
      76 -83.5682      77 -82.4781      78 -83.6808      79 -82.7278      80 -98.5137
      81 -98.4562      82 -49.4251      83 -49.0515      84 -71.8695      85 -71.8630
      86 -71.9756      87 -71.8775      88 -71.5924      89 -72.2393      90 -71.9429
      91 -71.6268      92 -72.0044      93 -71.9321      94 -71.9549      95 -71.4546
```

Here p = 0.598, and C = 0.127 V with a scatter of 0.125 V, so the correction is 0.203 − 0.7160 × (−0.402)² + 0.7160 × (0.598)² − (0.598)(0.127) − (+1)(−0.085) = +0.353 eV. Charge 0 then relaxes by (−1274.8127 + (0.353)) − (−1275.8018 + (0.000)) = 1.34 eV.

At charge −1, with the atoms of charge 0, VASP ended with these iterations and levels, in eV.

```
       N       E                     dE             d eps       ncg     rms          rms(c)
...
DAV:   7    -0.127580835641E+04   -0.43273E-02   -0.10512E-01   688   0.573E-01    0.119E+00
DAV:   8    -0.127580415925E+04    0.41972E-02   -0.16276E-02   776   0.293E-01    0.812E-01
DAV:   9    -0.127580175524E+04    0.24040E-02   -0.22494E-02   696   0.350E-01    0.282E-01
DAV:  10    -0.127580310131E+04   -0.13461E-02   -0.15741E-02   856   0.212E-01    0.526E-01
DAV:  11    -0.127580171238E+04    0.13889E-02   -0.72793E-03   688   0.187E-01    0.223E-01
DAV:  12    -0.127580165112E+04    0.61266E-04   -0.87661E-04   576   0.757E-02
   1 F= -.12758017E+04 E0= -.12758017E+04  d E =-.302193E-12

  free  energy   TOTEN  =     -1275.80165112 eV
  energy  without entropy=    -1275.80165112  energy(sigma->0) =    -1275.80165112

 k-point     1 :       0.2300    0.2700    0.2080
  band No.  band energies     occupation
    318      -1.9287      2.00000
    319      -1.8851      2.00000
    320      -1.8348      2.00000
    321      -1.7729      2.00000
    322      -1.7145      2.00000
    323      -0.0563      2.00000
    324       0.1790      0.00000
    325       0.2309      0.00000
    326       0.3653      0.00000
    327       0.7421      0.00000
    328       0.7865      0.00000
    329       0.8079      0.00000
```

This single point took 2 min of wall time on 16 CPU cores. Its potentials at the atoms were these, and are compared with those of the old charge's relaxed cell. Its atoms are F 1 to 79, Sb 80 to 81, Ta 82 to 83 and Bi 84 to 95.

```
       1 -83.6672       2 -82.9708       3 -81.4512       4 -82.6800       5 -82.8262
       6 -83.0096       7 -82.6099       8 -82.8754       9 -82.8359      10 -82.6921
      11 -82.6111      12 -82.5499      13 -82.4361      14 -82.8400      15 -82.4224
      16 -83.1312      17 -83.6684      18 -82.6695      19 -83.7721      20 -81.3580
      21 -82.6951      22 -83.8804      23 -82.7817      24 -82.5575      25 -82.7363
      26 -82.8966      27 -81.6825      28 -82.6230      29 -82.6976      30 -82.6216
      31 -82.5518      32 -82.8447      33 -83.2220      34 -82.7211      35 -82.8625
      36 -83.5016      37 -82.6154      38 -83.5081      39 -82.5630      40 -83.6386
      41 -83.6565      42 -82.6423      43 -82.7481      44 -82.8805      45 -82.8248
      46 -82.2972      47 -82.6085      48 -82.9461      49 -82.8448      50 -82.5346
      51 -82.7731      52 -82.6215      53 -82.8619      54 -82.7394      55 -82.6129
      56 -82.8438      57 -83.6399      58 -82.3058      59 -83.8955      60 -82.6147
      61 -82.6724      62 -83.8492      63 -83.6071      64 -82.3642      65 -82.7493
      66 -82.9397      67 -82.8513      68 -82.7798      69 -82.7396      70 -82.5439
      71 -82.5933      72 -82.7800      73 -83.1016      74 -82.7066      75 -82.4375
      76 -83.5805      77 -82.4832      78 -83.5078      79 -82.6709      80 -98.6008
      81 -98.5800      82 -49.3997      83 -49.2015      84 -71.7854      85 -71.9093
      86 -71.8659      87 -71.9595      88 -71.8015      89 -70.7255      90 -71.8742
      91 -71.4275      92 -71.9680      93 -71.9508      94 -71.7664      95 -71.8960
```

Here p = 0.000, and C = −0.222 V with a scatter of 0.138 V, so the correction is 0.000 − 0.7160 × (0.000)² + 0.7160 × (−1.000)² − (−1.000)(−0.222) − (−1)(0.000) = +0.493 eV. Charge −1 then relaxes by (−1275.8017 + (0.493)) − (−1276.5668 + (0.203)) = 1.06 eV.

The level is the difference of the two formation energies, 4.52 − (1.63) = 2.90 eV above the valence band. No band shape: the two structures differ by up to 1.2 Å, by a rebuilding or a change of site, so absorption and emission needn't belong to one cycle.

| The carrier comes from or goes to the | Zero-phonon line (eV) | Absorption (eV) | Emission (eV) | Width at 300 K (eV) |
|---|---|---|---|---|
| conduction band | 3.69 − 2.90 = 0.79 | 0.79 + 1.34 = 2.13 ± 0.25 | 0.79 − 1.06 = −0.26 ± 0.14 (so no light) |  |
| valence band | 2.90 | 2.90 + 1.06 = 3.95 ± 0.14 | 2.90 − 1.34 = 1.56 ± 0.25 |  |

### The Ta vacancy (−4/−5)

Among the native defects, the two relaxed states gave these values.

| State | E_defect − E_perfect (eV) | Far atoms' constant (V) | E_corr (eV) | E_f against the pure elements, at E_F = 0 (eV) |
|---|---|---|---|---|
| Ta vacancy at −4 | 68.087 | −0.280 | 3.482 | 36.99 |
| Ta vacancy at −5 | 64.445 | −0.364 | 5.369 | 38.70 |

At charge −4, with the atoms of charge −5, VASP ended with these iterations and levels, in eV.

```
       N       E                     dE             d eps       ncg     rms          rms(c)
DAV:   1    -0.121183679393E+04   -0.12118E+04   -0.22266E-02  1376   0.206E-01    0.132E+00
DAV:   2    -0.121183557877E+04    0.12152E-02   -0.15584E-03   752   0.943E-02    0.121E+00
DAV:   3    -0.121183489265E+04    0.68612E-03   -0.65567E-04   720   0.442E-02
   1 F= -.12118349E+04 E0= -.12118280E+04  d E =-.138226E-01  mag=     3.0000

  free  energy   TOTEN  =     -1211.83489265 eV
  energy  without entropy=    -1211.82107003  energy(sigma->0) =    -1211.82798134

 spin component 1
 k-point     1 :       0.2300    0.2700    0.2080
  band No.  band energies     occupation
    319      -2.4559      1.00000
    320      -2.4443      1.00000
    321      -2.4315      1.00000
    322      -2.4226      1.00000
    323      -2.4121      1.00000
    324      -0.0670      1.00000
    325       0.0791      0.00000
    326       0.2388      0.00000
    327       0.5460      0.00000
    328       0.6277      0.00000
    329       0.7543      0.00000
    330       0.8082      0.00000
 spin component 2
 k-point     1 :       0.2300    0.2700    0.2080
  band No.  band energies     occupation
    316      -2.3771      1.00000
    317      -2.3586      1.00000
    318      -2.3453      0.99999
    319      -2.3232      0.99762
    320      -2.3031      0.91955
    321      -2.2886      0.64782
    322      -2.2800      0.40870
    323      -2.2559      0.02631
    324       0.0828      0.00000
    325       0.2053      0.00000
    326       0.3667      0.00000
    327       0.6224      0.00000
```

This single point took 24 min of wall time on 16 CPU cores. Its potentials at the atoms were these, and are compared with those of the old charge's relaxed cell. Its atoms are F 1 to 80, Sb 81 to 82, Ta 83 and Bi 84 to 95.

```
       1 -83.8278       2 -83.0326       3 -83.0505       4 -82.7452       5 -83.1052
       6 -82.6318       7 -83.3234       8 -82.8782       9 -82.9437      10 -83.0155
      11 -82.8594      12 -82.5169      13 -82.9694      14 -82.7622      15 -82.7718
      16 -82.4450      17 -82.8336      18 -83.7453      19 -83.3114      20 -83.4991
      21 -82.9575      22 -82.8649      23 -84.0799      24 -82.8568      25 -83.0337
      26 -82.7922      27 -83.2471      28 -82.7793      29 -82.4818      30 -82.6186
      31 -82.8690      32 -82.4739      33 -82.9764      34 -82.9252      35 -82.8743
      36 -83.3211      37 -82.8566      38 -82.9589      39 -82.8820      40 -82.9891
      41 -83.8781      42 -83.1323      43 -82.5958      44 -82.9537      45 -83.1828
      46 -82.6804      47 -82.5707      48 -82.7420      49 -83.0373      50 -82.8709
      51 -82.5169      52 -82.8844      53 -82.8519      54 -82.8278      55 -82.7321
      56 -82.7065      57 -82.5913      58 -83.4938      59 -82.4958      60 -84.0845
      61 -82.8729      62 -82.9110      63 -84.1158      64 -82.5755      65 -82.4631
      66 -82.9855      67 -83.0513      68 -82.6129      69 -82.7315      70 -82.7164
      71 -82.9812      72 -83.0901      73 -83.1089      74 -82.5134      75 -83.0867
      76 -82.5571      77 -83.2002      78 -82.6900      79 -82.5216      80 -82.7600
      81 -98.9201      82 -98.7092      83 -49.0302      84 -72.1095      85 -72.0032
      86 -71.9045      87 -72.2816      88 -71.9778      89 -71.9387      90 -71.8966
      91 -71.6682      92 -72.0444      93 -72.0403      94 -71.6234      95 -71.6867
```

Here p = 2.992, and C = 0.198 V with a scatter of 0.427 V, so the correction is 5.369 − 0.7160 × (−2.008)² + 0.7160 × (−1.008)² − (−1.008)(0.198) − (+1)(−0.364) = +3.774 eV. Charge −4 then relaxes by (−1211.8280 + (3.774)) − (−1212.1976 + (3.482)) = 0.66 eV. At these atoms the electron is spread widely enough to count as a band's, so the defect's own relaxation energy may be larger than this.

At charge −5, with the atoms of charge −4, VASP ended with these iterations and levels, in eV.

```
       N       E                     dE             d eps       ncg     rms          rms(c)
DAV:   1    -0.121114324106E+04   -0.12111E+04   -0.21171E-02   464   0.160E-01    0.908E-01
DAV:   2    -0.121114202628E+04    0.12148E-02   -0.12949E-03   368   0.557E-02    0.736E-01
DAV:   3    -0.121114157022E+04    0.45607E-03   -0.15454E-03   360   0.291E-02
   1 F= -.12111416E+04 E0= -.12111410E+04  d E =-.116260E-02

  free  energy   TOTEN  =     -1211.14157022 eV
  energy  without entropy=    -1211.14040761  energy(sigma->0) =    -1211.14098892

 k-point     1 :       0.2300    0.2700    0.2080
  band No.  band energies     occupation
    318      -1.3993      2.00000
    319      -1.0294      2.00000
    320      -0.9753      2.00000
    321      -0.7769      2.00000
    322      -0.1026      2.00000
    323      -0.0653      1.98513
    324       0.0036      0.01487
    325       0.1784      0.00000
    326       0.3079      0.00000
    327       0.3503      0.00000
    328       0.5491      0.00000
    329       0.6115      0.00000
```

This single point took 33 min of wall time on 16 CPU cores. Its potentials at the atoms were these, and are compared with those of the old charge's relaxed cell. Its atoms are F 1 to 80, Sb 81 to 82, Ta 83 and Bi 84 to 95.

```
       1 -83.6597       2 -83.1930       3 -82.2893       4 -82.6954       5 -82.6881
       6 -82.4909       7 -83.3073       8 -82.7050       9 -82.7978      10 -82.6387
      11 -82.5936      12 -82.8781      13 -83.0004      14 -82.8335      15 -82.1672
      16 -82.7493      17 -81.7384      18 -83.6332      19 -82.9865      20 -84.0195
      21 -82.4060      22 -82.7775      23 -84.0260      24 -82.9944      25 -81.6604
      26 -82.8584      27 -82.9073      28 -82.5075      29 -82.3753      30 -82.4756
      31 -82.5246      32 -82.5015      33 -82.2233      34 -82.7295      35 -83.0368
      36 -83.1525      37 -83.9926      38 -82.9384      39 -83.8131      40 -82.7067
      41 -83.7651      42 -83.6771      43 -82.5349      44 -82.8606      45 -82.8369
      46 -82.4936      47 -82.7556      48 -82.3970      49 -82.6726      50 -82.9456
      51 -82.7083      52 -82.6493      53 -82.8863      54 -83.0719      55 -82.7008
      56 -81.1049      57 -82.9090      58 -83.7483      59 -82.7818      60 -84.0959
      61 -82.6423      62 -82.6221      63 -84.0988      64 -82.3796      65 -82.8191
      66 -83.0881      67 -82.6610      68 -82.5036      69 -83.1139      70 -83.1224
      71 -82.8491      72 -82.9810      73 -82.7525      74 -83.5587      75 -83.0293
      76 -82.9375      77 -83.6658      78 -82.9169      79 -82.4114      80 -82.3621
      81 -98.9535      82 -98.8989      83 -49.5084      84 -71.8637      85 -72.2687
      86 -72.0042      87 -72.0201      88 -72.2477      89 -71.6209      90 -71.4255
      91 -72.0271      92 -71.7869      93 -71.8271      94 -71.6315      95 -71.6419
```

Here p = 2.393, and C = −0.248 V with a scatter of 0.148 V, so the correction is 3.482 − 0.7160 × (−1.607)² + 0.7160 × (−2.607)² − (−2.607)(−0.248) − (−1)(−0.280) = +5.572 eV. Charge −5 then relaxes by (−1211.1410 + (5.572)) − (−1215.8395 + (5.369)) = 4.90 eV.

The level is the difference of the two formation energies, 38.70 − (36.99) = 1.70 eV above the valence band. A relaxation energy of 4.90 eV exceeds the gap, so the energies that use it are doubtful. Charge −4 is never the lowest, so it is metastable. No band shape: the two structures differ by up to 1.8 Å, by a rebuilding or a change of site, so absorption and emission needn't belong to one cycle. A carrier spread out at the other charge's atoms, so the marked energies may be only bounds, with no band shape.

| The carrier comes from or goes to the | Zero-phonon line (eV) | Absorption (eV) | Emission (eV) | Width at 300 K (eV) |
|---|---|---|---|---|
| conduction band | 3.69 − 1.70 = 1.98 | 1.98 + 0.66 = 2.65 ± 0.73 or more | 1.98 − 4.90 = −2.92 ± 0.48 (so no light) |  |
| valence band | 1.70 | 1.70 + 4.90 = 6.61 ± 0.48 | 1.70 − 0.66 = 1.04 ± 0.73 or less |  |

### Limits

Only two points fix each parabola, so a large change of structure is described roughly. No transition's strength was calculated, nor the rate at which it would pass without light, so these are where bands would lie and not how bright they would be. An absorption above the gap would be hidden by the crystal's own. The error bars leave out the cell's size and the functional.

### A later check

For the F interstitial (+1/0), at the other charge's atoms, charge +1 lies 0.47 eV higher than the orbitals' levels imply, so a lower state, such as one with other spins, was probably missed, and absorption into it may start that much lower, and emission lie that much higher. For the Ta vacancy (−4/−5), the two states' moments differ by 3 μB, more than one carrier's, so the transition as calculated also turns other spins, and the real bands may lie far from these energies.
